# Simulated properties of AlCrGaAgBr8O, polymorph F3

The nominal charges in AlCrGaAgBr8O are Al +3, Cr +3, Ga +3, Ag +1, Br -1 and O -2. A structure search gave the polymorphs and their orderings their names. “The learned potential” is the interatomic potential of that search. Our DFT code, like VASP, is a plane-wave DFT code. r²SCAN+EpsX is a hybrid whose share of exact exchange is set by the crystal's calculated ε∞. These logs supplement a report on the compound, whose other calculations supply the inputs that aren't derived here.

F3-4, an ordering of polymorph F3, as relaxed in r²SCAN+rVV10 with no U, in fractional coordinates:
P1; a 9.331, b 13.126, c 13.287, α 71.3, β 83.4, γ 83.1
Al 0.112 0.250 0.821
Al 0.075 0.912 0.253
Al 0.925 0.088 0.747
Al 0.575 0.412 0.253
Cr 0.093 0.262 0.590
Cr 0.907 0.737 0.409
Cr 0.593 0.763 0.591
Cr 0.407 0.237 0.409
Ga 0.886 0.747 0.174
Ga 0.615 0.753 0.826
Ga 0.385 0.248 0.174
Ga 0.418 0.585 0.749
Ag 0.260 0.651 0.244
Ag 0.742 0.351 0.756
Ag 0.758 0.150 0.243
Ag 0.244 0.851 0.756
Br 0.799 0.610 0.333
Br 0.930 0.329 0.911
Br 0.793 0.641 0.918
Br 0.834 0.651 0.602
Br 0.207 0.360 0.083
Br 0.202 0.388 0.668
Br 0.166 0.349 0.399
Br 0.076 0.668 0.088
Br 0.002 0.918 0.851
Br 0.975 0.108 0.563
Br 0.137 0.622 0.435
Br 0.998 0.082 0.148
Br 0.179 0.628 0.797
Br 0.864 0.378 0.565
Br 0.025 0.892 0.437
Br 0.813 0.373 0.204
Br 0.299 0.110 0.333
Br 0.425 0.832 0.913
Br 0.288 0.143 0.916
Br 0.334 0.150 0.602
Br 0.708 0.860 0.082
Br 0.701 0.891 0.666
Br 0.666 0.849 0.397
Br 0.574 0.168 0.088
Br 0.503 0.415 0.855
Br 0.476 0.608 0.562
Br 0.637 0.121 0.435
Br 0.498 0.582 0.148
Br 0.687 0.127 0.795
Br 0.362 0.878 0.564
Br 0.525 0.391 0.437
Br 0.313 0.874 0.204
O 0.964 0.812 0.259
O 0.037 0.187 0.743
O 0.464 0.312 0.259
O 0.537 0.690 0.740
Al has 4 Br/O at 1.74–2.39 Å; Cr has 6 Br/O at 1.94–2.57 Å; Ga has 4 Br/O at 1.84–2.43 Å; Ag has 4 Br at 2.59–2.93 Å.
By those neighbours, the Al polyhedra share corners with one another and form isolated groups; the Cr polyhedra share edges with one another and form isolated groups; the Ga polyhedra share corners with one another and form isolated groups; no two Ag share an anion. All the bonds between cations and anions together form chains.

F3-6, an ordering of polymorph F3, as relaxed in r²SCAN+rVV10 with no U, in fractional coordinates:
P1; a 9.312, b 13.128, c 13.316, α 71.2, β 83.4, γ 83.2
Al 0.887 0.751 0.179
Al 0.075 0.913 0.252
Al 0.388 0.251 0.179
Al 0.575 0.413 0.252
Cr 0.092 0.264 0.590
Cr 0.906 0.738 0.409
Cr 0.592 0.764 0.590
Cr 0.406 0.238 0.409
Ga 0.115 0.251 0.826
Ga 0.918 0.084 0.747
Ga 0.615 0.752 0.826
Ga 0.418 0.584 0.747
Ag 0.258 0.650 0.243
Ag 0.743 0.350 0.756
Ag 0.758 0.150 0.243
Ag 0.243 0.849 0.756
Br 0.798 0.613 0.332
Br 0.926 0.331 0.912
Br 0.792 0.639 0.917
Br 0.834 0.652 0.601
Br 0.211 0.357 0.084
Br 0.202 0.390 0.667
Br 0.166 0.351 0.397
Br 0.070 0.672 0.090
Br 0.002 0.914 0.853
Br 0.976 0.110 0.560
Br 0.136 0.623 0.434
Br 0.998 0.083 0.148
Br 0.178 0.627 0.796
Br 0.862 0.379 0.564
Br 0.025 0.893 0.436
Br 0.814 0.374 0.204
Br 0.298 0.113 0.332
Br 0.425 0.831 0.912
Br 0.292 0.138 0.918
Br 0.334 0.152 0.601
Br 0.711 0.858 0.084
Br 0.701 0.890 0.667
Br 0.666 0.851 0.397
Br 0.570 0.171 0.090
Br 0.502 0.414 0.854
Br 0.475 0.609 0.560
Br 0.636 0.123 0.434
Br 0.498 0.583 0.148
Br 0.678 0.127 0.795
Br 0.362 0.879 0.565
Br 0.525 0.393 0.436
Br 0.313 0.874 0.204
O 0.963 0.813 0.257
O 0.036 0.190 0.739
O 0.464 0.313 0.257
O 0.536 0.690 0.739
Al has 4 Br/O at 1.75–2.39 Å; Cr has 6 Br/O at 1.94–2.57 Å; Ga has 4 Br/O at 1.84–2.43 Å; Ag has 4 Br at 2.59–2.92 Å.
By those neighbours, the Al polyhedra share corners with one another and form isolated groups; the Cr polyhedra share edges with one another and form isolated groups; the Ga polyhedra share corners with one another and form isolated groups; no two Ag share an anion. All the bonds between cations and anions together form chains.

F3-21, an ordering of polymorph F3, as relaxed in r²SCAN+rVV10 with no U, in fractional coordinates:
P1; a 9.292, b 13.104, c 13.316, α 71.2, β 83.5, γ 83.1
Al 0.113 0.250 0.821
Al 0.076 0.912 0.253
Al 0.613 0.750 0.821
Al 0.387 0.250 0.179
Cr 0.093 0.262 0.591
Cr 0.907 0.737 0.409
Cr 0.593 0.763 0.591
Cr 0.407 0.237 0.409
Ga 0.884 0.748 0.174
Ga 0.917 0.085 0.749
Ga 0.584 0.415 0.252
Ga 0.417 0.585 0.748
Ag 0.260 0.651 0.243
Ag 0.745 0.354 0.757
Ag 0.756 0.145 0.244
Ag 0.244 0.854 0.756
Br 0.797 0.610 0.333
Br 0.931 0.329 0.911
Br 0.790 0.643 0.916
Br 0.835 0.651 0.601
Br 0.210 0.358 0.085
Br 0.203 0.388 0.668
Br 0.165 0.349 0.399
Br 0.074 0.668 0.088
Br 0.002 0.915 0.855
Br 0.976 0.108 0.562
Br 0.137 0.621 0.434
Br 0.999 0.082 0.148
Br 0.178 0.629 0.796
Br 0.862 0.377 0.566
Br 0.026 0.892 0.437
Br 0.823 0.370 0.205
Br 0.298 0.111 0.332
Br 0.430 0.829 0.911
Br 0.289 0.141 0.916
Br 0.335 0.150 0.602
Br 0.706 0.862 0.083
Br 0.703 0.889 0.668
Br 0.665 0.849 0.398
Br 0.570 0.172 0.088
Br 0.502 0.415 0.855
Br 0.475 0.609 0.562
Br 0.638 0.122 0.435
Br 0.500 0.585 0.146
Br 0.678 0.129 0.796
Br 0.362 0.878 0.565
Br 0.525 0.392 0.439
Br 0.315 0.874 0.204
O 0.964 0.812 0.259
O 0.038 0.190 0.741
O 0.462 0.311 0.259
O 0.538 0.690 0.741
Al has 4 Br/O at 1.74–2.39 Å; Cr has 6 Br/O at 1.96–2.57 Å; Ga has 4 Br/O at 1.85–2.43 Å; Ag has 4 Br at 2.59–2.96 Å.
By those neighbours, no two Al share an anion; the Cr polyhedra share edges with one another and form isolated groups; no two Ga share an anion; no two Ag share an anion. All the bonds between cations and anions together form chains.

F3-1, one ordering of polymorph F3, as relaxed in r²SCAN+rVV10 with no U, in fractional coordinates:
P-1; a 7.594, b 8.504, c 13.255, α 71.9, β 78.0, γ 70.7
Al 2i 0.163 0.013 0.747
Cr 2i 0.830 0.644 0.409
Ga 2i 0.863 0.634 0.174
Ag 2i 0.607 0.089 0.756
Br 2i 0.189 0.590 0.667
Br 2i 0.594 0.745 0.087
Br 2i 0.153 0.569 0.081
Br 2i 0.182 0.515 0.398
Br 2i 0.085 0.078 0.148
Br 2i 0.868 0.916 0.438
Br 2i 0.514 0.241 0.564
Br 2i 0.562 0.188 0.205
O 2i 0.152 0.223 0.741
Al has 4 Br/O at 1.74–2.37 Å; Cr has 6 Br/O at 1.96–2.57 Å; Ga has 4 Br/O at 1.87–2.42 Å; Ag has 4 Br at 2.59–2.90 Å.
By those neighbours, no two Al share an anion; the Cr polyhedra share edges with one another and form isolated groups; no two Ga share an anion; no two Ag share an anion. All the bonds between cations and anions together form chains.

A calculation below may use another cell or other axes, or relax the structure again.

## Magnetism of AlCrGaAgBr8O, polymorph F3

These runs look for the magnetic ground state. They fix a Hubbard U, try several fillings of the open shells, and go on to compare spin orders where there are any to compare.

Starting structure, polymorph F3 (state F3-1), as r²SCAN+rVV10 relaxed it
atoms  volume (Å³ an atom)
26     29.326

Our DFT code, linear response in r²SCAN+U, polymorph F3, in a first state, with U in = Cr 4.0 eV, cell repeated 1×1×1
Crystal: 26 atoms, lattice volume = 762.466 Å³
Cr (atom 4 and its equivalents): n₀ = 4.4148, χ₀ = -0.3117 eV⁻¹, χ = -0.1455 eV⁻¹, U = 3.666 eV

Our DFT code, linear response in r²SCAN+U, polymorph F3, in the lowest state of the search below, with U in = Cr 3.67 eV, cell repeated 1×1×1
Crystal: 26 atoms, lattice volume = 762.466 Å³
Cr (atom 4 and its equivalents): n₀ = 4.4222, χ₀ = -0.3159 eV⁻¹, χ = -0.1467 eV⁻¹, U = 3.651 eV

U by element, polymorph F3. The U used comes from the state before the last search, as the mean over that element's sites, and the last column is how far it moves when recalculated in that search's lowest state
element  U used (eV)  from             change (eV)
Cr       3.67         linear response  -0.02

Occupation-matrix control in r²SCAN+U, polymorph F3, Cr with 3 electrons: 12 of 12 starts converged, and the lowest 10 end within 1 meV an ion of each other
above lowest (eV an ion)  gap (eV)  moments (μB)
0.0000                    1.54      Cr +2.61,+2.61

Our DFT code, U-ramping in r²SCAN+U, polymorph F3 (some columns)
ramp step   1: up U = 0.0000 eV  F+E_penalty+E_count = -76483.03052982 eV  (n_scf = 18, accepted)
ramp step   2: up U = 0.2500 eV  F+E_penalty+E_count = -76482.74773935 eV  (n_scf = 11, accepted)
ramp step   3: up U = 0.5000 eV  F+E_penalty+E_count = -76482.46688829 eV  (n_scf = 10, accepted)
ramp step   4: up U = 1.0000 eV  F+E_penalty+E_count = -76481.91098074 eV  (n_scf = 11, accepted)
ramp step   5: up U = 1.5000 eV  F+E_penalty+E_count = -76481.36278831 eV  (n_scf = 11, accepted)
ramp step   6: up U = 2.2500 eV  F+E_penalty+E_count = -76480.55504212 eV  (n_scf = 11, accepted)
ramp step   7: up U = 3.0000 eV  F+E_penalty+E_count = -76479.76505891 eV  (n_scf = 11, accepted)
ramp step   8: up U = 3.6700 eV  F+E_penalty+E_count = -76479.07489684 eV  (n_scf = 13, accepted)

The routes to the ground state at that U, polymorph F3. Each is named for its start, which the run is free to leave. The fillings tried have the nominal charge's count of electrons, or one within an electron of it. Where none of them beat the state that the search began with, an element's lowest filling is that state's
route                          E (eV)       gap (eV)  moments (μB)
lowest of all                  -76479.0749  1.541     Cr +2.61,+2.61
each element's lowest filling  -76479.0749  1.542     Cr +2.61,+2.61
Our code's search              -76479.0749  1.542     Cr +2.61,+2.61
U-ramping                      -76479.0749  1.541     Cr +2.61,+2.61

Unlike fillings after relaxation of the cell and atoms in r²SCAN+U+D4, polymorph F3. The spin orders are calculated on filling 1
state      atoms  volume (Å³ an atom)  space group  E (eV)        gap (eV)  moments (μB)
filling 1  26     30.075               P-1          -76481.54609  1.393     Cr +2.66,+2.66
filling 2  26     29.996               P-1          -76479.01952  1.449     Cr +0.96,+0.96

The same in HSE06+D4, polymorph F3
state      E (eV)        gap (eV)  moments (μB)
filling 1  -76308.9881   2.635     Cr +2.55,+2.55
filling 2  -76306.75483  3.03      Cr +0.87,+0.87

The primitive cell to which the supercells and wavevectors below refer, and its spins, polymorph F3
a =   7.6192   0.0027   0.0005  (Å; length 7.619)
b =   2.8435   8.1245  -0.0214  (Å; length 8.608)
c =   2.7566   3.4483  12.6248  (Å; length 13.374)
element  fractional position   moment (μB)
Cr       0.8303 0.6450 0.4082  +2.66
Cr       0.1699 0.3555 0.5914  +2.66

Collinear spin orders in r²SCAN+U, polymorph F3: the lowest 14 of 24, each against parallel spins in its own supercell (rows of the matrix on the primitive cell)
supercell    spins   above parallel (meV a primitive cell)  gap (eV)
100/020/001  uudd    -0.679                                 1.48
100/011/002  uudd    -0.679                                 1.47
200/010/001  uddu    0.739                                  1.46
101/010/002  uddu    0.740                                  1.46
110/020/001  uddu    1.440                                  1.44
101/011/002  uddu    1.443                                  1.44
102/011/003  uuuddd  4.610                                  1.48
120/030/001  uududd  5.103                                  1.44
101/011/003  uuuddd  5.104                                  1.44
101/011/003  ududdu  5.311                                  1.44
110/030/001  ududdu  5.362                                  1.44
110/030/001  uuuudd  9.186                                  1.44
101/011/003  uuuudd  9.204                                  1.43
120/030/001  uuuddu  9.413                                  1.44

The order that is called the lowest from here on, polymorph F3
uudd in 100/011/002
It lies 0.000 meV a primitive cell above uudd in 100/020/001, and is taken because a near-tie goes to the earlier supercell in a fixed list, and to parallel spins.

Heisenberg fit, E = −Σ J s·s′ over pairs of unit spins within 11.5 Å, polymorph F3: 24 orders, rms energy 9.380 meV, rms miss of an order that is left out 0.004 meV
pair   distance (Å)  pairs a cell  J (meV)  error (meV)
Cr–Cr  3.67–3.67     1             6.723    0.002
Cr–Cr  6.08–6.08     1             0.184    0.003
Cr–Cr  7.25–7.25     1             -0.357   0.002
Cr–Cr  7.62–7.62     2             0.265    0.001
Cr–Cr  8.51–8.51     1             0.028    0.003
Cr–Cr  8.61–8.61     2             -0.012   0.001
Cr–Cr  9.42–9.42     2             0.006    0.001
Cr–Cr  10.13–10.13   1             0.002    0.003
Cr–Cr  10.30–10.30   1             0.002    0.003
Cr–Cr  11.00–11.00   1             -0.000   0.002

Our DFT code, HSE06, polymorph F3, the lowest order, run in supercell 100/011/002
Crystal: 52 atoms, lattice volume = 1563.921 Å³
Magnetization: 0.0000 μB (222.0000 up, 222.0000 down)
Absolute magnetization: 14.3590 μB (∫|ρ↑−ρ↓|, with the PAW one-centre terms)
E sigma→0 (E₀):  -152606.335080 eV

Our DFT code, HSE06, polymorph F3, a rival (uu in 100/010/001), run in supercell 100/011/002
Crystal: 52 atoms, lattice volume = 1563.921 Å³
Magnetization: 12.0000 μB (228.0000 up, 216.0000 down)
Absolute magnetization: 14.3590 μB (∫|ρ↑−ρ↓|, with the PAW one-centre terms)
E sigma→0 (E₀):  -152606.334422 eV

That rival above the lowest order, polymorph F3. It is the closest among the orders that fit one supercell with the lowest, kept their moments before the hybrid and differ from it in the fitted pairs' alignments. The hybrid's difference is rounded to a hundredth of a meV
functional  meV a primitive cell
r²SCAN+U    0.679
HSE06       0.330
other orders that lie below that rival in r²SCAN+U and weren't run in HSE06: 1, the nearest within 0.000 meV of the lowest

Classical Monte Carlo on the fitted couplings, without anisotropy, polymorph F3. The order parameter m is the root of the spins' share in their strongest wavevector, and the other columns are the largest cell's. χ is from the net moment's mean square with nothing subtracted, so in a cell with a net moment it grows with the cell
T (K)  m, 384 spins  m, 1200 spins  m, 3584 spins  C (k_B a spin)  χ (μB/T a spin)  net moment / saturation  wavevector
0.608  0.747         0.590          0.587          0.91            0.408            0.006                    0 0.5 0
0.807  0.847         0.805          0.496          1.14            0.376            0.007                    0 0.5 0.25
1.07   0.707         0.685          0.602          0.86            0.416            0.008                    0 0.5 0.25
1.42   0.701         0.613          0.550          0.87            0.386            0.009                    0 0.5 0.375
1.89   0.678         0.503          0.501          1.16            0.44             0.011                    0 0.5 0.25
2.33   0.622         0.493          0.524          1.00            0.378            0.011                    0 0.5 0.125
3.1    0.566         0.504          0.408          1.10            0.419            0.014                    0 0.5 0.25
4.11   0.488         0.340          0.294          1.45            0.511            0.018                    0 0.5 0.25
5.08   0.376         0.242          0.159          1.13            0.513            0.020                    0 0.5 0.125
6.74   0.256         0.161          0.105          0.76            0.488            0.022                    0 0.5 0.25
8.95   0.214         0.134          0.086          0.56            0.369            0.022                    0 0.5 0.375

Peaks in that Monte Carlo, polymorph F3
spins  peak of m's variance (K)  maximum of smoothed C (K)  its height (k_B a spin)
384    3.06                      3.83                       1.32
1200   1.13                      3.83                       1.50
3584   1.0                       3.83                       1.38
peak of m's variance for 8 sets of couplings drawn from the fit's errors, each cooled through half as many temperatures, 384 spins (K): 2.89, 1.08, 1.32, 1.66, 0.61, 1.4, 0.71, 1.13
their standard deviation (K): 0.71
m at the lowest temperature (0.608 K), from the smallest cell to the largest: 0.747, 0.590, 0.587
the largest cell's strongest wavevector at the 8 temperatures below the peak: 0 0.5 0.25 at 4; 0 0.5 0.375 at 3; 0 0.5 0 at 1
its highest m there: 0.645, too low to establish an order with one wavevector
m stays large well above the peak of its variance, so that peak may lie below the temperature at which the order is lost

The lowest order after its own relaxation in r²SCAN+U+D4, polymorph F3. A supercell has its own k-mesh, so this energy doesn't compare with the primitive cell's
state         atoms  volume (Å³ an atom)  space group  E (eV)         gap (eV)  moments (μB)
lowest order  52     30.075               P-1          -152963.09545  1.467     Cr +2.66,+2.66,-2.66,-2.66



Our DFT code, the lowest of the runs with spin–orbit coupling, polymorph F3. Fully relativistic potentials give this energy a zero of its own.
r²SCAN+U gives a shell that isn't half full too little orbital moment, in an f shell by several times, so its orbital and total moments here are unreliable
Magnetization: |M| = 0.0000 μB,  M = (-0.0000, +0.0000, -0.0000) μB
E sigma→0 (E₀):  -152803.151473 eV
--- Hubbard shell moments (per corrected site; Tr N in electrons; μ in μ_B) ---
  shell 0 (Cr): Tr N=4.4029  μ_S=(+2.9147, -1.3749, -0.4015)  μ_L=(-0.0100, +0.0045, +0.0021)  μ=(+2.9047, -1.3703, -0.3993)
  shell 1 (Cr): Tr N=4.4029  μ_S=(+2.9147, -1.3749, -0.4015)  μ_L=(-0.0100, +0.0046, +0.0021)  μ=(+2.9047, -1.3704, -0.3993)
  shell 2 (Cr): Tr N=4.4029  μ_S=(-2.9147, +1.3749, +0.4015)  μ_L=(+0.0100, -0.0045, -0.0021)  μ=(-2.9047, +1.3703, +0.3993)
  shell 3 (Cr): Tr N=4.4029  μ_S=(-2.9147, +1.3749, +0.4015)  μ_L=(+0.0100, -0.0046, -0.0021)  μ=(-2.9047, +1.3704, +0.3993)

Our DFT code, high-frequency dielectric tensor by linear response in HSE06, polymorph F3, and the hybrid's share of exact exchange
  3.339   -0.171    0.082
 -0.171    3.013   -0.093
  0.082   -0.093    3.080
3 / trace = 3 / 9.432 = 0.318
Our DFT code warned that the k-mesh looks too coarse for this response.

On the structure relaxed in r2SCAN+EpsX+D4, polymorph F3 (52 atoms, P-1, 29.496 Å³ an atom). The gaps are between the points of a coarse k-mesh, and so are upper limits
method and order                E (eV)         gap (eV)  net moment (μB)  moments (μB)
r2SCAN+EpsX+D4, lowest order    -152935.17156  4.55      0.0              Cr +2.53,+2.53,-2.53,-2.53
r2SCAN+EpsX+D4, parallel spins  -152935.17086  4.471     12.0             Cr +2.53,+2.53,+2.53,+2.53
HSE06+D4, lowest order          -152618.11275  2.97      0.0              Cr +2.49,+2.49,-2.49,-2.49

The lowest order's own cell after that relaxation, and its moments over 0.3 μB, polymorph F3
a =  -7.6322   0.0030   0.0031  (Å; length 7.632)
b =   0.0896   4.6164 -12.5191  (Å; length 13.343)
c =   1.9476 -16.0658   0.0325  (Å; length 16.183)
element  fractional position   moment (μB)
Cr       0.1427 0.5911 0.9731  +2.52
Cr       0.8571 0.4093 0.0269  +2.52
Cr       0.6428 0.5911 0.4731  -2.52
Cr       0.3571 0.4093 0.5269  -2.52

### Limits

An order is the lowest only among the collinear ones that were tried, and on the one state of the open shells that they started from. Any temperature is for classical spins with fitted couplings. For an open f shell that isn't half filled, those leave out the shell's large anisotropy, and the temperature is no prediction.

## Charges and bonding of AlCrGaAgBr8O in polymorph F3

Values are weighted means over 2 orderings of this polymorph, ordering F3-4 (P1) (44%) and ordering F3-6 (P1) (42%), which together stand for 86% of its weight at 300 K. Each one's share includes the orderings that it stands for, which have no DFT of their own.

Bader's analysis divides space at the surfaces across which the electron density has no gradient, so that each nucleus has a basin. The basins were found in the density of all electrons, rebuilt from the projector-augmented waves, with the weights of Yu and Trinkle in critic2. The smooth valence density was then added up in them, since a grid can't resolve the cusps at the nuclei.

### Ordering F3-4 (P1)

The cell has 52 atoms, and these vectors in Å, which fix the axes x, y and z and all fractional coordinates: a₁ = (9.3306, 0.0000, 0.0000); a₂ = (1.5713, 13.0319, 0.0000); a₃ = (1.5202, 4.1082, 12.5443). The density is that of r²SCAN+rVV10 in VASP at 600 eV, on a 2×2×2 mesh of k-points, and is tabulated on a grid of 160×240×240 points. A Hubbard U − J of 2.3 eV on the d shell of Cr is added, as calculated in VASP for this composition, chosen within the range tried to match HSE06's moment, and the structure is kept as it was relaxed, without a U and with the relaxation's own spins. The spins are parallel, as in the relaxation, which need not be the lowest order.

```
       N       E                     dE             d eps       ncg     rms          rms(c)
DAV:   1     0.601074326183E+04    0.60107E+04   -0.20766E+05  9744   0.172E+03
DAV:   2     0.392593936564E+03   -0.56181E+04   -0.53382E+04 10428   0.623E+02
DAV:   3    -0.631402092102E+03   -0.10240E+04   -0.97874E+03 16536   0.370E+02
DAV:   4    -0.815864383040E+03   -0.18446E+03   -0.17800E+03 17664   0.229E+02
DAV:   5    -0.847840761657E+03   -0.31976E+02   -0.30968E+02 17664   0.103E+02
DAV:   6    -0.855646970255E+03   -0.78062E+01   -0.75014E+01 17664   0.464E+01    0.495E+01
DAV:   7    -0.703912420830E+03    0.15173E+03   -0.17356E+02 16080   0.819E+01    0.226E+01
DAV:   8    -0.706410518225E+03   -0.24981E+01   -0.36095E+01 17392   0.323E+01    0.181E+01
DAV:   9    -0.707323375272E+03   -0.91286E+00   -0.99647E+00 17576   0.177E+01    0.119E+01
DAV:  10    -0.707694878738E+03   -0.37150E+00   -0.40668E+00 17056   0.107E+01    0.613E+00
DAV:  11    -0.708005339767E+03   -0.31046E+00   -0.15662E+00 16936   0.739E+00    0.191E+00
DAV:  12    -0.708032443771E+03   -0.27104E-01   -0.30275E-01 17024   0.462E+00    0.169E+00
DAV:  13    -0.708037470643E+03   -0.50269E-02   -0.61481E-02 17512   0.116E+00    0.186E+00
DAV:  14    -0.708041056713E+03   -0.35861E-02   -0.18039E-02 16712   0.911E-01    0.209E+00
DAV:  15    -0.708061985817E+03   -0.20929E-01   -0.67444E-02 14992   0.216E+00    0.270E+00
DAV:  16    -0.708100794704E+03   -0.38809E-01   -0.10912E-01 15824   0.194E+00    0.399E+00
DAV:  17    -0.708123963984E+03   -0.23169E-01   -0.38839E-02 17240   0.110E+00    0.555E+00
DAV:  18    -0.708412225851E+03   -0.28826E+00   -0.52602E-01 14656   0.569E+00    0.113E+01
DAV:  19    -0.707997287465E+03    0.41494E+00   -0.91713E-01 14328   0.938E+00    0.212E+00
DAV:  20    -0.708045078712E+03   -0.47791E-01   -0.11565E+00 16408   0.388E+00    0.114E+00
DAV:  21    -0.708043551363E+03    0.15273E-02   -0.90299E-02 16736   0.178E+00    0.846E-01
DAV:  22    -0.708036407384E+03    0.71440E-02   -0.25201E-02 16824   0.839E-01    0.698E-01
DAV:  23    -0.708037214824E+03   -0.80744E-03   -0.63826E-03 16456   0.439E-01    0.610E-01
DAV:  24    -0.708035595888E+03    0.16189E-02   -0.28822E-03 14856   0.425E-01    0.659E-01
DAV:  25    -0.708039432616E+03   -0.38367E-02   -0.75438E-03 14256   0.908E-01    0.893E-01
DAV:  26    -0.708041673817E+03   -0.22412E-02   -0.95072E-03 17280   0.321E-01    0.116E+00
DAV:  27    -0.708039252905E+03    0.24209E-02   -0.17692E-03 15704   0.279E-01    0.865E-01
DAV:  28    -0.708038132606E+03    0.11203E-02   -0.15113E-03 16192   0.160E-01    0.703E-01
DAV:  29    -0.708038131908E+03    0.69762E-06   -0.27287E-04 14760   0.884E-02    0.677E-01
DAV:  30    -0.708039233268E+03   -0.11014E-02   -0.33860E-04 13536   0.155E-01    0.795E-01
DAV:  31    -0.708039242188E+03   -0.89202E-05   -0.21406E-04 13104   0.574E-02    0.784E-01
DAV:  32    -0.708038210642E+03    0.10315E-02   -0.21158E-04 11224   0.139E-01    0.645E-01
DAV:  33    -0.708037231741E+03    0.97890E-03   -0.11537E-03 15080   0.225E-01    0.479E-01
DAV:  34    -0.708037352092E+03   -0.12035E-03   -0.25521E-04 14840   0.110E-01    0.479E-01
DAV:  35    -0.708037622629E+03   -0.27054E-03   -0.33109E-05  8040   0.451E-02    0.490E-01
DAV:  36    -0.708037965108E+03   -0.34248E-03   -0.64716E-05  9120   0.541E-02    0.509E-01
DAV:  37    -0.708040093401E+03   -0.21283E-02   -0.11838E-03 14984   0.205E-01    0.605E-01
DAV:  38    -0.708040787563E+03   -0.69416E-03   -0.66285E-04 15760   0.932E-02    0.650E-01
DAV:  39    -0.708040236086E+03    0.55148E-03   -0.35062E-05  8024   0.593E-02    0.639E-01
DAV:  40    -0.708038406137E+03    0.18299E-02   -0.69154E-04 14024   0.153E-01    0.586E-01
DAV:  41    -0.708036185204E+03    0.22209E-02   -0.29496E-03 15984   0.241E-01    0.547E-01
DAV:  42    -0.708035339263E+03    0.84594E-03   -0.16839E-03 16856   0.189E-01    0.627E-01
DAV:  43    -0.708035044989E+03    0.29427E-03   -0.40315E-04 15312   0.123E-01    0.628E-01
DAV:  44    -0.708034832778E+03    0.21221E-03   -0.56861E-04 15272   0.108E-01    0.676E-01
DAV:  45    -0.708034922487E+03   -0.89709E-04   -0.12334E-04 11824   0.996E-02    0.657E-01
DAV:  46    -0.708034808881E+03    0.11361E-03   -0.70960E-05  9792   0.941E-02    0.706E-01
DAV:  47    -0.708034765493E+03    0.43388E-04   -0.13811E-04 12352   0.469E-02    0.662E-01
DAV:  48    -0.708034749808E+03    0.15685E-04   -0.17393E-05  7056   0.524E-02    0.597E-01
DAV:  49    -0.708034782701E+03   -0.32894E-04   -0.16644E-04 11592   0.599E-02    0.516E-01
DAV:  50    -0.708034791816E+03   -0.91143E-05   -0.42604E-05  8616   0.351E-02
   1 F= -.70803479E+03 E0= -.70803479E+03  d E =-.215391E-49  mag=    12.0000
```

This is critic2's table, with the atoms in order of atomic number. Volumes are in bohr³, each of 0.14818 Å³. The last column has the valence electrons in each basin, and the columns cp, ncp and mult, which label the sites, aren't used. Nor are Pop and Lap, the sums of the whole density and its Laplacian, which the cusps spoil.

```
* Integrated atomic properties
# Integrable properties 1 to 4
# Id   cp   ncp   Name  Z   mult     Volume            Pop             Lap          electrons
  1    1    1      O    8   --   1.01538266E+02  9.45554213E+00  1.14518005E-01  7.43279795E+00
  2    2    2      O    8   --   1.06794248E+02  9.63856849E+00  5.97248178E-01  7.57181252E+00
  3    3    3      O    8   --   1.01566181E+02  9.47659250E+00  3.23524830E-01  7.43203913E+00
  4    4    4      O    8   --   9.52699306E+01  9.27420250E+00 -8.57802088E-01  7.27719641E+00
  5    5    5      Al   13  --   3.40623765E+01  1.10263632E+01  8.46862174E-02  6.40692120E-01
  6    6    6      Al   13  --   3.35340771E+01  1.07335061E+01  1.32085935E-01  6.36517678E-01
  7    7    7      Al   13  --   3.34431314E+01  1.07801895E+01 -1.92382924E-01  6.35274153E-01
  8    8    8      Al   13  --   3.35603743E+01  1.06627763E+01  1.91223281E-02  6.36610129E-01
  9    9    9      Cr   24  --   6.45829728E+01  2.31690935E+01  1.27238515E-01  1.23931006E+01
  10   10   10     Cr   24  --   6.45274657E+01  2.39857876E+01  1.01989917E-01  1.23869321E+01
  11   11   11     Cr   24  --   6.45380466E+01  2.30442702E+01  7.48307590E-02  1.23822111E+01
  12   12   12     Cr   24  --   6.45179701E+01  2.39152998E+01  1.32176873E-01  1.23872111E+01
  13   13   13     Ga   31  --   8.20755483E+01  2.92400771E+01  1.22578692E-01  1.14683844E+01
  14   14   14     Ga   31  --   8.23988341E+01  2.92006399E+01  3.17005330E-01  1.14700309E+01
  15   15   15     Ga   31  --   8.20739933E+01  2.83126093E+01 -3.72592110E-01  1.14691727E+01
  16   16   16     Ga   31  --   8.02034801E+01  2.99078084E+01 -3.76457970E-01  1.14615414E+01
  17   17   17     Br   35  --   2.45229545E+02  3.54805816E+01  4.16720533E-01  7.50424760E+00
  18   18   18     Br   35  --   2.85782779E+02  3.46287944E+01  2.86089575E-01  7.70376495E+00
  19   19   19     Br   35  --   2.94586379E+02  3.52555014E+01 -4.22319876E-01  7.47855752E+00
  20   20   20     Br   35  --   2.40771260E+02  3.40988237E+01 -1.92298961E-01  7.54034165E+00
  21   21   21     Br   35  --   2.94388916E+02  3.49366135E+01  2.79335383E-01  7.47624082E+00
  22   22   22     Br   35  --   2.53803926E+02  3.46634641E+01  5.12344306E-01  7.67345341E+00
  23   23   23     Br   35  --   2.40757194E+02  3.40950188E+01  2.85427221E-01  7.53434083E+00
  24   24   24     Br   35  --   2.73035930E+02  3.48467254E+01 -7.62280373E-01  7.46421485E+00
  25   25   25     Br   35  --   2.81128456E+02  3.43785016E+01 -3.07835823E-01  7.69380594E+00
  26   26   26     Br   35  --   2.53940507E+02  6.06810705E+01 -2.63945710E+00  7.66986181E+00
  27   27   27     Br   35  --   2.33552250E+02  3.46565893E+01  8.95780640E-01  7.50346103E+00
  28   28   28     Br   35  --   2.81363915E+02  3.44001988E+01 -3.91588070E-01  7.69233591E+00
  29   29   29     Br   35  --   2.90267021E+02  3.44946276E+01  1.25175153E+00  7.46442856E+00
  30   30   30     Br   35  --   2.32887161E+02  3.45525148E+01  2.68173602E-01  7.50066966E+00
  31   31   31     Br   35  --   2.54156844E+02  5.84028732E+01 -7.08282258E-01  7.67240780E+00
  32   32   32     Br   35  --   3.03308656E+02  3.56202726E+01  1.56985709E+00  7.72232574E+00
  33   33   33     Br   35  --   2.44745790E+02  3.48703080E+01  5.74745975E-01  7.50254382E+00
  34   34   34     Br   35  --   2.73487562E+02  3.99989915E+01 -2.67484349E+00  7.46157132E+00
  35   35   35     Br   35  --   3.09923002E+02  3.93459379E+01 -8.15760869E-01  7.76419368E+00
  36   36   36     Br   35  --   2.40106190E+02  3.42174971E+01  5.53483095E-02  7.53868550E+00
  37   37   37     Br   35  --   2.94658627E+02  3.44678755E+01  1.04589665E-01  7.47732514E+00
  38   38   38     Br   35  --   2.45427490E+02  3.80011430E+01  1.80028023E+00  7.50598546E+00
  39   39   39     Br   35  --   2.41122667E+02  3.42920128E+01  5.27359349E-01  7.54303622E+00
  40   40   40     Br   35  --   2.73202796E+02  3.50819212E+01  1.46828428E-01  7.46105293E+00
  41   41   41     Br   35  --   2.70045962E+02  3.41135622E+01 -5.76197044E-01  7.45342800E+00
  42   42   42     Br   35  --   2.46986434E+02  3.90700578E+01  7.91638983E-01  7.49363450E+00
  43   43   43     Br   35  --   2.32895392E+02  3.55666880E+01  1.71467689E-01  7.50116792E+00
  44   44   44     Br   35  --   2.81821350E+02  3.44276715E+01  4.61428090E-01  7.69350806E+00
  45   45   45     Br   35  --   3.02998384E+02  3.54240443E+01  1.37388868E+00  7.72224038E+00
  46   46   46     Br   35  --   2.33120856E+02  3.46914556E+01 -6.18280914E-01  7.50227925E+00
  47   47   47     Br   35  --   2.54893023E+02  4.93325282E+01 -1.93266042E+00  7.67198293E+00
  48   48   48     Br   35  --   3.02177963E+02  4.00277777E+01  3.16022261E+00  7.72074421E+00
  49   49   49     Ag   47  --   1.65671970E+02  4.49178096E+01 -9.50668029E-01  1.85029211E+01
  50   50   50     Ag   47  --   1.65905356E+02  4.49664589E+01 -9.05422785E-01  1.85030328E+01
  51   51   51     Ag   47  --   1.65518779E+02  4.50282326E+01 -1.28153228E+00  1.85022195E+01
  52   52   52     Ag   47  --   1.65023670E+02  4.51101239E+01 -1.01620102E-01  1.85024654E+01
------------------------------------------------------------------------------------------------
  Sum                            1.02933809E+04  1.66996760E+03 -3.96214728E-11  4.44000001E+02
```

critic2 took 24.5 s, reading the grids included, with 16 threads (AMD EPYC).

The basins hold 444.000 of the cell's 444 valence electrons, and fill 1525.32 of its 1525.32 Å³. An atom's charge is the valence count that the calculation gives it, less the electrons N in its basin. Its radius is that of a sphere of the basin's volume.

The moments are sums of VASP's spin density in soft-edged spheres round the atoms, as large as can be without overlapping (radii Cr 0.88 Å). They miss the spin between the spheres, so they can lie below VASP's projected moments.

| Site | Atoms | Fractional position | Valence | N | Charge (e) | Volume (Å³) | Radius (Å) | Moment in a sphere (μB) |
| --- | --- | --- | --- | --- | --- | --- | --- | --- |
| Al1 | 1 | 0.112 0.250 0.821 | 3 | 0.641 | +2.359 | 5.05 | 1.06 | 0.00 |
| Al2 | 1 | 0.075 0.912 0.253 | 3 | 0.636 | +2.364 | 4.97 | 1.06 | 0.00 |
| Al3 | 1 | 0.925 0.088 0.747 | 3 | 0.635 | +2.365 | 4.96 | 1.06 | 0.00 |
| Al4 | 1 | 0.575 0.412 0.253 | 3 | 0.637 | +2.363 | 4.97 | 1.06 | 0.00 |
| Cr1 | 1 | 0.093 0.262 0.590 | 14 | 12.393 | +1.607 | 9.57 | 1.32 | +2.50 |
| Cr2 | 1 | 0.907 0.737 0.409 | 14 | 12.387 | +1.613 | 9.56 | 1.32 | +2.50 |
| Cr3 | 1 | 0.593 0.763 0.591 | 14 | 12.382 | +1.618 | 9.56 | 1.32 | +2.50 |
| Cr4 | 1 | 0.407 0.237 0.409 | 14 | 12.387 | +1.613 | 9.56 | 1.32 | +2.50 |
| Ga1 | 1 | 0.886 0.747 0.174 | 13 | 11.468 | +1.532 | 12.16 | 1.43 | 0.00 |
| Ga2 | 1 | 0.615 0.753 0.826 | 13 | 11.470 | +1.530 | 12.21 | 1.43 | 0.00 |
| Ga3 | 1 | 0.385 0.248 0.174 | 13 | 11.469 | +1.531 | 12.16 | 1.43 | 0.00 |
| Ga4 | 1 | 0.418 0.585 0.749 | 13 | 11.461 | +1.539 | 11.88 | 1.42 | 0.00 |
| Ag1 | 1 | 0.260 0.651 0.244 | 19 | 18.503 | +0.497 | 24.55 | 1.80 | 0.00 |
| Ag2 | 1 | 0.742 0.351 0.756 | 19 | 18.503 | +0.497 | 24.58 | 1.80 | 0.00 |
| Ag3 | 1 | 0.758 0.150 0.243 | 19 | 18.502 | +0.498 | 24.53 | 1.80 | 0.00 |
| Ag4 | 1 | 0.244 0.851 0.756 | 19 | 18.503 | +0.497 | 24.45 | 1.80 | 0.00 |
| Br1 | 1 | 0.799 0.610 0.333 | 7 | 7.504 | -0.504 | 36.34 | 2.05 | -0.02 |
| Br2 | 1 | 0.930 0.329 0.911 | 7 | 7.704 | -0.704 | 42.35 | 2.16 | 0.00 |
| Br3 | 1 | 0.793 0.641 0.918 | 7 | 7.479 | -0.479 | 43.65 | 2.18 | 0.00 |
| Br4 | 1 | 0.834 0.651 0.602 | 7 | 7.540 | -0.540 | 35.68 | 2.04 | -0.02 |
| Br5 | 1 | 0.207 0.360 0.083 | 7 | 7.476 | -0.476 | 43.62 | 2.18 | 0.00 |
| Br6 | 1 | 0.202 0.388 0.668 | 7 | 7.673 | -0.673 | 37.61 | 2.08 | -0.02 |
| Br7 | 1 | 0.166 0.349 0.399 | 7 | 7.534 | -0.534 | 35.68 | 2.04 | -0.03 |
| Br8 | 1 | 0.076 0.668 0.088 | 7 | 7.464 | -0.464 | 40.46 | 2.13 | 0.00 |
| Br9 | 1 | 0.002 0.918 0.851 | 7 | 7.694 | -0.694 | 41.66 | 2.15 | 0.00 |
| Br10 | 1 | 0.975 0.108 0.563 | 7 | 7.670 | -0.670 | 37.63 | 2.08 | -0.02 |
| Br11 | 1 | 0.137 0.622 0.435 | 7 | 7.503 | -0.503 | 34.61 | 2.02 | -0.02 |
| Br12 | 1 | 0.998 0.082 0.148 | 7 | 7.692 | -0.692 | 41.69 | 2.15 | 0.00 |
| Br13 | 1 | 0.179 0.628 0.797 | 7 | 7.464 | -0.464 | 43.01 | 2.17 | 0.00 |
| Br14 | 1 | 0.864 0.378 0.565 | 7 | 7.501 | -0.501 | 34.51 | 2.02 | -0.02 |
| Br15 | 1 | 0.025 0.892 0.437 | 7 | 7.672 | -0.672 | 37.66 | 2.08 | -0.02 |
| Br16 | 1 | 0.813 0.373 0.204 | 7 | 7.722 | -0.722 | 44.95 | 2.21 | 0.00 |
| Br17 | 1 | 0.299 0.110 0.333 | 7 | 7.503 | -0.503 | 36.27 | 2.05 | -0.02 |
| Br18 | 1 | 0.425 0.832 0.913 | 7 | 7.462 | -0.462 | 40.53 | 2.13 | 0.00 |
| Br19 | 1 | 0.288 0.143 0.916 | 7 | 7.764 | -0.764 | 45.93 | 2.22 | 0.00 |
| Br20 | 1 | 0.334 0.150 0.602 | 7 | 7.539 | -0.539 | 35.58 | 2.04 | -0.02 |
| Br21 | 1 | 0.708 0.860 0.082 | 7 | 7.477 | -0.477 | 43.66 | 2.18 | 0.00 |
| Br22 | 1 | 0.701 0.891 0.666 | 7 | 7.506 | -0.506 | 36.37 | 2.06 | -0.02 |
| Br23 | 1 | 0.666 0.849 0.397 | 7 | 7.543 | -0.543 | 35.73 | 2.04 | -0.02 |
| Br24 | 1 | 0.574 0.168 0.088 | 7 | 7.461 | -0.461 | 40.48 | 2.13 | 0.00 |
| Br25 | 1 | 0.503 0.415 0.855 | 7 | 7.453 | -0.453 | 40.02 | 2.12 | 0.00 |
| Br26 | 1 | 0.476 0.608 0.562 | 7 | 7.494 | -0.494 | 36.60 | 2.06 | -0.02 |
| Br27 | 1 | 0.637 0.121 0.435 | 7 | 7.501 | -0.501 | 34.51 | 2.02 | -0.02 |
| Br28 | 1 | 0.498 0.582 0.148 | 7 | 7.694 | -0.694 | 41.76 | 2.15 | 0.00 |
| Br29 | 1 | 0.687 0.127 0.795 | 7 | 7.722 | -0.722 | 44.90 | 2.20 | 0.00 |
| Br30 | 1 | 0.362 0.878 0.564 | 7 | 7.502 | -0.502 | 34.54 | 2.02 | -0.02 |
| Br31 | 1 | 0.525 0.391 0.437 | 7 | 7.672 | -0.672 | 37.77 | 2.08 | -0.02 |
| Br32 | 1 | 0.313 0.874 0.204 | 7 | 7.721 | -0.721 | 44.78 | 2.20 | 0.00 |
| O1 | 1 | 0.964 0.812 0.259 | 6 | 7.433 | -1.433 | 15.05 | 1.53 | 0.00 |
| O2 | 1 | 0.037 0.187 0.743 | 6 | 7.572 | -1.572 | 15.83 | 1.56 | 0.00 |
| O3 | 1 | 0.464 0.312 0.259 | 6 | 7.432 | -1.432 | 15.05 | 1.53 | 0.00 |
| O4 | 1 | 0.537 0.690 0.740 | 6 | 7.277 | -1.277 | 14.12 | 1.50 | +0.01 |

For an error bar the charges were found again in r²SCAN+U with lighter settings: 500 eV, a 1×1×1 mesh, a grid of 144×192×192 points and no rVV10.

```
* Integrated atomic properties
# Integrable properties 1 to 4
# Id   cp   ncp   Name  Z   mult     Volume            Pop             Lap          electrons
  1    1    1      O    8   --   1.01522381E+02  9.47774343E+00  5.56864820E-02  7.43020339E+00
  2    2    2      O    8   --   1.06767904E+02  9.57931097E+00 -1.59148713E-01  7.56878866E+00
  3    3    3      O    8   --   1.01552855E+02  9.45907819E+00 -6.26421410E-02  7.42951523E+00
  4    4    4      O    8   --   9.52630250E+01  9.25174698E+00 -1.63816754E-01  7.27469775E+00
  5    5    5      Al   13  --   3.44034891E+01  1.05849513E+01  7.91017774E-02  6.45633699E-01
  6    6    6      Al   13  --   3.39060292E+01  1.05862346E+01 -5.63792657E-01  6.41647371E-01
  7    7    7      Al   13  --   3.38163677E+01  1.06432472E+01 -5.66492146E-01  6.40444873E-01
  8    8    8      Al   13  --   3.39328123E+01  1.05626327E+01 -3.91121780E-01  6.41745592E-01
  9    9    9      Cr   24  --   6.45183028E+01  2.12540728E+01 -9.71167233E-02  1.23902838E+01
  10   10   10     Cr   24  --   6.44689822E+01  2.12519769E+01 -3.74893417E-01  1.23844135E+01
  11   11   11     Cr   24  --   6.44805499E+01  2.13151119E+01  6.71456178E-02  1.23798111E+01
  12   12   12     Cr   24  --   6.44617147E+01  2.12824816E+01 -4.33898217E-01  1.23846047E+01
  13   13   13     Ga   31  --   8.22782435E+01  2.79438928E+01  5.44976255E-01  1.14728853E+01
  14   14   14     Ga   31  --   8.25847259E+01  2.79525331E+01  1.10945585E+00  1.14745239E+01
  15   15   15     Ga   31  --   8.22634025E+01  2.79933897E+01  5.49769705E-01  1.14738123E+01
  16   16   16     Ga   31  --   8.04867662E+01  2.93421484E+01 -7.94341056E-03  1.14659082E+01
  17   17   17     Br   35  --   2.44783086E+02  5.40620023E+01 -6.34367338E+00  7.50430756E+00
  18   18   18     Br   35  --   2.85684550E+02  4.01929948E+01  2.81817607E+00  7.70339366E+00
  19   19   19     Br   35  --   2.94452291E+02  3.45924594E+01 -1.79751603E+00  7.47636207E+00
  20   20   20     Br   35  --   2.40728248E+02  3.47922015E+01  7.25890609E+00  7.54185915E+00
  21   21   21     Br   35  --   2.94253975E+02  3.70378021E+01  2.40482046E-01  7.47359332E+00
  22   22   22     Br   35  --   2.53219943E+02  3.42951958E+01 -1.12375522E-01  7.67256172E+00
  23   23   23     Br   35  --   2.40710995E+02  3.44301164E+01 -9.84201267E-01  7.53587449E+00
  24   24   24     Br   35  --   2.72940197E+02  3.95118552E+01  3.62568239E-01  7.46371754E+00
  25   25   25     Br   35  --   2.81169734E+02  3.41938724E+01  6.23825785E-01  7.69351055E+00
  26   26   26     Br   35  --   2.53812307E+02  3.54894515E+01  1.43869256E+00  7.66867833E+00
  27   27   27     Br   35  --   2.33670324E+02  3.40494165E+01  9.80485631E-01  7.50571151E+00
  28   28   28     Br   35  --   2.81375343E+02  3.43660196E+01 -5.00889233E-02  7.69179692E+00
  29   29   29     Br   35  --   2.90501842E+02  3.43194139E+01  3.92584143E-01  7.46246982E+00
  30   30   30     Br   35  --   2.32996045E+02  3.39173929E+01  1.97437936E+00  7.50303246E+00
  31   31   31     Br   35  --   2.54034139E+02  3.49024869E+01  1.13746218E+00  7.67102162E+00
  32   32   32     Br   35  --   3.03746178E+02  3.74120837E+01 -3.35453326E+00  7.72082595E+00
  33   33   33     Br   35  --   2.44289531E+02  5.00135620E+01 -4.08947395E+00  7.50246530E+00
  34   34   34     Br   35  --   2.73422243E+02  3.67273994E+01 -8.70912085E-01  7.46118229E+00
  35   35   35     Br   35  --   3.09715708E+02  3.43701171E+01 -1.42844502E+00  7.76149940E+00
  36   36   36     Br   35  --   2.40081620E+02  3.43905753E+01  4.13365546E+00  7.54027565E+00
  37   37   37     Br   35  --   2.94480310E+02  3.76667522E+01 -4.67326811E+00  7.47486091E+00
  38   38   38     Br   35  --   2.44986882E+02  6.06764322E+01 -8.89803735E+00  7.50615915E+00
  39   39   39     Br   35  --   2.41102353E+02  3.69510401E+01  1.02127476E+01  7.54469215E+00
  40   40   40     Br   35  --   2.73086883E+02  3.43246907E+01  5.75003914E-01  7.46033816E+00
  41   41   41     Br   35  --   2.70191134E+02  3.41873055E+01  1.95342976E-01  7.45410966E+00
  42   42   42     Br   35  --   2.47003237E+02  3.41371031E+01  3.65982707E-01  7.49346636E+00
  43   43   43     Br   35  --   2.33007034E+02  3.39619002E+01  2.25087145E+00  7.50342682E+00
  44   44   44     Br   35  --   2.81868590E+02  3.44022356E+01  3.08848077E-01  7.69322754E+00
  45   45   45     Br   35  --   3.03446349E+02  3.53862165E+01 -7.17591771E-01  7.72063914E+00
  46   46   46     Br   35  --   2.33241803E+02  3.41280478E+01  3.07171421E+00  7.50476704E+00
  47   47   47     Br   35  --   2.54754432E+02  3.63307922E+01  7.60902469E-01  7.67053155E+00
  48   48   48     Br   35  --   3.02630082E+02  4.04491553E+01 -2.24240993E+00  7.71923535E+00
  49   49   49     Ag   47  --   1.65418079E+02  4.53455441E+01 -1.22861351E+00  1.85005816E+01
  50   50   50     Ag   47  --   1.65687309E+02  4.49011117E+01 -1.18719537E+00  1.85007526E+01
  51   51   51     Ag   47  --   1.65301965E+02  4.53215713E+01 -1.13806244E+00  1.84997583E+01
  52   52   52     Ag   47  --   1.64878609E+02  4.50521189E+01  4.28497204E-01  1.85004104E+01
------------------------------------------------------------------------------------------------
  Sum                            1.02933809E+04  1.65476899E+03 -2.16032747E-12  4.44000015E+02
```

critic2 took 20.1 s, reading the grids included, with 16 threads (AMD EPYC).

Then they were found with those settings in the hybrid HSE06, with no U.

```
       N       E                     dE             d eps       ncg     rms          rms(c)
DAV:   1    -0.243925915467E+03   -0.24393E+03   -0.50857E+00  1888   0.254E+01    0.945E+00
DAV:   2    -0.244142430492E+03   -0.21652E+00   -0.19735E+00  1616   0.489E+00    0.931E+00
DAV:   3    -0.244150519520E+03   -0.80890E-02   -0.18544E-01  1968   0.228E+00    0.909E+00
DAV:   4    -0.244141981622E+03    0.85379E-02   -0.33981E-02  1968   0.113E+00    0.752E+00
DAV:   5    -0.244140792068E+03    0.11896E-02   -0.14419E-02  1504   0.697E-01    0.577E+00
DAV:   6    -0.244141272581E+03   -0.48051E-03   -0.47620E-03   960   0.422E-01    0.433E+00
DAV:   7    -0.244141653445E+03   -0.38086E-03   -0.24346E-03   816   0.328E-01    0.325E+00
DAV:   8    -0.244142075256E+03   -0.42181E-03   -0.23844E-03   848   0.346E-01    0.245E+00
DAV:   9    -0.244142340634E+03   -0.26538E-03   -0.73668E-04   624   0.258E-01    0.184E+00
DAV:  10    -0.244142519386E+03   -0.17875E-03   -0.63233E-04   608   0.267E-01    0.138E+00
DAV:  11    -0.244142651957E+03   -0.13257E-03   -0.56476E-04   608   0.240E-01    0.103E+00
DAV:  12    -0.244142752137E+03   -0.10018E-03   -0.49572E-04   608   0.242E-01    0.773E-01
DAV:  13    -0.244142829611E+03   -0.77474E-04   -0.43195E-04   608   0.217E-01    0.579E-01
DAV:  14    -0.244142890010E+03   -0.60399E-04   -0.37016E-04   608   0.211E-01
   1 F= -.24414289E+03 E0= -.24414289E+03  d E =-.181544E-12  mag=    12.0000
```

```
* Integrated atomic properties
# Integrable properties 1 to 4
# Id   cp   ncp   Name  Z   mult     Volume            Pop             Lap          electrons
  1    1    1      O    8   --   1.01267096E+02  9.48269046E+00  1.18204394E-01  7.43146037E+00
  2    2    2      O    8   --   1.06263617E+02  9.57823352E+00 -2.06169787E-01  7.56436852E+00
  3    3    3      O    8   --   1.01299936E+02  9.46413621E+00 -2.64962310E-02  7.43070933E+00
  4    4    4      O    8   --   9.53109308E+01  9.26231272E+00 -4.54263081E-02  7.28203181E+00
  5    5    5      Al   13  --   3.50317991E+01  1.06042595E+01  6.45296434E-02  6.64474462E-01
  6    6    6      Al   13  --   3.44814133E+01  1.06048265E+01 -5.78090253E-01  6.59876043E-01
  7    7    7      Al   13  --   3.43962446E+01  1.06618249E+01 -5.49425930E-01  6.58780345E-01
  8    8    8      Al   13  --   3.45079891E+01  1.05811804E+01 -3.97459158E-01  6.59984714E-01
  9    9    9      Cr   24  --   6.56149689E+01  2.12884029E+01 -9.08781428E-02  1.24232939E+01
  10   10   10     Cr   24  --   6.55423144E+01  2.12855900E+01 -2.27367802E-01  1.24168458E+01
  11   11   11     Cr   24  --   6.55375148E+01  2.13486841E+01  2.16601734E-01  1.24118318E+01
  12   12   12     Cr   24  --   6.55356486E+01  2.13159711E+01 -4.17972100E-01  1.24171179E+01
  13   13   13     Ga   31  --   8.09974445E+01  2.79160822E+01  4.35391141E-01  1.14455965E+01
  14   14   14     Ga   31  --   8.12889552E+01  2.79247520E+01  9.99491588E-01  1.14467970E+01
  15   15   15     Ga   31  --   8.09860967E+01  2.79652179E+01  5.48168370E-01  1.14463555E+01
  16   16   16     Ga   31  --   7.92334867E+01  2.93131589E+01  2.16720275E-01  1.14377347E+01
  17   17   17     Br   35  --   2.44989220E+02  5.40608523E+01 -5.62735692E+00  7.50416460E+00
  18   18   18     Br   35  --   2.85621885E+02  4.01873680E+01  2.81175088E+00  7.69810087E+00
  19   19   19     Br   35  --   2.94971418E+02  3.46015648E+01 -1.81723562E+00  7.48618813E+00
  20   20   20     Br   35  --   2.40535513E+02  3.47781971E+01  6.21471177E+00  7.52973627E+00
  21   21   21     Br   35  --   2.94827710E+02  3.70463238E+01  2.31985795E-01  7.48337573E+00
  22   22   22     Br   35  --   2.53035851E+02  3.42835820E+01 -1.03258452E-01  7.66220099E+00
  23   23   23     Br   35  --   2.40526449E+02  3.44154518E+01 -1.35202722E+00  7.52326293E+00
  24   24   24     Br   35  --   2.73472300E+02  3.95201197E+01  5.03457515E-01  7.47145587E+00
  25   25   25     Br   35  --   2.81274662E+02  3.41880985E+01  6.33411182E-01  7.68709694E+00
  26   26   26     Br   35  --   2.53779765E+02  3.54782703E+01  1.41273935E+00  7.65833812E+00
  27   27   27     Br   35  --   2.33450768E+02  3.40403400E+01  8.65927526E-01  7.49762234E+00
  28   28   28     Br   35  --   2.81506627E+02  3.43601374E+01 -1.14088006E-02  7.68578965E+00
  29   29   29     Br   35  --   2.91110292E+02  3.43287934E+01  3.54064850E-01  7.47101424E+00
  30   30   30     Br   35  --   2.32776756E+02  3.39079366E+01  2.05798274E+00  7.49458741E+00
  31   31   31     Br   35  --   2.54004886E+02  3.48917719E+01  1.09516495E+00  7.66118194E+00
  32   32   32     Br   35  --   3.03825169E+02  3.74069473E+01 -3.42643431E+00  7.71646809E+00
  33   33   33     Br   35  --   2.44495159E+02  5.00124364E+01 -3.77503844E+00  7.50245582E+00
  34   34   34     Br   35  --   2.73935576E+02  3.67358474E+01 -6.96285699E-01  7.46900963E+00
  35   35   35     Br   35  --   3.09622639E+02  3.43632353E+01 -1.47671471E+00  7.75716992E+00
  36   36   36     Br   35  --   2.39905466E+02  3.43761197E+01  3.86043262E+00  7.52777189E+00
  37   37   37     Br   35  --   2.95051258E+02  3.76751748E+01 -4.84308450E+00  7.48449509E+00
  38   38   38     Br   35  --   2.45179608E+02  6.06758873E+01 -7.85006165E+00  7.50630008E+00
  39   39   39     Br   35  --   2.40924289E+02  3.69373235E+01  8.91483121E+00  7.53279134E+00
  40   40   40     Br   35  --   2.73647127E+02  3.43331270E+01  5.81353412E-01  7.46856135E+00
  41   41   41     Br   35  --   2.70881276E+02  3.41952483E+01  3.38188485E-01  7.46065523E+00
  42   42   42     Br   35  --   2.47360498E+02  3.41380999E+01  1.80275793E-01  7.49459225E+00
  43   43   43     Br   35  --   2.32780758E+02  3.39525851E+01  2.19118751E+00  7.49522611E+00
  44   44   44     Br   35  --   2.81958586E+02  3.43967574E+01  1.92054958E-02  7.68713616E+00
  45   45   45     Br   35  --   3.03545865E+02  3.53810562E+01 -6.51234752E-01  7.71629008E+00
  46   46   46     Br   35  --   2.33013912E+02  3.41192202E+01  2.99640173E+00  7.49698143E+00
  47   47   47     Br   35  --   2.54724332E+02  3.63201569E+01  7.09845632E-01  7.66081885E+00
  48   48   48     Br   35  --   3.02711940E+02  4.04440432E+01 -2.31822739E+00  7.71489629E+00
  49   49   49     Ag   47  --   1.64262478E+02  4.53451374E+01 -8.58485867E-01  1.84993495E+01
  50   50   50     Ag   47  --   1.64530149E+02  4.49010527E+01 -8.46134144E-01  1.84998742E+01
  51   51   51     Ag   47  --   1.64149961E+02  4.53213668E+01 -7.94807332E-01  1.84988204E+01
  52   52   52     Ag   47  --   1.63695296E+02  4.50516531E+01  4.15055927E-01  1.84989771E+01
------------------------------------------------------------------------------------------------
  Sum                            1.02933809E+04  1.65476861E+03  1.90509275E-11  4.44000015E+02
```

The error bar is the root of the sum of the squares of the two changes in each element's mean. It covers the settings and the choice between these two functionals, and not the choice of how to divide space.

| Element | First run (e) | Lighter settings (e) | HSE06 (e) | ± |
| --- | --- | --- | --- | --- |
| Al | +2.363 | +2.358 | +2.339 | 0.019 |
| Cr | +1.613 | +1.615 | +1.583 | 0.033 |
| Ga | +1.533 | +1.528 | +1.556 | 0.028 |
| Ag | +0.497 | +0.500 | +0.501 | 0.003 |
| Br | -0.572 | -0.572 | -0.569 | 0.003 |
| O | -1.428 | -1.426 | -1.427 | 0.003 |

Hirshfeld's rule divides space otherwise. It shares the density at each point among the atoms in proportion to their free, neutral densities, and usually gives smaller charges. Here it was applied to the smooth valence density of the first run.

```
* Integrated atomic properties
# Integrable properties 1 to 4
# Id   cp   ncp   Name  Z   mult     Volume            Pop             Lap          electrons
  1    1    1      O    8   --   5.70720140E+01  8.39908100E+00 -2.46113750E+00  6.36524451E+00
  2    2    2      O    8   --   5.64000979E+01  8.43476227E+00 -2.77740947E+00  6.35097510E+00
  3    3    3      O    8   --   5.71018666E+01  8.42079870E+00 -2.46386275E+00  6.36520546E+00
  4    4    4      O    8   --   5.77619954E+01  8.37792643E+00 -2.13363736E+00  6.37564446E+00
  5    5    5      Al   13  --   1.75903590E+02  1.30987890E+01  3.37243202E+00  2.71367667E+00
  6    6    6      Al   13  --   1.74695220E+02  1.28121094E+01  3.48855385E+00  2.71719406E+00
  7    7    7      Al   13  --   1.73116033E+02  1.28530094E+01  3.44480169E+00  2.70888173E+00
  8    8    8      Al   13  --   1.75009407E+02  1.27411933E+01  3.44181080E+00  2.71701184E+00
  9    9    9      Cr   24  --   1.31323859E+02  2.43527967E+01  1.81693762E+00  1.35323774E+01
  10   10   10     Cr   24  --   1.31829960E+02  2.51827172E+01  1.87861752E+00  1.35421307E+01
  11   11   11     Cr   24  --   1.32485148E+02  2.42526360E+01  1.93642359E+00  1.35516490E+01
  12   12   12     Cr   24  --   1.31886833E+02  2.51115298E+01  1.86206913E+00  1.35416846E+01
  13   13   13     Ga   31  --   1.75441933E+02  3.04386277E+01  1.81831803E+00  1.26508004E+01
  14   14   14     Ga   31  --   1.76863038E+02  3.04039797E+01  1.87234592E+00  1.26582867E+01
  15   15   15     Ga   31  --   1.75255107E+02  2.95103382E+01  1.82549300E+00  1.26506943E+01
  16   16   16     Ga   31  --   1.74596188E+02  3.11173797E+01  1.86000886E+00  1.26564400E+01
  17   17   17     Br   35  --   2.14098317E+02  3.50458405E+01 -5.87772761E-01  7.08137080E+00
  18   18   18     Br   35  --   2.38008976E+02  3.40260706E+01 -7.72182702E-01  7.10759939E+00
  19   19   19     Br   35  --   2.57896177E+02  3.49165764E+01 -4.10225629E-01  7.14679427E+00
  20   20   20     Br   35  --   2.13960093E+02  3.36844838E+01 -5.75852117E-01  7.14100306E+00
  21   21   21     Br   35  --   2.57959449E+02  3.45975568E+01 -4.08606227E-01  7.14431829E+00
  22   22   22     Br   35  --   2.13952635E+02  3.40499048E+01 -8.61089551E-01  7.07028875E+00
  23   23   23     Br   35  --   2.14046673E+02  3.36792635E+01 -5.79444693E-01  7.13368608E+00
  24   24   24     Br   35  --   2.38894805E+02  3.44786407E+01 -4.10906717E-01  7.10496461E+00
  25   25   25     Br   35  --   2.28413067E+02  3.37684444E+01 -7.70440491E-01  7.09133767E+00
  26   26   26     Br   35  --   2.17318364E+02  6.00634583E+01 -9.72715604E-01  7.06251566E+00
  27   27   27     Br   35  --   2.07988894E+02  3.43193897E+01 -3.78182612E-01  7.17879834E+00
  28   28   28     Br   35  --   2.28352281E+02  3.37906661E+01 -7.69019740E-01  7.09036354E+00
  29   29   29     Br   35  --   2.52444466E+02  3.41341484E+01 -4.10980511E-01  7.11233803E+00
  30   30   30     Br   35  --   2.07347603E+02  3.42128960E+01 -3.86849294E-01  7.17366284E+00
  31   31   31     Br   35  --   2.17321658E+02  5.77873897E+01 -9.58541028E-01  7.06697460E+00
  32   32   32     Br   35  --   2.51517670E+02  3.50106181E+01 -7.94218324E-01  7.11847719E+00
  33   33   33     Br   35  --   2.13759947E+02  3.44355861E+01 -5.85206451E-01  7.07979307E+00
  34   34   34     Br   35  --   2.39390609E+02  3.96313953E+01 -4.25000637E-01  7.10290267E+00
  35   35   35     Br   35  --   2.56579469E+02  3.87359422E+01 -8.40785405E-01  7.15808866E+00
  36   36   36     Br   35  --   2.12825037E+02  3.37966304E+01 -5.97074187E-01  7.13284539E+00
  37   37   37     Br   35  --   2.57993286E+02  3.41282449E+01 -4.07696209E-01  7.14480786E+00
  38   38   38     Br   35  --   2.14034683E+02  3.75676062E+01 -6.00244806E-01  7.08430729E+00
  39   39   39     Br   35  --   2.13940297E+02  3.38747288E+01 -5.86412443E-01  7.14070365E+00
  40   40   40     Br   35  --   2.39184246E+02  3.47130763E+01 -4.14222421E-01  7.10109423E+00
  41   41   41     Br   35  --   2.30581722E+02  3.37390970E+01 -3.96172416E-01  7.08905553E+00
  42   42   42     Br   35  --   2.18871656E+02  3.86424840E+01 -5.68076525E-01  7.07794922E+00
  43   43   43     Br   35  --   2.07325513E+02  3.52291718E+01 -3.81936939E-01  7.17628262E+00
  44   44   44     Br   35  --   2.29135700E+02  3.38193853E+01 -7.66424558E-01  7.09279132E+00
  45   45   45     Br   35  --   2.51448309E+02  3.48124742E+01 -7.96965865E-01  7.11647516E+00
  46   46   46     Br   35  --   2.07745028E+02  3.43578060E+01 -3.68823199E-01  7.18124668E+00
  47   47   47     Br   35  --   2.17891928E+02  4.87174189E+01 -9.10435596E-01  7.06697762E+00
  48   48   48     Br   35  --   2.50758334E+02  3.94184542E+01 -8.12778541E-01  7.11725559E+00
  49   49   49     Ag   47  --   2.03946664E+02  4.52307189E+01  1.79472392E-01  1.88037842E+01
  50   50   50     Ag   47  --   2.04337037E+02  4.52767855E+01  1.63102936E-01  1.88011061E+01
  51   51   51     Ag   47  --   2.03994567E+02  4.53410740E+01  1.79075187E-01  1.88030153E+01
  52   52   52     Ag   47  --   2.03373452E+02  4.54264932E+01  2.01868718E-01  1.88071282E+01
------------------------------------------------------------------------------------------------
  Sum                            1.02933809E+04  1.66996760E+03 -4.21850638E-10  4.44000001E+02
```

critic2 took 25.3 s, reading the grids included, with 16 threads (AMD EPYC).

| Element | Valence | Mean N | Hirshfeld charge (e) | Bader charge (e) |
| --- | --- | --- | --- | --- |
| Al | 3 | 2.714 | +0.286 | +2.363 |
| Cr | 14 | 13.542 | +0.458 | +1.613 |
| Ga | 13 | 12.654 | +0.346 | +1.533 |
| Ag | 19 | 18.804 | +0.196 | +0.497 |
| Br | 7 | 7.115 | -0.115 | -0.572 |
| O | 6 | 6.364 | -0.364 | -1.428 |

The nominal charges are oxidation states that were assumed with the composition, and not calculated, so they need not be this structure's. Against them the mean Bader charges are Al +2.36 for +3 (79%), Cr +1.61 for +3 (54%), Ga +1.53 for +3 (51%), Ag +0.50 for +1 (50%), Br -0.57 for -1 (57%) and O -1.43 for -2 (71%).

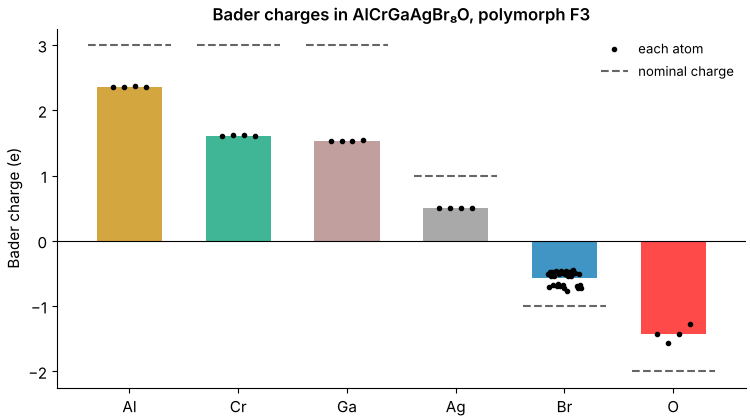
Ordering F3-4 (P1). The Bader charge of each atom (dots) and each element's mean (bars), with the assumed nominal charges (dashed).

Neighbours are pairs with no third atom in the sphere that they span, and within 1.2 times either atom's nearest distance, with each distance scaled by the two covalent radii. A contact with under a fifth of the density of the densest one between the same elements is left out, as is one whose line dips twice. Along each pair's straight line the density of all electrons was interpolated, and its least value found. That lies close to the bond critical point of an unbent bond. It is low where closed shells touch, and higher where electrons are shared. Its place divides the distance into two radii.

| Pair | Distance (Å) | In the cell | Least density (e/Å³) | First radius (Å) | Second radius (Å) |
| --- | --- | --- | --- | --- | --- |
| Ga4–O4 | 1.842 | 1 | 0.824 | 0.88 | 0.96 |
| Ga2–O4 | 1.860 | 1 | 0.787 | 0.89 | 0.97 |
| Ga1–O1 | 1.865 | 1 | 0.777 | 0.90 | 0.97 |
| Ga3–O3 | 1.867 | 1 | 0.774 | 0.90 | 0.97 |
| Al2–O1 | 1.742 | 1 | 0.697 | 0.75 | 0.99 |
| Al4–O3 | 1.743 | 1 | 0.696 | 0.75 | 0.99 |
| Al3–O2 | 1.748 | 1 | 0.688 | 0.75 | 1.00 |
| Al1–O2 | 1.759 | 1 | 0.666 | 0.76 | 1.00 |
| Cr3–O4 | 1.942 | 1 | 0.674 | 0.95 | 0.99 |
| Cr4–O3 | 1.960 | 1 | 0.641 | 0.96 | 1.00 |
| Cr2–O1 | 1.962 | 1 | 0.637 | 0.96 | 1.00 |
| Cr1–O2 | 1.985 | 1 | 0.597 | 0.95 | 1.03 |
| Ga3–Br5 | 2.268 | 1 | 0.632 | 1.00 | 1.27 |
| Ga1–Br21 | 2.269 | 1 | 0.631 | 1.00 | 1.27 |
| Ga2–Br3 | 2.271 | 1 | 0.628 | 1.00 | 1.27 |
| Ga4–Br13 | 2.303 | 1 | 0.593 | 1.01 | 1.29 |
| Ga1–Br8 | 2.322 | 1 | 0.570 | 1.02 | 1.30 |
| Ga3–Br24 | 2.323 | 1 | 0.570 | 1.02 | 1.30 |
| Ga4–Br25 | 2.323 | 1 | 0.568 | 1.02 | 1.30 |
| Ga2–Br18 | 2.324 | 1 | 0.568 | 1.02 | 1.30 |
| Ga4–Br26 | 2.410 | 1 | 0.477 | 1.04 | 1.37 |
| Ga1–Br1 | 2.424 | 1 | 0.464 | 1.04 | 1.38 |
| Ga3–Br17 | 2.424 | 1 | 0.464 | 1.04 | 1.38 |
| Ga2–Br22 | 2.427 | 1 | 0.461 | 1.04 | 1.38 |
| Al1–Br19 | 2.249 | 1 | 0.472 | 0.81 | 1.44 |
| Al3–Br29 | 2.282 | 1 | 0.444 | 0.82 | 1.46 |
| Al4–Br16 | 2.284 | 1 | 0.442 | 0.82 | 1.46 |
| Al2–Br32 | 2.285 | 1 | 0.441 | 0.82 | 1.46 |
| Al3–Br9 | 2.299 | 1 | 0.426 | 0.83 | 1.47 |
| Al2–Br12 | 2.300 | 1 | 0.424 | 0.83 | 1.47 |
| Al4–Br28 | 2.300 | 1 | 0.424 | 0.83 | 1.47 |
| Al1–Br2 | 2.303 | 1 | 0.423 | 0.83 | 1.47 |
| Al3–Br10 | 2.371 | 1 | 0.363 | 0.85 | 1.52 |
| Al2–Br15 | 2.373 | 1 | 0.361 | 0.85 | 1.52 |
| Al4–Br31 | 2.374 | 1 | 0.360 | 0.85 | 1.52 |
| Al1–Br6 | 2.390 | 1 | 0.350 | 0.86 | 1.53 |
| Cr4–Br27 | 2.459 | 1 | 0.428 | 1.06 | 1.40 |
| Cr1–Br14 | 2.461 | 1 | 0.428 | 1.06 | 1.40 |
| Cr2–Br11 | 2.462 | 1 | 0.425 | 1.06 | 1.40 |
| Cr3–Br30 | 2.463 | 1 | 0.423 | 1.06 | 1.40 |
| Cr1–Br7 | 2.486 | 1 | 0.388 | 1.07 | 1.42 |
| Cr2–Br4 | 2.494 | 1 | 0.380 | 1.07 | 1.42 |
| Cr4–Br20 | 2.497 | 1 | 0.377 | 1.07 | 1.42 |
| Cr3–Br23 | 2.502 | 1 | 0.373 | 1.08 | 1.43 |
| Cr1–Br20 | 2.524 | 1 | 0.369 | 1.09 | 1.44 |
| Cr2–Br23 | 2.524 | 1 | 0.368 | 1.09 | 1.44 |
| Cr3–Br4 | 2.526 | 1 | 0.365 | 1.09 | 1.44 |
| Cr4–Br7 | 2.529 | 1 | 0.364 | 1.09 | 1.44 |
| Cr4–Br17 | 2.554 | 1 | 0.337 | 1.10 | 1.46 |
| Cr1–Br6 | 2.556 | 1 | 0.335 | 1.10 | 1.46 |
| Cr2–Br1 | 2.557 | 1 | 0.334 | 1.10 | 1.46 |
| Cr1–Br10 | 2.560 | 1 | 0.333 | 1.10 | 1.46 |
| Cr3–Br22 | 2.563 | 1 | 0.329 | 1.10 | 1.46 |
| Cr2–Br15 | 2.568 | 1 | 0.326 | 1.10 | 1.46 |
| Cr3–Br26 | 2.568 | 1 | 0.326 | 1.08 | 1.49 |
| Cr4–Br31 | 2.568 | 1 | 0.326 | 1.10 | 1.46 |
| Ag4–Br30 | 2.587 | 1 | 0.385 | 1.24 | 1.35 |
| Ag1–Br11 | 2.592 | 1 | 0.381 | 1.24 | 1.35 |
| Ag3–Br27 | 2.592 | 1 | 0.381 | 1.24 | 1.35 |
| Ag2–Br14 | 2.593 | 1 | 0.380 | 1.24 | 1.35 |
| Ag2–Br25 | 2.643 | 1 | 0.341 | 1.27 | 1.37 |
| Ag3–Br12 | 2.647 | 1 | 0.337 | 1.27 | 1.38 |
| Ag1–Br28 | 2.650 | 1 | 0.335 | 1.27 | 1.38 |
| Ag4–Br9 | 2.655 | 1 | 0.332 | 1.27 | 1.38 |
| Ag4–Br18 | 2.765 | 1 | 0.271 | 1.33 | 1.44 |
| Ag2–Br2 | 2.768 | 1 | 0.269 | 1.33 | 1.44 |
| Ag3–Br24 | 2.775 | 1 | 0.266 | 1.33 | 1.44 |
| Ag1–Br8 | 2.780 | 1 | 0.263 | 1.33 | 1.45 |
| Ag1–Br32 | 2.894 | 1 | 0.210 | 1.39 | 1.50 |
| Ag3–Br16 | 2.906 | 1 | 0.205 | 1.39 | 1.51 |
| Ag2–Br29 | 2.915 | 1 | 0.201 | 1.40 | 1.52 |
| Ag4–Br13 | 2.931 | 1 | 0.196 | 1.41 | 1.52 |

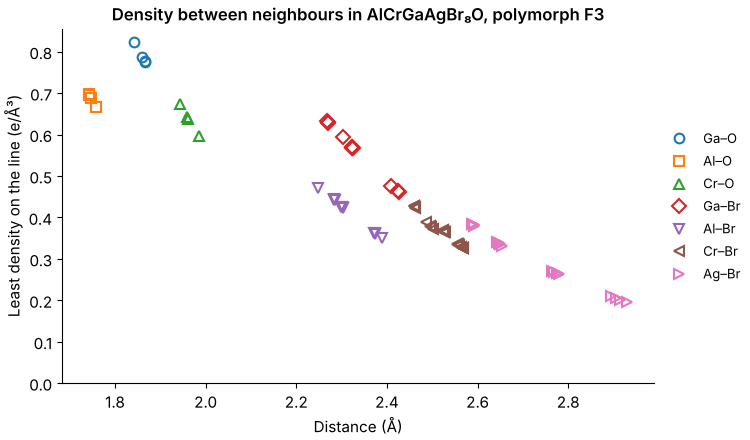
Ordering F3-4 (P1). The least electron density on the straight line between each pair of neighbours, against their distance.

This is the density in e/Å³ along the densest contact of each pair of elements, against the share of the way from the first atom to the second.

| Share | Ga–O, 1.84 Å | Al–O, 1.74 Å | Cr–O, 1.94 Å | Ga–Br, 2.27 Å | Al–Br, 2.25 Å | Cr–Br, 2.46 Å | Ag–Br, 2.59 Å |
| --- | --- | --- | --- | --- | --- | --- | --- |
| 0.15 | 53.2 | 27.5 | 16.6 | 32.5 | 13.2 | 12.6 | 17.8 |
| 0.20 | 25.5 | 11.9 | 11.5 | 11.4 | 4.16 | 6.6 | 10.3 |
| 0.25 | 10.7 | 4.84 | 6.76 | 3.96 | 1.39 | 2.86 | 4.75 |
| 0.30 | 4.49 | 2.05 | 3.52 | 1.62 | 0.635 | 1.25 | 2.08 |
| 0.35 | 2.08 | 1.03 | 1.81 | 0.891 | 0.477 | 0.641 | 0.981 |
| 0.40 | 1.18 | 0.727 | 1.03 | 0.67 | 0.493 | 0.452 | 0.546 |
| 0.45 | 0.869 | 0.715 | 0.725 | 0.633 | 0.57 | 0.433 | 0.4 |
| 0.50 | 0.835 | 0.855 | 0.679 | 0.687 | 0.684 | 0.495 | 0.395 |
| 0.55 | 0.969 | 1.12 | 0.795 | 0.806 | 0.841 | 0.615 | 0.475 |
| 0.60 | 1.27 | 1.53 | 1.06 | 0.983 | 1.04 | 0.802 | 0.639 |
| 0.65 | 1.76 | 2.12 | 1.53 | 1.23 | 1.31 | 1.07 | 0.893 |
| 0.70 | 2.51 | 2.97 | 2.25 | 1.66 | 1.75 | 1.44 | 1.26 |
| 0.75 | 3.59 | 4.14 | 3.33 | 2.9 | 3.04 | 2.24 | 1.93 |
| 0.80 | 5.02 | 5.6 | 4.84 | 8.26 | 8.64 | 5.55 | 4.37 |
| 0.85 | 6.86 | 7.59 | 6.73 | 31.8 | 32.9 | 22.5 | 17.9 |

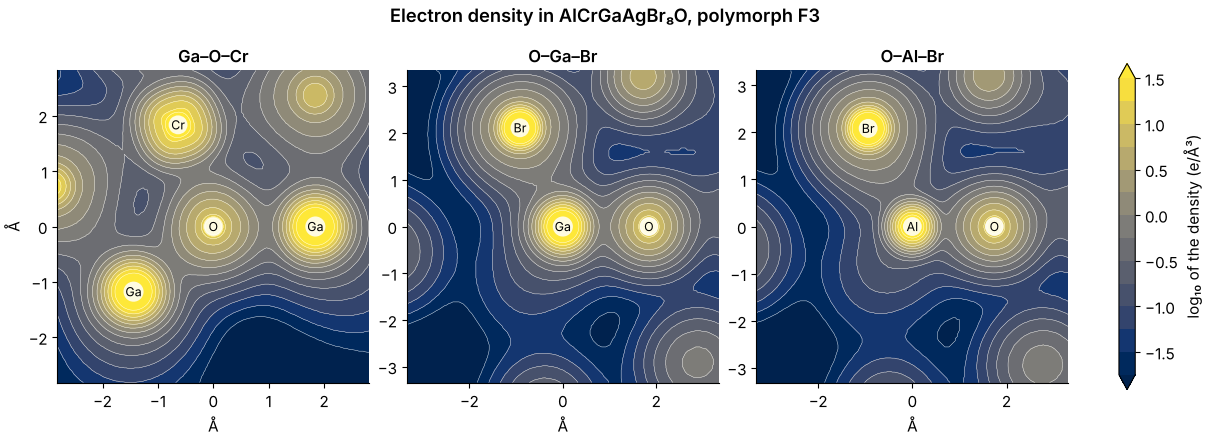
Ordering F3-4 (P1). The density of all electrons in planes through Ga–O–Cr, O–Ga–Br and O–Al–Br, with contours a quarter of a decade apart. Atoms within 0.35 Å of a plane are labelled.

The electron localisation function, ELF, is near 1 where electrons pair, 0.5 in a uniform gas, and near 0 between closed shells. It was found from the smooth valence orbitals, as the mean of the two spins', on a grid of 56×80×80 points, so it is only qualitative near a nucleus, and means nothing inside the cores. These are its values along the same lines.

| Share | Ga–O | Al–O | Cr–O | Ga–Br | Al–Br | Cr–Br | Ag–Br |
| --- | --- | --- | --- | --- | --- | --- | --- |
| 0.25 | 0.04 | 0.18 | 0.67 | 0.12 | 0.55 | 0.55 | 0.58 |
| 0.30 | 0.10 | 0.37 | 0.57 | 0.19 | 0.73 | 0.32 | 0.45 |
| 0.35 | 0.16 | 0.55 | 0.37 | 0.21 | 0.82 | 0.14 | 0.27 |
| 0.40 | 0.18 | 0.69 | 0.18 | 0.28 | 0.85 | 0.15 | 0.15 |
| 0.45 | 0.19 | 0.76 | 0.11 | 0.48 | 0.87 | 0.36 | 0.14 |
| 0.50 | 0.30 | 0.81 | 0.23 | 0.69 | 0.87 | 0.64 | 0.28 |
| 0.55 | 0.53 | 0.84 | 0.49 | 0.79 | 0.87 | 0.81 | 0.56 |
| 0.60 | 0.74 | 0.86 | 0.73 | 0.81 | 0.86 | 0.86 | 0.77 |
| 0.65 | 0.82 | 0.86 | 0.84 | 0.81 | 0.84 | 0.87 | 0.85 |
| 0.70 | 0.83 | 0.84 | 0.85 | 0.77 | 0.80 | 0.85 | 0.87 |
| 0.75 | 0.79 | 0.80 | 0.83 | 0.71 | 0.73 | 0.81 | 0.85 |

| Pair | Mean ELF where the density is least |
| --- | --- |
| Ga–O | 0.24 |
| Al–O | 0.74 |
| Cr–O | 0.17 |
| Ga–Br | 0.40 |
| Al–Br | 0.83 |
| Cr–Br | 0.22 |
| Ag–Br | 0.16 |

Only the outer shell of Al counts in this ELF, which raises it beside that element even where a bond is ionic. A high value there doesn't show covalent bonding.

Its maxima above 0.6 that lie over 0.45 Å from every nucleus mark bonding pairs, lone pairs, or the closed outer shell of an anion or a cation. One this close to a heavy atom can lie inside its core. In a void with almost no density the function is unreliable. Those over 0.5 Å beyond the nearest atom's covalent radius aren't listed. This is the highest beside each site.

| Nearest site | ELF | Fractional position | Distance (Å) | Next nearest | Its distance (Å) |
| --- | --- | --- | --- | --- | --- |
| Br1 | 0.92 | 0.857 0.550 0.338 | 0.89 | Ga1 | 2.81 |
| Br17 | 0.92 | 0.357 0.050 0.338 | 0.89 | Ga3 | 2.82 |
| Br22 | 0.92 | 0.643 0.950 0.662 | 0.88 | Ga2 | 2.81 |
| Br26 | 0.92 | 0.411 0.638 0.525 | 0.80 | Ga4 | 2.84 |
| Br10 | 0.92 | 0.911 0.138 0.525 | 0.80 | Al3 | 2.82 |
| Br6 | 0.92 | 0.143 0.438 0.662 | 0.79 | Al1 | 2.70 |
| Br15 | 0.92 | 0.089 0.862 0.475 | 0.81 | Al2 | 2.82 |
| Br31 | 0.92 | 0.589 0.362 0.475 | 0.80 | Al4 | 2.83 |
| Br25 | 0.92 | 0.446 0.375 0.850 | 0.81 | Ga4 | 2.64 |
| Br20 | 0.92 | 0.393 0.162 0.638 | 0.83 | Cr4 | 2.87 |
| Br7 | 0.92 | 0.107 0.338 0.362 | 0.82 | Cr1 | 2.86 |
| Br4 | 0.92 | 0.893 0.662 0.638 | 0.82 | Cr2 | 2.87 |
| Br24 | 0.92 | 0.554 0.112 0.088 | 0.78 | Ga3 | 2.68 |
| Br9 | 0.92 | 0.946 0.875 0.850 | 0.82 | Al3 | 2.69 |
| Br12 | 0.92 | 0.054 0.125 0.150 | 0.82 | Al2 | 2.69 |
| Br13 | 0.92 | 0.161 0.600 0.862 | 0.84 | Ga4 | 2.71 |
| Br8 | 0.92 | 0.054 0.612 0.088 | 0.78 | Ga1 | 2.67 |
| Br28 | 0.92 | 0.554 0.625 0.150 | 0.82 | Al4 | 2.69 |
| Br23 | 0.92 | 0.607 0.838 0.362 | 0.81 | Cr3 | 2.86 |
| Br18 | 0.92 | 0.446 0.888 0.925 | 0.84 | Ga2 | 2.77 |
| Br5 | 0.91 | 0.214 0.350 0.025 | 0.82 | Ga3 | 2.60 |
| Br21 | 0.91 | 0.714 0.850 0.025 | 0.80 | Ga1 | 2.61 |
| Br3 | 0.91 | 0.786 0.650 0.975 | 0.79 | Ga2 | 2.61 |
| Br14 | 0.91 | 0.893 0.438 0.538 | 0.82 | Cr1 | 2.74 |
| Br27 | 0.91 | 0.607 0.062 0.462 | 0.81 | Cr4 | 2.73 |
| Br11 | 0.91 | 0.107 0.562 0.462 | 0.81 | Cr2 | 2.73 |
| Br30 | 0.91 | 0.393 0.938 0.538 | 0.82 | Cr3 | 2.73 |
| Br2 | 0.91 | 0.946 0.388 0.912 | 0.81 | Al1 | 2.73 |
| Br16 | 0.91 | 0.839 0.400 0.138 | 0.86 | Al4 | 2.76 |
| Br32 | 0.91 | 0.339 0.900 0.138 | 0.86 | Al2 | 2.77 |
| Br29 | 0.91 | 0.679 0.100 0.862 | 0.84 | Al3 | 2.63 |
| Br19 | 0.91 | 0.286 0.150 0.975 | 0.82 | Al1 | 2.66 |
| Al1 | 0.87 | 0.196 0.200 0.862 | 1.05 | Br19 | 1.20 |
| O2 | 0.87 | 0.054 0.212 0.775 | 0.66 | Al1 | 1.11 |
| O4 | 0.86 | 0.589 0.662 0.738 | 0.58 | Ga4 | 1.96 |
| O3 | 0.86 | 0.500 0.350 0.250 | 0.61 | Al4 | 1.15 |
| O1 | 0.86 | 0.000 0.850 0.250 | 0.61 | Al2 | 1.15 |
| Cr1 | 0.78 | 0.089 0.300 0.575 | 0.47 | Br14 | 2.22 |
| Cr2 | 0.78 | 0.911 0.700 0.425 | 0.46 | Br11 | 2.23 |
| Cr3 | 0.78 | 0.571 0.788 0.612 | 0.51 | O4 | 1.78 |
| Cr4 | 0.78 | 0.411 0.200 0.425 | 0.46 | Br27 | 2.23 |
| Ag4 | 0.62 | 0.196 0.875 0.762 | 0.53 | Br9 | 2.17 |
| Ag1 | 0.62 | 0.232 0.650 0.212 | 0.53 | Br8 | 2.26 |
| Ag3 | 0.62 | 0.804 0.125 0.238 | 0.52 | Br12 | 2.17 |
| Ag2 | 0.62 | 0.696 0.375 0.762 | 0.51 | Br25 | 2.18 |

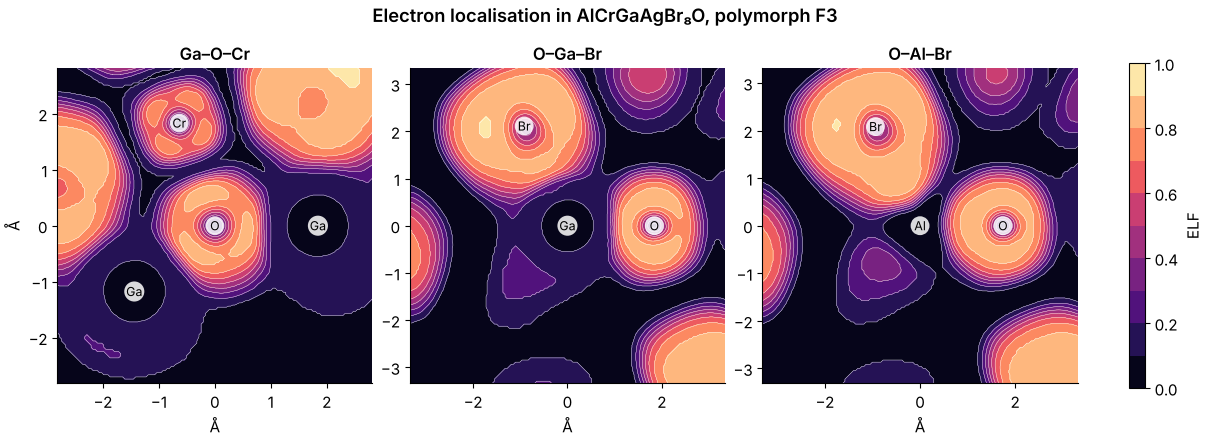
Ordering F3-4 (P1). The electron localisation function of the valence electrons in planes through Ga–O–Cr, O–Ga–Br and O–Al–Br. Atoms within 0.35 Å of a plane are labelled, and values inside their cores mean nothing. Any specks or ragged edges where the density is low are numerical noise.

VASP averages an electron's electrostatic energy in the smooth density over a small sphere round each nucleus. Between atoms of one element, a lower energy tends to bind the core electrons more tightly. It isn't a core level, which also feels exchange and correlation, and the true shape of the atom's own shells inside its sphere. So calculated core levels can split by more or less. These are VASP's values in eV, with the atoms in order of atomic number.

```
 average (electrostatic) potential at core
       1-123.5962       2-123.7078       3-123.6196       4-123.5963       5 -82.4737
       6 -82.5886       7 -82.6697       8 -82.6061       9-103.5069      10-103.4140
      11-103.3734      12-103.4473      13-120.5068      14-120.4705      15-120.5220
      16-120.6314      17 -69.6028      18 -69.1276      19 -68.8429      20 -69.2418
      21 -68.8526      22 -69.5976      23 -69.3182      24 -69.2926      25 -69.3701
      26 -69.6928      27 -68.7771      28 -69.3473      29 -69.2348      30 -68.8379
      31 -69.6212      32 -69.0467      33 -69.6176      34 -69.2911      35 -68.5942
      36 -69.3092      37 -68.8481      38 -69.5614      39 -69.2298      40 -69.3111
      41 -69.5210      42 -69.6553      43 -68.8063      44 -69.3586      45 -69.0614
      46 -68.7671      47 -69.6399      48 -69.0430      49 -97.0379      50 -97.0762
      51 -97.0442      52 -97.0429
```

| Site | Energy at the core (eV) | Below the element's mean (eV) | Madelung potential of the Bader charges (V) | Of the nominal charges (V) |
| --- | --- | --- | --- | --- |
| Al1 | -82.474 | -0.11 | -18.67 | -24.01 |
| Al2 | -82.589 | 0.00 | -18.64 | -23.74 |
| Al3 | -82.670 | +0.09 | -18.30 | -23.48 |
| Al4 | -82.606 | +0.02 | -18.61 | -23.70 |
| Cr1 | -103.507 | +0.07 | -11.30 | -20.43 |
| Cr2 | -103.414 | -0.02 | -11.93 | -20.88 |
| Cr3 | -103.373 | -0.06 | -12.37 | -21.21 |
| Cr4 | -103.447 | +0.01 | -11.82 | -20.80 |
| Ga1 | -120.507 | -0.03 | -12.78 | -23.47 |
| Ga2 | -120.471 | -0.06 | -12.99 | -23.65 |
| Ga3 | -120.522 | -0.01 | -12.75 | -23.49 |
| Ga4 | -120.631 | +0.10 | -12.67 | -23.07 |
| Ag1 | -97.038 | -0.01 | -4.40 | -8.33 |
| Ag2 | -97.076 | +0.03 | -4.15 | -8.27 |
| Ag3 | -97.044 | -0.01 | -4.39 | -8.36 |
| Ag4 | -97.043 | -0.01 | -4.45 | -8.30 |
| Br1 | -69.603 | +0.37 | +5.78 | +11.67 |
| Br2 | -69.128 | -0.10 | +6.57 | +8.22 |
| Br3 | -68.843 | -0.39 | +3.33 | +7.55 |
| Br4 | -69.242 | +0.01 | +6.15 | +12.22 |
| Br5 | -68.853 | -0.38 | +3.47 | +7.52 |
| Br6 | -69.598 | +0.37 | +8.09 | +11.98 |
| Br7 | -69.318 | +0.09 | +6.34 | +12.43 |
| Br8 | -69.293 | +0.06 | +3.64 | +8.18 |
| Br9 | -69.370 | +0.14 | +7.45 | +9.80 |
| Br10 | -69.693 | +0.46 | +8.00 | +11.65 |
| Br11 | -68.777 | -0.45 | +4.67 | +9.55 |
| Br12 | -69.347 | +0.12 | +7.27 | +9.67 |
| Br13 | -69.235 | 0.00 | +3.75 | +8.35 |
| Br14 | -68.838 | -0.39 | +4.93 | +9.65 |
| Br15 | -69.621 | +0.39 | +7.79 | +11.45 |
| Br16 | -69.047 | -0.19 | +6.70 | +8.44 |
| Br17 | -69.618 | +0.39 | +5.76 | +11.69 |
| Br18 | -69.291 | +0.06 | +3.42 | +8.19 |
| Br19 | -68.594 | -0.64 | +6.71 | +7.67 |
| Br20 | -69.309 | +0.08 | +6.56 | +12.48 |
| Br21 | -68.848 | -0.38 | +3.41 | +7.63 |
| Br22 | -69.561 | +0.33 | +5.69 | +11.54 |
| Br23 | -69.230 | 0.00 | +6.26 | +12.24 |
| Br24 | -69.311 | +0.08 | +3.58 | +8.15 |
| Br25 | -69.521 | +0.29 | +4.41 | +9.72 |
| Br26 | -69.655 | +0.42 | +5.33 | +11.37 |
| Br27 | -68.806 | -0.43 | +4.75 | +9.53 |
| Br28 | -69.359 | +0.13 | +7.18 | +9.77 |
| Br29 | -69.061 | -0.17 | +6.91 | +8.53 |
| Br30 | -68.767 | -0.46 | +4.49 | +9.43 |
| Br31 | -69.640 | +0.41 | +7.87 | +11.53 |
| Br32 | -69.043 | -0.19 | +6.65 | +8.44 |
| O1 | -123.596 | -0.03 | +23.51 | +36.14 |
| O2 | -123.708 | +0.08 | +27.67 | +37.10 |
| O3 | -123.620 | -0.01 | +23.53 | +36.16 |
| O4 | -123.596 | -0.03 | +19.25 | +35.28 |

The Madelung potentials are Ewald sums over point charges at the other nuclei. A higher one binds electrons more tightly, but it leaves out the atom's own charge and the shapes of its neighbours, so it need not follow small shifts. Their energy, E = ½ Σ qV, is -5.61 eV per atom with the Bader charges and -13.99 with the nominal ones.

### Ordering F3-6 (P1)

The cell has 52 atoms, and these vectors in Å, which fix the axes x, y and z and all fractional coordinates: a₁ = (9.3121, 0.0030, -0.0150); a₂ = (1.5430, 13.0371, 0.0055); a₃ = (1.5415, 4.1396, 12.5623). The density is that of r²SCAN+rVV10 in VASP at 600 eV, on a 2×2×2 mesh of k-points, and is tabulated on a grid of 160×240×240 points. A Hubbard U − J of 2.3 eV on the d shell of Cr is added, as calculated in VASP for this composition, chosen within the range tried to match HSE06's moment, and the structure is kept as it was relaxed, without a U and with the relaxation's own spins. The spins are parallel, as in the relaxation, which need not be the lowest order.

```
       N       E                     dE             d eps       ncg     rms          rms(c)
DAV:   1     0.594398403974E+04    0.59440E+04   -0.20835E+05  9680   0.172E+03
DAV:   2     0.372829399084E+03   -0.55712E+04   -0.52909E+04 10444   0.621E+02
DAV:   3    -0.636753560983E+03   -0.10096E+04   -0.96573E+03 16528   0.368E+02
DAV:   4    -0.817006400595E+03   -0.18025E+03   -0.17403E+03 17664   0.226E+02
DAV:   5    -0.848149989679E+03   -0.31144E+02   -0.30095E+02 17664   0.103E+02
DAV:   6    -0.855796474004E+03   -0.76465E+01   -0.73866E+01 17664   0.455E+01    0.497E+01
DAV:   7    -0.703891180766E+03    0.15191E+03   -0.17713E+02 16096   0.817E+01    0.227E+01
DAV:   8    -0.706411242141E+03   -0.25201E+01   -0.35103E+01 17384   0.321E+01    0.182E+01
DAV:   9    -0.707310393796E+03   -0.89915E+00   -0.10092E+01 17560   0.176E+01    0.119E+01
DAV:  10    -0.707677925310E+03   -0.36753E+00   -0.39986E+00 17088   0.106E+01    0.611E+00
DAV:  11    -0.707983808408E+03   -0.30588E+00   -0.15802E+00 16936   0.727E+00    0.188E+00
DAV:  12    -0.708011743105E+03   -0.27935E-01   -0.31227E-01 17144   0.447E+00    0.170E+00
DAV:  13    -0.708016358125E+03   -0.46150E-02   -0.58741E-02 17624   0.112E+00    0.190E+00
DAV:  14    -0.708019416833E+03   -0.30587E-02   -0.22894E-02 16184   0.115E+00    0.202E+00
DAV:  15    -0.708029713200E+03   -0.10296E-01   -0.61022E-02 15592   0.205E+00    0.236E+00
DAV:  16    -0.708036440005E+03   -0.67268E-02   -0.30187E-02 17568   0.824E-01    0.294E+00
DAV:  17    -0.708046575903E+03   -0.10136E-01   -0.10763E-02 16536   0.715E-01    0.364E+00
DAV:  18    -0.708071074132E+03   -0.24498E-01   -0.31363E-02 16392   0.103E+00    0.473E+00
DAV:  19    -0.708067182890E+03    0.38912E-02   -0.89397E-03 16984   0.569E-01    0.450E+00
DAV:  20    -0.708074962394E+03   -0.77795E-02   -0.15334E-03 15784   0.337E-01    0.481E+00
DAV:  21    -0.708057159059E+03    0.17803E-01   -0.38678E-03 13944   0.621E-01    0.417E+00
DAV:  22    -0.708067283564E+03   -0.10125E-01   -0.11510E-03 13416   0.383E-01    0.453E+00
DAV:  23    -0.708061369345E+03    0.59142E-02   -0.56929E-04 14296   0.198E-01    0.441E+00
DAV:  24    -0.708014140115E+03    0.47229E-01   -0.81222E-02 15000   0.204E+00    0.266E+00
DAV:  25    -0.708013176840E+03    0.96327E-03   -0.10963E-01 16880   0.136E+00    0.157E+00
DAV:  26    -0.708014012325E+03   -0.83548E-03   -0.89193E-03 17072   0.506E-01    0.170E+00
DAV:  27    -0.708014120027E+03   -0.10770E-03   -0.12158E-03 16128   0.178E-01    0.191E+00
DAV:  28    -0.708014544887E+03   -0.42486E-03   -0.12902E-03 14392   0.271E-01    0.176E+00
DAV:  29    -0.708014971103E+03   -0.42622E-03   -0.22366E-03 15960   0.234E-01    0.149E+00
DAV:  30    -0.708018308535E+03   -0.33374E-02   -0.83709E-03 14832   0.816E-01    0.633E-01
DAV:  31    -0.708019867712E+03   -0.15592E-02   -0.80383E-03 17232   0.342E-01    0.689E-01
DAV:  32    -0.708019864171E+03    0.35410E-05   -0.80151E-04 16128   0.145E-01    0.714E-01
DAV:  33    -0.708019837591E+03    0.26581E-04   -0.33522E-04 12744   0.111E-01    0.691E-01
DAV:  34    -0.708018205296E+03    0.16323E-02   -0.39017E-04 11912   0.183E-01    0.682E-01
DAV:  35    -0.708015300922E+03    0.29044E-02   -0.22864E-03 16552   0.284E-01    0.560E-01
DAV:  36    -0.708014434275E+03    0.86665E-03   -0.18017E-03 16376   0.186E-01    0.465E-01
DAV:  37    -0.708014041523E+03    0.39275E-03   -0.37623E-04 14872   0.169E-01    0.365E-01
DAV:  38    -0.708013164665E+03    0.87686E-03   -0.14930E-03 15768   0.258E-01    0.236E-01
DAV:  39    -0.708012910819E+03    0.25385E-03   -0.11435E-03 16616   0.164E-01    0.181E-01
DAV:  40    -0.708012866626E+03    0.44193E-04   -0.10364E-04 10992   0.897E-02    0.165E-01
DAV:  41    -0.708012757416E+03    0.10921E-03   -0.49063E-05  8360   0.815E-02    0.136E-01
DAV:  42    -0.708012596771E+03    0.16065E-03   -0.14977E-04 11784   0.723E-02    0.100E-01
DAV:  43    -0.708012577971E+03    0.18800E-04   -0.55603E-05  8456   0.486E-02    0.877E-02
DAV:  44    -0.708012533057E+03    0.44914E-04   -0.82968E-05  8928   0.577E-02    0.634E-02
DAV:  45    -0.708012537562E+03   -0.45059E-05   -0.14221E-04 10864   0.584E-02
   1 F= -.70801254E+03 E0= -.70801254E+03  d E =-.494139E-60  mag=    12.0000
```

This is critic2's table, with the atoms in order of atomic number. Volumes are in bohr³, each of 0.14818 Å³. The last column has the valence electrons in each basin, and the columns cp, ncp and mult, which label the sites, aren't used. Nor are Pop and Lap, the sums of the whole density and its Laplacian, which the cusps spoil.

```
* Integrated atomic properties
# Integrable properties 1 to 4
# Id   cp   ncp   Name  Z   mult     Volume            Pop             Lap          electrons
  1    1    1      O    8   --   1.06739768E+02  9.61422141E+00 -2.63583561E-01  7.57255139E+00
  2    2    2      O    8   --   9.51830758E+01  9.27570183E+00 -1.36963824E-01  7.27706109E+00
  3    3    3      O    8   --   1.06713259E+02  9.60837432E+00 -2.36281175E-01  7.57255474E+00
  4    4    4      O    8   --   9.52011714E+01  9.27330470E+00 -1.00292672E-01  7.27705873E+00
  5    5    5      Al   13  --   3.40751682E+01  1.09471828E+01  1.59231252E-02  6.40710278E-01
  6    6    6      Al   13  --   3.34331180E+01  1.06469592E+01  3.56702612E-01  6.35418448E-01
  7    7    7      Al   13  --   3.40750398E+01  1.10039943E+01  2.96604062E-02  6.40719375E-01
  8    8    8      Al   13  --   3.34319046E+01  1.06264530E+01  2.61092284E-01  6.35410813E-01
  9    9    9      Cr   24  --   6.45109069E+01  2.21631593E+01  4.01767593E-02  1.23823825E+01
  10   10   10     Cr   24  --   6.45159656E+01  2.33341423E+01  1.64886804E-01  1.23936508E+01
  11   11   11     Cr   24  --   6.45069564E+01  2.20018465E+01  4.90782670E-02  1.23823880E+01
  12   12   12     Cr   24  --   6.45132802E+01  2.34402954E+01  1.64605781E-01  1.23936499E+01
  13   13   13     Ga   31  --   8.25890406E+01  2.83771721E+01 -8.12142099E-02  1.14702747E+01
  14   14   14     Ga   31  --   8.01319113E+01  2.92090439E+01  5.91884854E-01  1.14620426E+01
  15   15   15     Ga   31  --   8.25638004E+01  2.84075202E+01 -2.94996115E-02  1.14703238E+01
  16   16   16     Ga   31  --   8.01491043E+01  2.89833947E+01  2.94005882E-01  1.14620142E+01
  17   17   17     Br   35  --   2.52667686E+02  3.45425978E+01 -5.24460557E-02  7.67298103E+00
  18   18   18     Br   35  --   2.73656810E+02  3.61312904E+01 -6.83371751E-02  7.46175277E+00
  19   19   19     Br   35  --   2.93869578E+02  3.53165559E+01 -6.27129555E-01  7.47605241E+00
  20   20   20     Br   35  --   2.39933961E+02  3.43056430E+01  4.96572743E-01  7.53458079E+00
  21   21   21     Br   35  --   3.11591427E+02  3.65106497E+01 -7.89774662E-02  7.76437125E+00
  22   22   22     Br   35  --   2.45741617E+02  3.45994456E+01  4.36126873E-01  7.50760317E+00
  23   23   23     Br   35  --   2.40408600E+02  3.42668961E+01 -2.83533332E-01  7.54244294E+00
  24   24   24     Br   35  --   2.86002986E+02  3.49877686E+01  1.32042673E-01  7.70310928E+00
  25   25   25     Br   35  --   2.68947538E+02  3.43657670E+01 -3.06660293E-01  7.45415641E+00
  26   26   26     Br   35  --   2.46505766E+02  3.44864623E+01 -4.54456799E-01  7.49283878E+00
  27   27   27     Br   35  --   2.32703466E+02  3.44721905E+01 -1.75687984E-01  7.50174311E+00
  28   28   28     Br   35  --   2.81117024E+02  3.46522286E+01  6.30921689E-02  7.69171027E+00
  29   29   29     Br   35  --   2.90405874E+02  3.41851655E+01  9.60239194E-01  7.46314157E+00
  30   30   30     Br   35  --   2.33907517E+02  3.50908426E+01 -7.91030355E-01  7.50206445E+00
  31   31   31     Br   35  --   2.53322188E+02  3.55516669E+01  1.28621288E-01  7.67088547E+00
  32   32   32     Br   35  --   3.02784827E+02  3.85350285E+01  1.91200257E+00  7.72196143E+00
  33   33   33     Br   35  --   2.52696563E+02  3.46771942E+01 -5.31605571E-03  7.67293640E+00
  34   34   34     Br   35  --   2.73469250E+02  3.64297813E+01 -8.63588704E-02  7.46169408E+00
  35   35   35     Br   35  --   2.93853852E+02  3.65963556E+01 -1.43983963E+00  7.47579721E+00
  36   36   36     Br   35  --   2.39790127E+02  3.42127054E+01  1.19480893E+00  7.53463543E+00
  37   37   37     Br   35  --   3.11579855E+02  3.58699241E+01 -2.76534181E-02  7.76434084E+00
  38   38   38     Br   35  --   2.45629051E+02  3.58438166E+01  9.33646124E-01  7.50747392E+00
  39   39   39     Br   35  --   2.40406811E+02  3.41919712E+01 -1.00333022E+00  7.54238264E+00
  40   40   40     Br   35  --   2.86090887E+02  3.49321424E+01  1.64997269E-01  7.70318443E+00
  41   41   41     Br   35  --   2.68983165E+02  3.43092959E+01 -1.57576547E-01  7.45408610E+00
  42   42   42     Br   35  --   2.46554087E+02  3.46559229E+01 -1.20823441E-01  7.49297893E+00
  43   43   43     Br   35  --   2.32612428E+02  3.47906587E+01 -1.72513987E-01  7.50181237E+00
  44   44   44     Br   35  --   2.81120051E+02  3.45314822E+01  4.37307557E-03  7.69174438E+00
  45   45   45     Br   35  --   2.90388153E+02  3.40968069E+01  1.36501842E+00  7.46312180E+00
  46   46   46     Br   35  --   2.33931553E+02  3.48839730E+01 -7.99040335E-01  7.50209675E+00
  47   47   47     Br   35  --   2.53367284E+02  3.54445329E+01  4.05761363E-01  7.67091689E+00
  48   48   48     Br   35  --   3.02666560E+02  3.81717819E+01  2.32663622E+00  7.72211947E+00
  49   49   49     Ag   47  --   1.65328372E+02  4.50524720E+01 -2.02429837E+00  1.85025341E+01
  50   50   50     Ag   47  --   1.65851968E+02  4.61006845E+01 -6.96168773E-01  1.85019312E+01
  51   51   51     Ag   47  --   1.65352387E+02  4.49656944E+01 -1.81496317E+00  1.85025894E+01
  52   52   52     Ag   47  --   1.65862781E+02  4.55258965E+01 -4.57978801E-01  1.85020186E+01
------------------------------------------------------------------------------------------------
  Sum                            1.02914355E+04  1.59419606E+03  2.63175037E-11  4.44000002E+02
```

critic2 took 29.1 s, reading the grids included, with 16 threads (AMD EPYC).

The basins hold 444.000 of the cell's 444 valence electrons, and fill 1525.03 of its 1525.03 Å³. An atom's charge is the valence count that the calculation gives it, less the electrons N in its basin. Its radius is that of a sphere of the basin's volume.

The moments are sums of VASP's spin density in soft-edged spheres round the atoms, as large as can be without overlapping (radii Cr 0.88 Å). They miss the spin between the spheres, so they can lie below VASP's projected moments.

| Site | Atoms | Fractional position | Valence | N | Charge (e) | Volume (Å³) | Radius (Å) | Moment in a sphere (μB) |
| --- | --- | --- | --- | --- | --- | --- | --- | --- |
| Al1 | 2 | 0.887 0.751 0.179 | 3 | 0.641 | +2.359 | 5.05 | 1.06 | 0.00, 0.00 |
| Al2 | 2 | 0.075 0.913 0.252 | 3 | 0.635 | +2.365 | 4.95 | 1.06 | 0.00, 0.00 |
| Cr1 | 2 | 0.092 0.264 0.590 | 14 | 12.382 | +1.618 | 9.56 | 1.32 | +2.49, +2.49 |
| Cr2 | 2 | 0.906 0.738 0.409 | 14 | 12.394 | +1.606 | 9.56 | 1.32 | +2.50, +2.50 |
| Ga1 | 2 | 0.115 0.251 0.826 | 13 | 11.470 | +1.530 | 12.24 | 1.43 | 0.00, 0.00 |
| Ga2 | 2 | 0.918 0.084 0.747 | 13 | 11.462 | +1.538 | 11.88 | 1.42 | 0.00, 0.00 |
| Ag1 | 2 | 0.258 0.650 0.243 | 19 | 18.503 | +0.497 | 24.50 | 1.80 | 0.00, 0.00 |
| Ag2 | 2 | 0.743 0.350 0.756 | 19 | 18.502 | +0.498 | 24.58 | 1.80 | 0.00, 0.00 |
| Br1 | 2 | 0.798 0.613 0.332 | 7 | 7.673 | -0.673 | 37.44 | 2.08 | -0.02, -0.02 |
| Br2 | 2 | 0.925 0.331 0.912 | 7 | 7.462 | -0.462 | 40.54 | 2.13 | 0.00, 0.00 |
| Br3 | 2 | 0.792 0.639 0.917 | 7 | 7.476 | -0.476 | 43.55 | 2.18 | 0.00, 0.00 |
| Br4 | 2 | 0.834 0.652 0.601 | 7 | 7.535 | -0.535 | 35.54 | 2.04 | -0.03, -0.03 |
| Br5 | 2 | 0.211 0.357 0.084 | 7 | 7.764 | -0.764 | 46.17 | 2.23 | 0.00, 0.00 |
| Br6 | 2 | 0.202 0.390 0.667 | 7 | 7.508 | -0.508 | 36.41 | 2.06 | -0.02, -0.02 |
| Br7 | 2 | 0.166 0.351 0.397 | 7 | 7.542 | -0.542 | 35.62 | 2.04 | -0.02, -0.02 |
| Br8 | 2 | 0.070 0.672 0.090 | 7 | 7.703 | -0.703 | 42.39 | 2.16 | 0.00, 0.00 |
| Br9 | 2 | 0.002 0.914 0.853 | 7 | 7.454 | -0.454 | 39.86 | 2.12 | 0.00, 0.00 |
| Br10 | 2 | 0.976 0.110 0.560 | 7 | 7.493 | -0.493 | 36.53 | 2.06 | -0.02, -0.02 |
| Br11 | 2 | 0.136 0.623 0.434 | 7 | 7.502 | -0.502 | 34.48 | 2.02 | -0.02, -0.02 |
| Br12 | 2 | 0.998 0.083 0.148 | 7 | 7.692 | -0.692 | 41.66 | 2.15 | 0.00, 0.00 |
| Br13 | 2 | 0.178 0.627 0.796 | 7 | 7.463 | -0.463 | 43.03 | 2.17 | 0.00, 0.00 |
| Br14 | 2 | 0.862 0.379 0.564 | 7 | 7.502 | -0.502 | 34.66 | 2.02 | -0.02, -0.02 |
| Br15 | 2 | 0.025 0.893 0.436 | 7 | 7.671 | -0.671 | 37.54 | 2.08 | -0.02, -0.02 |
| Br16 | 2 | 0.814 0.374 0.204 | 7 | 7.722 | -0.722 | 44.86 | 2.20 | 0.00, 0.00 |
| O1 | 2 | 0.963 0.813 0.257 | 6 | 7.573 | -1.573 | 15.82 | 1.56 | 0.00, 0.00 |
| O2 | 2 | 0.036 0.190 0.739 | 6 | 7.277 | -1.277 | 14.11 | 1.50 | +0.01, +0.01 |

For an error bar the charges were found again in r²SCAN+U with lighter settings: 500 eV, a 1×1×1 mesh, a grid of 128×192×192 points and no rVV10.

```
* Integrated atomic properties
# Integrable properties 1 to 4
# Id   cp   ncp   Name  Z   mult     Volume            Pop             Lap          electrons
  1    1    1      O    8   --   1.06730182E+02  9.57435548E+00 -1.81374240E-01  7.56969025E+00
  2    2    2      O    8   --   9.51612253E+01  9.24474563E+00  5.60415387E-02  7.27519633E+00
  3    3    3      O    8   --   1.06704510E+02  9.57050494E+00 -4.02196339E-02  7.56970693E+00
  4    4    4      O    8   --   9.51794774E+01  9.24389386E+00  8.49771593E-02  7.27522456E+00
  5    5    5      Al   13  --   3.43221832E+01  1.03657256E+01 -6.29693054E-02  6.45616040E-01
  6    6    6      Al   13  --   3.37125572E+01  1.03678014E+01 -3.51999237E-02  6.40149529E-01
  7    7    7      Al   13  --   3.43220967E+01  1.03901822E+01 -7.20323337E-02  6.45628792E-01
  8    8    8      Al   13  --   3.37119295E+01  1.03732641E+01  4.93235037E-02  6.40166814E-01
  9    9    9      Cr   24  --   6.44161576E+01  2.20365769E+01 -3.40208131E-01  1.23801051E+01
  10   10   10     Cr   24  --   6.44142876E+01  2.19354383E+01 -1.53720914E-01  1.23909682E+01
  11   11   11     Cr   24  --   6.44127111E+01  2.18290933E+01 -2.73279574E-01  1.23801020E+01
  12   12   12     Cr   24  --   6.44119463E+01  2.19539948E+01 -1.52082962E-01  1.23909284E+01
  13   13   13     Ga   31  --   8.26276327E+01  2.81702207E+01  5.80049634E-01  1.14745554E+01
  14   14   14     Ga   31  --   8.02551592E+01  2.79704184E+01 -5.18814288E-02  1.14665169E+01
  15   15   15     Ga   31  --   8.26010010E+01  2.80497487E+01  4.75922146E-01  1.14745421E+01
  16   16   16     Ga   31  --   8.02736524E+01  2.79932172E+01 -3.19294672E-02  1.14664597E+01
  17   17   17     Br   35  --   2.52575554E+02  3.44716610E+01 -7.71095220E-01  7.67273221E+00
  18   18   18     Br   35  --   2.73736538E+02  3.38855015E+01 -1.21749591E+00  7.46213221E+00
  19   19   19     Br   35  --   2.93817089E+02  3.40301171E+01  5.23294554E-01  7.47478640E+00
  20   20   20     Br   35  --   2.39945588E+02  3.41919105E+01 -3.23992097E-02  7.53560261E+00
  21   21   21     Br   35  --   3.11428959E+02  3.62931078E+01  1.03861725E+00  7.76194549E+00
  22   22   22     Br   35  --   2.45733632E+02  4.38588387E+01 -1.63239559E+00  7.50846638E+00
  23   23   23     Br   35  --   2.40423640E+02  3.40720704E+01  3.31720264E+00  7.54372920E+00
  24   24   24     Br   35  --   2.85974103E+02  4.22286143E+01  2.84720130E+00  7.70298986E+00
  25   25   25     Br   35  --   2.69003095E+02  3.41340289E+01 -3.97138934E-01  7.45412760E+00
  26   26   26     Br   35  --   2.46556852E+02  3.44453415E+01  1.08179206E-01  7.49334386E+00
  27   27   27     Br   35  --   2.32657689E+02  3.39752109E+01  6.35179849E-01  7.50210879E+00
  28   28   28     Br   35  --   2.81062197E+02  3.50851058E+01  6.42927615E-02  7.69094184E+00
  29   29   29     Br   35  --   2.90530882E+02  3.51567144E+01 -7.77086154E+00  7.46155402E+00
  30   30   30     Br   35  --   2.33918736E+02  3.40166730E+01  2.15434900E+00  7.50277311E+00
  31   31   31     Br   35  --   2.53282311E+02  3.45193567E+01  1.26078189E-01  7.67052172E+00
  32   32   32     Br   35  --   3.02793428E+02  4.26535058E+01  9.20213867E-02  7.71937304E+00
  33   33   33     Br   35  --   2.52606184E+02  3.44235143E+01 -5.34039564E-01  7.67269376E+00
  34   34   34     Br   35  --   2.73549052E+02  3.39017266E+01 -7.56049016E-01  7.46207972E+00
  35   35   35     Br   35  --   2.93797164E+02  3.39183328E+01  7.89834369E-01  7.47452597E+00
  36   36   36     Br   35  --   2.39804257E+02  3.43891216E+01 -5.30911638E-02  7.53569031E+00
  37   37   37     Br   35  --   3.11416107E+02  3.63894540E+01  1.63426164E+00  7.76191346E+00
  38   38   38     Br   35  --   2.45620031E+02  3.94023609E+01 -1.19167310E+00  7.50834894E+00
  39   39   39     Br   35  --   2.40420954E+02  3.41292761E+01  1.78943825E+00  7.54364290E+00
  40   40   40     Br   35  --   2.86062040E+02  4.26990946E+01  2.95051565E+00  7.70305809E+00
  41   41   41     Br   35  --   2.69038468E+02  3.40608046E+01 -4.05691704E-01  7.45406706E+00
  42   42   42     Br   35  --   2.46602640E+02  3.44976324E+01 -2.62852964E-02  7.49345868E+00
  43   43   43     Br   35  --   2.32568426E+02  3.39572025E+01  3.77083675E-01  7.50217382E+00
  44   44   44     Br   35  --   2.81065125E+02  3.48355750E+01  3.93976057E-03  7.69097359E+00
  45   45   45     Br   35  --   2.90512279E+02  3.43996020E+01 -6.93709701E+00  7.46149502E+00
  46   46   46     Br   35  --   2.33941763E+02  3.40866451E+01  1.14469725E+00  7.50279659E+00
  47   47   47     Br   35  --   2.53328129E+02  3.43895021E+01 -2.13564461E-01  7.67057031E+00
  48   48   48     Br   35  --   3.02665601E+02  3.94309371E+01 -2.75886691E-01  7.71947775E+00
  49   49   49     Ag   47  --   1.65140073E+02  4.58790333E+01 -2.24515083E+00  1.85001500E+01
  50   50   50     Ag   47  --   1.65726191E+02  5.44260618E+01  3.80366037E+00  1.84999067E+01
  51   51   51     Ag   47  --   1.65144011E+02  4.59701993E+01 -3.29043770E+00  1.85002463E+01
  52   52   52     Ag   47  --   1.65730023E+02  5.66722082E+01  4.49908977E+00  1.85000566E+01
------------------------------------------------------------------------------------------------
  Sum                            1.02914355E+04  1.62794522E+03  1.33013600E-11  4.44000011E+02
```

critic2 took 15.9 s, reading the grids included, with 16 threads (AMD EPYC).

Then they were found with those settings in the hybrid HSE06, with no U.

```
       N       E                     dE             d eps       ncg     rms          rms(c)
DAV:   1    -0.243915052776E+03   -0.24392E+03   -0.51397E+00  1840   0.253E+01    0.988E+00
DAV:   2    -0.244126408765E+03   -0.21136E+00   -0.19252E+00  1648   0.472E+00    0.955E+00
DAV:   3    -0.244134004286E+03   -0.75955E-02   -0.17787E-01  1984   0.221E+00    0.896E+00
DAV:   4    -0.244126431423E+03    0.75729E-02   -0.31091E-02  1952   0.111E+00    0.728E+00
DAV:   5    -0.244124990962E+03    0.14405E-02   -0.12447E-02  1488   0.660E-01    0.560E+00
DAV:   6    -0.244125326122E+03   -0.33516E-03   -0.46324E-03   976   0.406E-01    0.420E+00
DAV:   7    -0.244125748091E+03   -0.42197E-03   -0.29210E-03   928   0.329E-01    0.316E+00
DAV:   8    -0.244126135325E+03   -0.38723E-03   -0.16691E-03   768   0.319E-01    0.237E+00
DAV:   9    -0.244126373983E+03   -0.23866E-03   -0.72552E-04   640   0.257E-01    0.177E+00
DAV:  10    -0.244126540995E+03   -0.16701E-03   -0.62496E-04   608   0.264E-01    0.133E+00
DAV:  11    -0.244126667165E+03   -0.12617E-03   -0.56744E-04   608   0.241E-01    0.997E-01
DAV:  12    -0.244126765218E+03   -0.98053E-04   -0.50402E-04   608   0.238E-01    0.747E-01
DAV:  13    -0.244126842014E+03   -0.76796E-04   -0.44005E-04   608   0.219E-01    0.561E-01
DAV:  14    -0.244126902751E+03   -0.60737E-04   -0.37929E-04   608   0.207E-01
   1 F= -.24412690E+03 E0= -.24412690E+03  d E =-.705945E-12  mag=    12.0000
```

```
* Integrated atomic properties
# Integrable properties 1 to 4
# Id   cp   ncp   Name  Z   mult     Volume            Pop             Lap          electrons
  1    1    1      O    8   --   1.06297676E+02  9.57162077E+00 -2.50753040E-01  7.56548051E+00
  2    2    2      O    8   --   9.52562326E+01  9.25315377E+00  8.55524238E-02  7.28234878E+00
  3    3    3      O    8   --   1.06271258E+02  9.56781594E+00 -1.28655492E-01  7.56547808E+00
  4    4    4      O    8   --   9.52749081E+01  9.25229618E+00  1.20286991E-01  7.28236074E+00
  5    5    5      Al   13  --   3.49474302E+01  1.03851781E+01 -6.31233335E-02  6.64634292E-01
  6    6    6      Al   13  --   3.42900404E+01  1.03865446E+01 -4.63964183E-03  6.58635759E-01
  7    7    7      Al   13  --   3.49472137E+01  1.04096337E+01 -7.02656151E-02  6.64642484E-01
  8    8    8      Al   13  --   3.42892707E+01  1.03920038E+01  7.88119861E-02  6.58640780E-01
  9    9    9      Cr   24  --   6.54682187E+01  2.20694138E+01 -2.69136804E-01  1.24121375E+01
  10   10   10     Cr   24  --   6.55051039E+01  2.19692425E+01 -1.58747388E-01  1.24240440E+01
  11   11   11     Cr   24  --   6.54642237E+01  2.18617736E+01 -1.96922183E-01  1.24121364E+01
  12   12   12     Cr   24  --   6.55025913E+01  2.19878092E+01 -1.56302223E-01  1.24240419E+01
  13   13   13     Ga   31  --   8.13163624E+01  2.81420091E+01  5.87006674E-01  1.14470769E+01
  14   14   14     Ga   31  --   7.90025317E+01  2.79407402E+01  5.50696754E-03  1.14376746E+01
  15   15   15     Ga   31  --   8.12921986E+01  2.80215669E+01  4.78625637E-01  1.14471381E+01
  16   16   16     Ga   31  --   7.90183336E+01  2.79635014E+01  3.25942729E-02  1.14376313E+01
  17   17   17     Br   35  --   2.52374302E+02  3.44595611E+01 -8.45305804E-01  7.66194139E+00
  18   18   18     Br   35  --   2.74264504E+02  3.38943076E+01 -1.02905074E+00  7.46976827E+00
  19   19   19     Br   35  --   2.94306061E+02  3.40397462E+01  2.78713631E-01  7.48360986E+00
  20   20   20     Br   35  --   2.39744974E+02  3.41783941E+01  1.72353080E-03  7.52312915E+00
  21   21   21     Br   35  --   3.11284645E+02  3.62868259E+01  1.06578031E+00  7.75717115E+00
  22   22   22     Br   35  --   2.45952711E+02  4.38594208E+01 -1.59385526E+00  7.50897692E+00
  23   23   23     Br   35  --   2.40229350E+02  3.40584521E+01  3.06057976E+00  7.53151740E+00
  24   24   24     Br   35  --   2.85923999E+02  4.22235007E+01  2.86528650E+00  7.69807941E+00
  25   25   25     Br   35  --   2.69673958E+02  3.41423251E+01 -3.19117557E-01  7.46077785E+00
  26   26   26     Br   35  --   2.46907131E+02  3.44463098E+01  1.84370937E-02  7.49441952E+00
  27   27   27     Br   35  --   2.32451385E+02  3.39659021E+01  6.58052383E-01  7.49407201E+00
  28   28   28     Br   35  --   2.81230875E+02  3.50795023E+01  8.06175349E-02  7.68521441E+00
  29   29   29     Br   35  --   2.91159728E+02  3.51667133E+01 -7.72285193E+00  7.47034338E+00
  30   30   30     Br   35  --   2.33662388E+02  3.40076855E+01  2.40899212E+00  7.49481774E+00
  31   31   31     Br   35  --   2.53274949E+02  3.45085085E+01  1.09929648E-01  7.66075554E+00
  32   32   32     Br   35  --   3.02899029E+02  4.26484439E+01 -2.82026077E-01  7.71511156E+00
  33   33   33     Br   35  --   2.52402950E+02  3.44113940E+01 -5.88183732E-01  7.66189363E+00
  34   34   34     Br   35  --   2.74073891E+02  3.39105315E+01 -6.61247434E-01  7.46970366E+00
  35   35   35     Br   35  --   2.94287554E+02  3.39279485E+01  3.80967136E-01  7.48335630E+00
  36   36   36     Br   35  --   2.39599056E+02  3.43755961E+01 -2.52113873E-02  7.52316309E+00
  37   37   37     Br   35  --   3.11273259E+02  3.63831610E+01  1.63743607E+00  7.75714569E+00
  38   38   38     Br   35  --   2.45839169E+02  3.94030037E+01 -1.19559882E+00  7.50884539E+00
  39   39   39     Br   35  --   2.40225054E+02  3.41156512E+01  1.63608999E+00  7.53144961E+00
  40   40   40     Br   35  --   2.86011968E+02  4.26940249E+01  2.98484719E+00  7.69815963E+00
  41   41   41     Br   35  --   2.69711521E+02  3.40690958E+01 -4.00349344E-01  7.46071527E+00
  42   42   42     Br   35  --   2.46956263E+02  3.44986622E+01 -1.11841796E-01  7.49456213E+00
  43   43   43     Br   35  --   2.32359400E+02  3.39479933E+01  4.02189322E-01  7.49414147E+00
  44   44   44     Br   35  --   2.81234238E+02  3.48298896E+01  1.88682919E-02  7.68523304E+00
  45   45   45     Br   35  --   2.91140741E+02  3.44096038E+01 -6.91651227E+00  7.47031565E+00
  46   46   46     Br   35  --   2.33685915E+02  3.40777087E+01  1.32344321E+00  7.49485391E+00
  47   47   47     Br   35  --   2.53320275E+02  3.43786790E+01 -2.39186285E-01  7.66077838E+00
  48   48   48     Br   35  --   3.02776351E+02  3.94258184E+01 -5.62824007E-01  7.71527003E+00
  49   49   49     Ag   47  --   1.64009317E+02  4.58782685E+01 -2.14637916E+00  1.84992313E+01
  50   50   50     Ag   47  --   1.64503807E+02  5.44263264E+01  3.98589410E+00  1.84989954E+01
  51   51   51     Ag   47  --   1.64030199E+02  4.59691124E+01 -3.11649346E+00  1.84993045E+01
  52   52   52     Ag   47  --   1.64511008E+02  5.66724952E+01  4.74834800E+00  1.84990852E+01
------------------------------------------------------------------------------------------------
  Sum                            1.02914355E+04  1.62794487E+03  2.30491182E-11  4.44000011E+02
```

The error bar is the root of the sum of the squares of the two changes in each element's mean. It covers the settings and the choice between these two functionals, and not the choice of how to divide space.

| Element | First run (e) | Lighter settings (e) | HSE06 (e) | ± |
| --- | --- | --- | --- | --- |
| Al | +2.362 | +2.357 | +2.338 | 0.019 |
| Cr | +1.612 | +1.614 | +1.582 | 0.033 |
| Ga | +1.534 | +1.529 | +1.558 | 0.028 |
| Ag | +0.498 | +0.500 | +0.501 | 0.002 |
| Br | -0.573 | -0.572 | -0.569 | 0.003 |
| O | -1.425 | -1.422 | -1.424 | 0.003 |

Hirshfeld's rule divides space otherwise. It shares the density at each point among the atoms in proportion to their free, neutral densities, and usually gives smaller charges. Here it was applied to the smooth valence density of the first run.

```
* Integrated atomic properties
# Integrable properties 1 to 4
# Id   cp   ncp   Name  Z   mult     Volume            Pop             Lap          electrons
  1    1    1      O    8   --   5.63892865E+01  8.41092132E+00 -2.77749711E+00  6.35085398E+00
  2    2    2      O    8   --   5.77395715E+01  8.37998860E+00 -2.14008944E+00  6.37571645E+00
  3    3    3      O    8   --   5.63798292E+01  8.40507420E+00 -2.77696543E+00  6.35085883E+00
  4    4    4      O    8   --   5.77485901E+01  8.37760137E+00 -2.14070778E+00  6.37572880E+00
  5    5    5      Al   13  --   1.75886740E+02  1.30189790E+01  3.35849098E+00  2.71342944E+00
  6    6    6      Al   13  --   1.73015781E+02  1.27197149E+01  3.37658488E+00  2.70951657E+00
  7    7    7      Al   13  --   1.75896686E+02  1.30758154E+01  3.36142730E+00  2.71346244E+00
  8    8    8      Al   13  --   1.73015791E+02  1.26992244E+01  3.37725105E+00  2.70952117E+00
  9    9    9      Cr   24  --   1.32440041E+02  2.33713040E+01  1.93251906E+00  1.35514884E+01
  10   10   10     Cr   24  --   1.31022850E+02  2.45180714E+01  1.76645900E+00  1.35330008E+01
  11   11   11     Cr   24  --   1.32436183E+02  2.32100229E+01  1.93611809E+00  1.35515212E+01
  12   12   12     Cr   24  --   1.31007701E+02  2.46242578E+01  1.76561258E+00  1.35330302E+01
  13   13   13     Ga   31  --   1.77204470E+02  2.95796259E+01  1.86465067E+00  1.26577435E+01
  14   14   14     Ga   31  --   1.74487877E+02  3.04182406E+01  1.85509733E+00  1.26566974E+01
  15   15   15     Ga   31  --   1.77168656E+02  2.96100713E+01  1.86306258E+00  1.26578854E+01
  16   16   16     Ga   31  --   1.74522019E+02  3.01925330E+01  1.85755426E+00  1.26566115E+01
  17   17   17     Br   35  --   2.12726141E+02  3.39274289E+01 -8.65688768E-01  7.06844524E+00
  18   18   18     Br   35  --   2.39485602E+02  3.57639551E+01 -4.13827801E-01  7.10325406E+00
  19   19   19     Br   35  --   2.57310213E+02  3.49776482E+01 -4.10725158E-01  7.14430198E+00
  20   20   20     Br   35  --   2.13568362E+02  3.38924216E+01 -5.75212791E-01  7.13672086E+00
  21   21   21     Br   35  --   2.58023651E+02  3.59008824E+01 -8.27983912E-01  7.15864933E+00
  22   22   22     Br   35  --   2.14495375E+02  3.41670676E+01 -5.86754997E-01  7.08720635E+00
  23   23   23     Br   35  --   2.12857317E+02  3.38451569E+01 -6.03910553E-01  7.13588313E+00
  24   24   24     Br   35  --   2.38303427E+02  3.43850412E+01 -7.74946229E-01  7.10690147E+00
  25   25   25     Br   35  --   2.29523940E+02  3.39908647E+01 -4.03619061E-01  7.08911769E+00
  26   26   26     Br   35  --   2.18518124E+02  3.40592903E+01 -5.48828577E-01  7.07758842E+00
  27   27   27     Br   35  --   2.07256842E+02  3.41328357E+01 -3.87509722E-01  7.17502310E+00
  28   28   28     Br   35  --   2.28387945E+02  3.40419897E+01 -7.69962914E-01  7.08896586E+00
  29   29   29     Br   35  --   2.52722574E+02  3.38252091E+01 -4.09577048E-01  7.11146237E+00
  30   30   30     Br   35  --   2.08426383E+02  3.47571625E+01 -3.71237035E-01  7.18106113E+00
  31   31   31     Br   35  --   2.16866555E+02  3.49339165E+01 -8.42672867E-01  7.06355339E+00
  32   32   32     Br   35  --   2.51180926E+02  3.79229944E+01 -8.11523974E-01  7.11570090E+00
  33   33   33     Br   35  --   2.12753191E+02  3.40620466E+01 -8.65979569E-01  7.06842290E+00
  34   34   34     Br   35  --   2.39325444E+02  3.60624274E+01 -4.14534970E-01  7.10317939E+00
  35   35   35     Br   35  --   2.57312801E+02  3.62574552E+01 -4.15281450E-01  7.14405628E+00
  36   36   36     Br   35  --   2.13452928E+02  3.37994954E+01 -5.74384929E-01  7.13678371E+00
  37   37   37     Br   35  --   2.58022704E+02  3.52601755E+01 -8.25145775E-01  7.15863637E+00
  38   38   38     Br   35  --   2.14398884E+02  3.54113905E+01 -5.91598039E-01  7.08703075E+00
  39   39   39     Br   35  --   2.12872882E+02  3.37703408E+01 -6.03763539E-01  7.13592813E+00
  40   40   40     Br   35  --   2.38396553E+02  3.43293967E+01 -7.74759689E-01  7.10695442E+00
  41   41   41     Br   35  --   2.29551822E+02  3.39343881E+01 -4.04182512E-01  7.08903905E+00
  42   42   42     Br   35  --   2.18568019E+02  3.42287977E+01 -5.50306669E-01  7.07777210E+00
  43   43   43     Br   35  --   2.07166049E+02  3.44512804E+01 -3.88416369E-01  7.17506999E+00
  44   44   44     Br   35  --   2.28399985E+02  3.39211867E+01 -7.69554030E-01  7.08894113E+00
  45   45   45     Br   35  --   2.52694296E+02  3.37368200E+01 -4.08809232E-01  7.11141454E+00
  46   46   46     Br   35  --   2.08441989E+02  3.45502791E+01 -3.70841241E-01  7.18108133E+00
  47   47   47     Br   35  --   2.16916221E+02  3.48268152E+01 -8.41892938E-01  7.06361505E+00
  48   48   48     Br   35  --   2.51084458E+02  3.75597267E+01 -8.09996411E-01  7.11583063E+00
  49   49   49     Ag   47  --   2.03298414E+02  4.53608172E+01  1.59107730E-01  1.87986219E+01
  50   50   50     Ag   47  --   2.04735182E+02  4.64193650E+01  2.07973604E-01  1.88090211E+01
  51   51   51     Ag   47  --   2.03315798E+02  4.52740132E+01  1.59263639E-01  1.87986471E+01
  52   52   52     Ag   47  --   2.04712451E+02  4.58445293E+01  2.07515780E-01  1.88090544E+01
------------------------------------------------------------------------------------------------
  Sum                            1.02914355E+04  1.59419606E+03  1.17441121E-09  4.44000002E+02
```

critic2 took 31.7 s, reading the grids included, with 16 threads (AMD EPYC).

| Element | Valence | Mean N | Hirshfeld charge (e) | Bader charge (e) |
| --- | --- | --- | --- | --- |
| Al | 3 | 2.711 | +0.289 | +2.362 |
| Cr | 14 | 13.542 | +0.458 | +1.612 |
| Ga | 13 | 12.657 | +0.343 | +1.534 |
| Ag | 19 | 18.804 | +0.196 | +0.498 |
| Br | 7 | 7.115 | -0.115 | -0.573 |
| O | 6 | 6.363 | -0.363 | -1.425 |

The nominal charges are oxidation states that were assumed with the composition, and not calculated, so they need not be this structure's. Against them the mean Bader charges are Al +2.36 for +3 (79%), Cr +1.61 for +3 (54%), Ga +1.53 for +3 (51%), Ag +0.50 for +1 (50%), Br -0.57 for -1 (57%) and O -1.42 for -2 (71%).

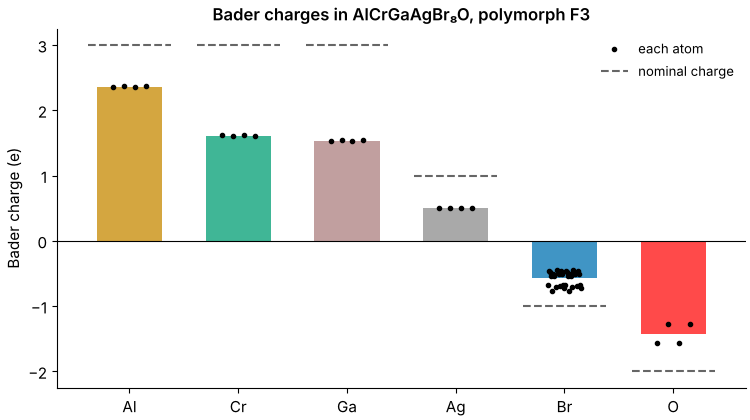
Ordering F3-6 (P1). The Bader charge of each atom (dots) and each element's mean (bars), with the assumed nominal charges (dashed).

Neighbours are pairs with no third atom in the sphere that they span, and within 1.2 times either atom's nearest distance, with each distance scaled by the two covalent radii. A contact with under a fifth of the density of the densest one between the same elements is left out, as is one whose line dips twice. Along each pair's straight line the density of all electrons was interpolated, and its least value found. That lies close to the bond critical point of an unbent bond. It is low where closed shells touch, and higher where electrons are shared. Its place divides the distance into two radii.

| Pair | Distance (Å) | In the cell | Least density (e/Å³) | First radius (Å) | Second radius (Å) |
| --- | --- | --- | --- | --- | --- |
| Ga2–O2 | 1.844 | 2 | 0.821 | 0.89 | 0.96 |
| Ga1–O2 | 1.861 | 2 | 0.786 | 0.89 | 0.97 |
| Al2–O1 | 1.747 | 2 | 0.689 | 0.75 | 1.00 |
| Al1–O1 | 1.759 | 2 | 0.666 | 0.76 | 1.00 |
| Cr1–O2 | 1.941 | 2 | 0.676 | 0.95 | 0.99 |
| Cr2–O1 | 1.986 | 2 | 0.594 | 0.95 | 1.03 |
| Ga1–Br3 | 2.269 | 2 | 0.630 | 1.00 | 1.27 |
| Ga2–Br13 | 2.304 | 2 | 0.593 | 1.01 | 1.29 |
| Ga2–Br9 | 2.322 | 2 | 0.570 | 1.02 | 1.30 |
| Ga1–Br2 | 2.324 | 2 | 0.568 | 1.02 | 1.30 |
| Ga2–Br10 | 2.410 | 2 | 0.477 | 1.04 | 1.37 |
| Ga1–Br6 | 2.431 | 1 | 0.458 | 1.05 | 1.39 |
| Ga1–Br6 | 2.432 | 1 | 0.457 | 1.05 | 1.39 |
| Al1–Br5 | 2.249 | 2 | 0.472 | 0.81 | 1.44 |
| Al2–Br16 | 2.282 | 2 | 0.444 | 0.82 | 1.46 |
| Al2–Br12 | 2.299 | 2 | 0.426 | 0.83 | 1.47 |
| Al1–Br8 | 2.304 | 2 | 0.422 | 0.83 | 1.47 |
| Al2–Br15 | 2.371 | 2 | 0.363 | 0.85 | 1.52 |
| Al1–Br1 | 2.389 | 2 | 0.350 | 0.86 | 1.53 |
| Cr2–Br11 | 2.460 | 2 | 0.428 | 1.06 | 1.40 |
| Cr1–Br14 | 2.461 | 2 | 0.425 | 1.06 | 1.40 |
| Cr2–Br4 | 2.484 | 2 | 0.390 | 1.07 | 1.42 |
| Cr1–Br7 | 2.502 | 2 | 0.371 | 1.08 | 1.43 |
| Cr2–Br7 | 2.522 | 1 | 0.370 | 1.08 | 1.44 |
| Cr2–Br7 | 2.523 | 1 | 0.370 | 1.08 | 1.44 |
| Cr1–Br4 | 2.528 | 1 | 0.363 | 1.09 | 1.44 |
| Cr1–Br4 | 2.529 | 1 | 0.363 | 1.09 | 1.44 |
| Cr2–Br1 | 2.553 | 2 | 0.338 | 1.10 | 1.46 |
| Cr2–Br15 | 2.561 | 2 | 0.332 | 1.10 | 1.46 |
| Cr1–Br6 | 2.562 | 2 | 0.330 | 1.10 | 1.46 |
| Cr1–Br10 | 2.566 | 2 | 0.327 | 1.08 | 1.49 |
| Ag2–Br14 | 2.588 | 2 | 0.385 | 1.24 | 1.35 |
| Ag1–Br11 | 2.596 | 2 | 0.378 | 1.25 | 1.35 |
| Ag1–Br12 | 2.647 | 2 | 0.337 | 1.27 | 1.38 |
| Ag2–Br9 | 2.652 | 1 | 0.335 | 1.27 | 1.38 |
| Ag2–Br9 | 2.653 | 1 | 0.334 | 1.27 | 1.38 |
| Ag1–Br8 | 2.770 | 1 | 0.268 | 1.33 | 1.44 |
| Ag2–Br2 | 2.770 | 2 | 0.269 | 1.33 | 1.44 |
| Ag1–Br8 | 2.771 | 1 | 0.267 | 1.33 | 1.44 |
| Ag1–Br16 | 2.913 | 1 | 0.202 | 1.40 | 1.51 |
| Ag1–Br16 | 2.914 | 1 | 0.202 | 1.40 | 1.52 |
| Ag2–Br13 | 2.920 | 2 | 0.200 | 1.40 | 1.52 |

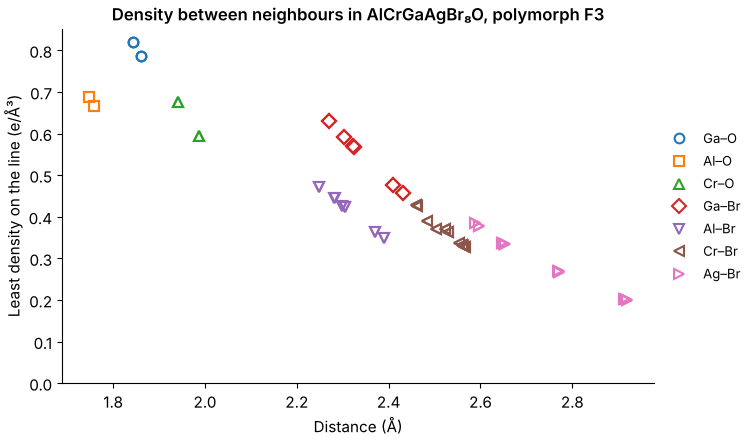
Ordering F3-6 (P1). The least electron density on the straight line between each pair of neighbours, against their distance.

This is the density in e/Å³ along the densest contact of each pair of elements, against the share of the way from the first atom to the second.

| Share | Ga–O, 1.84 Å | Al–O, 1.75 Å | Cr–O, 1.94 Å | Ga–Br, 2.27 Å | Al–Br, 2.25 Å | Cr–Br, 2.46 Å | Ag–Br, 2.59 Å |
| --- | --- | --- | --- | --- | --- | --- | --- |
| 0.15 | 53.1 | 27.4 | 16.6 | 32.5 | 13.2 | 12.6 | 17.8 |
| 0.20 | 25.4 | 11.7 | 11.5 | 11.4 | 4.15 | 6.6 | 10.3 |
| 0.25 | 10.6 | 4.78 | 6.77 | 3.95 | 1.39 | 2.87 | 4.75 |
| 0.30 | 4.46 | 2.02 | 3.53 | 1.61 | 0.635 | 1.25 | 2.08 |
| 0.35 | 2.07 | 1.02 | 1.81 | 0.888 | 0.476 | 0.641 | 0.979 |
| 0.40 | 1.17 | 0.717 | 1.03 | 0.668 | 0.493 | 0.452 | 0.545 |
| 0.45 | 0.863 | 0.707 | 0.728 | 0.631 | 0.57 | 0.433 | 0.4 |
| 0.50 | 0.831 | 0.847 | 0.681 | 0.685 | 0.684 | 0.495 | 0.394 |
| 0.55 | 0.965 | 1.11 | 0.797 | 0.805 | 0.84 | 0.615 | 0.475 |
| 0.60 | 1.26 | 1.52 | 1.07 | 0.982 | 1.04 | 0.802 | 0.638 |
| 0.65 | 1.76 | 2.11 | 1.53 | 1.23 | 1.31 | 1.07 | 0.892 |
| 0.70 | 2.5 | 2.97 | 2.25 | 1.66 | 1.75 | 1.44 | 1.26 |
| 0.75 | 3.59 | 4.14 | 3.33 | 2.89 | 3.04 | 2.24 | 1.93 |
| 0.80 | 5.02 | 5.62 | 4.84 | 8.24 | 8.63 | 5.54 | 4.37 |
| 0.85 | 6.85 | 7.63 | 6.74 | 31.8 | 32.9 | 22.5 | 17.9 |

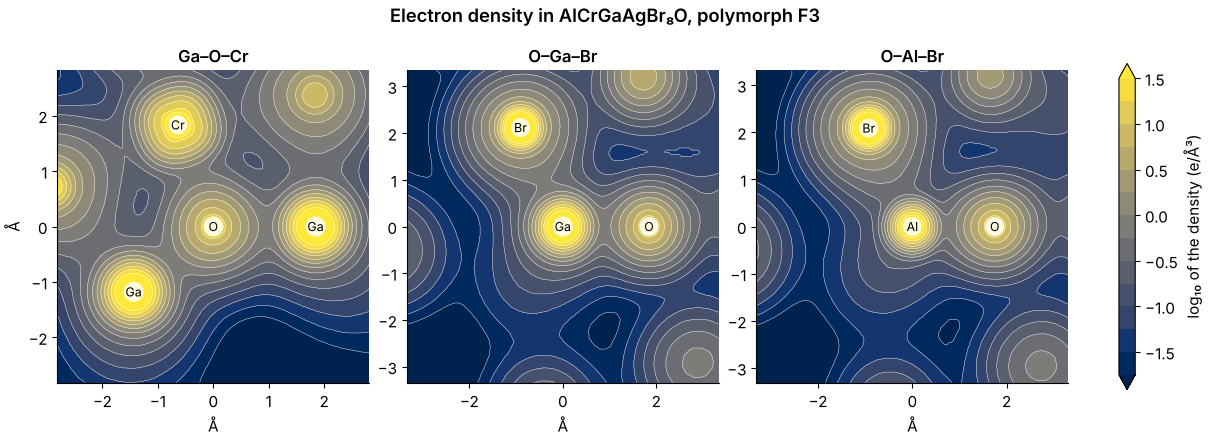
Ordering F3-6 (P1). The density of all electrons in planes through Ga–O–Cr, O–Ga–Br and O–Al–Br, with contours a quarter of a decade apart. Atoms within 0.35 Å of a plane are labelled.

The electron localisation function, ELF, is near 1 where electrons pair, 0.5 in a uniform gas, and near 0 between closed shells. It was found from the smooth valence orbitals, as the mean of the two spins', on a grid of 56×80×80 points, so it is only qualitative near a nucleus, and means nothing inside the cores. These are its values along the same lines.

| Share | Ga–O | Al–O | Cr–O | Ga–Br | Al–Br | Cr–Br | Ag–Br |
| --- | --- | --- | --- | --- | --- | --- | --- |
| 0.25 | 0.04 | 0.19 | 0.67 | 0.12 | 0.55 | 0.55 | 0.58 |
| 0.30 | 0.10 | 0.37 | 0.57 | 0.19 | 0.73 | 0.32 | 0.45 |
| 0.35 | 0.16 | 0.56 | 0.38 | 0.21 | 0.82 | 0.14 | 0.27 |
| 0.40 | 0.18 | 0.70 | 0.18 | 0.28 | 0.85 | 0.15 | 0.15 |
| 0.45 | 0.19 | 0.77 | 0.11 | 0.48 | 0.87 | 0.36 | 0.14 |
| 0.50 | 0.30 | 0.82 | 0.22 | 0.69 | 0.87 | 0.64 | 0.28 |
| 0.55 | 0.52 | 0.85 | 0.49 | 0.79 | 0.87 | 0.81 | 0.56 |
| 0.60 | 0.73 | 0.86 | 0.73 | 0.81 | 0.86 | 0.86 | 0.77 |
| 0.65 | 0.82 | 0.86 | 0.84 | 0.81 | 0.84 | 0.87 | 0.85 |
| 0.70 | 0.83 | 0.85 | 0.85 | 0.77 | 0.80 | 0.85 | 0.87 |
| 0.75 | 0.79 | 0.80 | 0.83 | 0.71 | 0.73 | 0.81 | 0.85 |

| Pair | Mean ELF where the density is least |
| --- | --- |
| Ga–O | 0.24 |
| Al–O | 0.75 |
| Cr–O | 0.17 |
| Ga–Br | 0.40 |
| Al–Br | 0.82 |
| Cr–Br | 0.22 |
| Ag–Br | 0.16 |

Only the outer shell of Al counts in this ELF, which raises it beside that element even where a bond is ionic. A high value there doesn't show covalent bonding.

Its maxima above 0.6 that lie over 0.45 Å from every nucleus mark bonding pairs, lone pairs, or the closed outer shell of an anion or a cation. One this close to a heavy atom can lie inside its core. In a void with almost no density the function is unreliable. Those over 0.5 Å beyond the nearest atom's covalent radius aren't listed. This is the highest beside each site.

| Nearest site | ELF | Fractional position | Distance (Å) | Next nearest | Its distance (Å) |
| --- | --- | --- | --- | --- | --- |
| Br6 | 0.92 | 0.643 0.950 0.662 | 0.89 | Ga1 | 2.82 |
| Br10 | 0.92 | 0.911 0.138 0.525 | 0.79 | Ga2 | 2.82 |
| Br1 | 0.92 | 0.857 0.562 0.338 | 0.80 | Al1 | 2.70 |
| Br15 | 0.92 | 0.089 0.862 0.475 | 0.82 | Al2 | 2.84 |
| Br9 | 0.92 | 0.929 0.875 0.862 | 0.88 | Ga2 | 2.67 |
| Br2 | 0.92 | 0.446 0.888 0.912 | 0.80 | Ga1 | 2.69 |
| Br4 | 0.92 | 0.393 0.162 0.638 | 0.82 | Cr2 | 2.87 |
| Br7 | 0.92 | 0.107 0.338 0.362 | 0.82 | Cr1 | 2.86 |
| Br12 | 0.92 | 0.554 0.625 0.150 | 0.82 | Al2 | 2.67 |
| Br13 | 0.92 | 0.161 0.600 0.862 | 0.85 | Ga2 | 2.71 |
| Br3 | 0.91 | 0.786 0.650 0.975 | 0.82 | Ga1 | 2.61 |
| Br11 | 0.91 | 0.107 0.562 0.462 | 0.83 | Cr2 | 2.75 |
| Br14 | 0.91 | 0.393 0.938 0.538 | 0.81 | Cr1 | 2.72 |
| Br8 | 0.91 | 0.054 0.612 0.088 | 0.82 | Al1 | 2.74 |
| Br16 | 0.91 | 0.839 0.400 0.138 | 0.85 | Al2 | 2.76 |
| Br5 | 0.91 | 0.214 0.350 0.025 | 0.82 | Al1 | 2.65 |
| Al1 | 0.87 | 0.304 0.300 0.138 | 1.04 | Br5 | 1.21 |
| O1 | 0.87 | 0.446 0.288 0.225 | 0.66 | Al1 | 1.11 |
| O2 | 0.86 | 0.589 0.662 0.738 | 0.58 | Ga1 | 1.95 |
| Cr2 | 0.78 | 0.411 0.200 0.425 | 0.48 | Br11 | 2.22 |
| Cr1 | 0.78 | 0.571 0.788 0.612 | 0.50 | O2 | 1.78 |
| Ag2 | 0.62 | 0.196 0.875 0.762 | 0.53 | Br9 | 2.17 |
| Ag1 | 0.62 | 0.304 0.625 0.238 | 0.52 | Br12 | 2.17 |

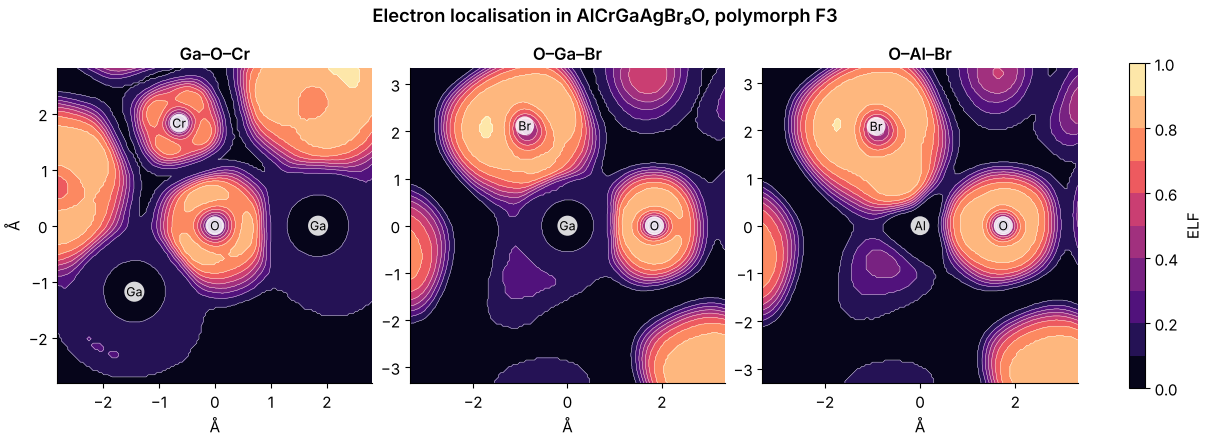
Ordering F3-6 (P1). The electron localisation function of the valence electrons in planes through Ga–O–Cr, O–Ga–Br and O–Al–Br. Atoms within 0.35 Å of a plane are labelled, and values inside their cores mean nothing. Any specks or ragged edges where the density is low are numerical noise.

VASP averages an electron's electrostatic energy in the smooth density over a small sphere round each nucleus. Between atoms of one element, a lower energy tends to bind the core electrons more tightly. It isn't a core level, which also feels exchange and correlation, and the true shape of the atom's own shells inside its sphere. So calculated core levels can split by more or less. These are VASP's values in eV, with the atoms in order of atomic number.

```
 average (electrostatic) potential at core
       1-123.7215       2-123.6209       3-123.7217       4-123.6199       5 -82.4635
       6 -82.6532       7 -82.4635       8 -82.6535       9-103.3898      10-103.4810
      11-103.3891      12-103.4812      13-120.4726      14-120.6288      15-120.4714
      16-120.6282      17 -69.5777      18 -69.2935      19 -68.8481      20 -69.2813
      21 -68.5810      22 -69.5700      23 -69.2670      24 -69.1252      25 -69.5161
      26 -69.6682      27 -68.8161      28 -69.3715      29 -69.2416      30 -68.7766
      31 -69.6717      32 -69.0528      33 -69.5779      34 -69.2938      35 -68.8505
      36 -69.2815      37 -68.5803      38 -69.5715      39 -69.2658      40 -69.1244
      41 -69.5171      42 -69.6661      43 -68.8164      44 -69.3717      45 -69.2427
      46 -68.7767      47 -69.6712      48 -69.0512      49 -97.0482      50 -97.0509
      51 -97.0481      52 -97.0511
```

| Site | Energy at the core (eV) | Below the element's mean (eV) | Madelung potential of the Bader charges (V) | Of the nominal charges (V) |
| --- | --- | --- | --- | --- |
| Al1 | -82.463 | -0.09 | -18.64 | -24.08 |
| Al2 | -82.653 | +0.09 | -18.30 | -23.53 |
| Cr1 | -103.389 | -0.05 | -12.34 | -21.14 |
| Cr2 | -103.481 | +0.05 | -11.32 | -20.48 |
| Ga1 | -120.472 | -0.08 | -13.03 | -23.64 |
| Ga2 | -120.629 | +0.08 | -12.72 | -23.04 |
| Ag1 | -97.048 | 0.00 | -4.13 | -8.28 |
| Ag2 | -97.051 | 0.00 | -4.54 | -8.33 |
| Br1 | -69.578 | +0.35 | +8.24 | +11.82 |
| Br2 | -69.294 | +0.06 | +3.37 | +8.13 |
| Br3 | -68.849 | -0.38 | +3.38 | +7.42 |
| Br4 | -69.281 | +0.05 | +6.14 | +12.33 |
| Br5 | -68.581 | -0.65 | +6.66 | +7.66 |
| Br6 | -69.571 | +0.34 | +5.55 | +11.72 |
| Br7 | -69.266 | +0.04 | +6.58 | +12.40 |
| Br8 | -69.125 | -0.10 | +6.60 | +8.19 |
| Br9 | -69.517 | +0.29 | +4.40 | +9.67 |
| Br10 | -69.667 | +0.44 | +5.35 | +11.40 |
| Br11 | -68.816 | -0.41 | +4.95 | +9.67 |
| Br12 | -69.372 | +0.14 | +7.39 | +9.73 |
| Br13 | -69.242 | +0.01 | +3.62 | +8.42 |
| Br14 | -68.777 | -0.45 | +4.43 | +9.48 |
| Br15 | -69.671 | +0.44 | +7.98 | +11.66 |
| Br16 | -69.052 | -0.18 | +6.90 | +8.43 |
| O1 | -123.722 | +0.05 | +27.68 | +37.05 |
| O2 | -123.620 | -0.05 | +19.22 | +35.29 |

The Madelung potentials are Ewald sums over point charges at the other nuclei. A higher one binds electrons more tightly, but it leaves out the atom's own charge and the shapes of its neighbours, so it need not follow small shifts. Their energy, E = ½ Σ qV, is -5.61 eV per atom with the Bader charges and -13.98 with the nominal ones.

### Means over the orderings

The weights are scaled to add to one: 0.514 and 0.486. The spread is the weighted standard deviation.

| Element | Bader charge (e) | Spread between orderings (e) | Volume (Å³) |
| --- | --- | --- | --- |
| Al | +2.362 | 0.000 | 4.99 |
| Cr | +1.612 | 0.000 | 9.56 |
| Ga | +1.533 | 0.001 | 12.08 |
| Ag | +0.498 | 0.000 | 24.53 |
| Br | -0.572 | 0.000 | 39.39 |
| O | -1.427 | 0.002 | 14.99 |

| Pair | Distance (Å) | Least density (e/Å³) | Orderings that have it |
| --- | --- | --- | --- |
| Ga–O | 1.855 | 0.797 | F3-4 (P1) and F3-6 (P1) |
| Al–O | 1.750 | 0.682 | F3-4 (P1) and F3-6 (P1) |
| Cr–O | 1.963 | 0.636 | F3-4 (P1) and F3-6 (P1) |
| Ga–Br | 2.342 | 0.551 | F3-4 (P1) and F3-6 (P1) |
| Al–Br | 2.317 | 0.412 | F3-4 (P1) and F3-6 (P1) |
| Cr–Br | 2.520 | 0.367 | F3-4 (P1) and F3-6 (P1) |
| Ag–Br | 2.731 | 0.297 | F3-4 (P1) and F3-6 (P1) |

## Thermal expansion and heat capacity of polymorph F3

The phonons here are calculated in the learned interatomic potential that was used for the structure search.

A harmonic crystal doesn't expand. A real one does because its frequencies change with strain, so that straining it can lower the phonons' free energy at the cost of some elastic energy. Two routes are taken. The first expands to first order about the static structure, which gives every direction. The second finds the least of the free energy over several volumes, which also gives the bulk modulus against temperature, but it keeps the static shape of the cell at each volume. Neither includes the change of frequency that the phonons' own amplitudes bring.

Polymorph F3 is an ensemble of orderings. The values are for ordering F3-4 (P1, 52 atoms), ordering F3-6 (P1, 52 atoms), ordering F3-21 (P1, 52 atoms) and ordering F3-1 (P-1, 26 atoms), which stand for 44%, 42%, 9% and 6% of its weight at 300 K, each for itself and for any uncalculated orderings that are assigned to it. Its values are their averages with those weights, scaled to add up to one, at every temperature, and a spread is their weighted standard deviation. Each is a periodic ordering, so disorder within a crystal isn't included.

### Ordering F3-4

The ordering (P1, 52 atoms) was taken from DFT and relaxed again in the learned potential, since phonons need a structure at rest in the forces that are used. Its volume went from 29.333 to 29.165 Å³ per atom, a change of −0.6%, and the furthest that an atom moved within the cell was 0.076 Å. The conventional cell is then a = 9.295, b = 13.117 and c = 13.280 Å, with α = 71.2°, β = 83.3° and γ = 83.2°.

The force constants come from moving each of the 52 atoms of the primitive cell by ±0.02 Å along three axes, in a supercell of 1560 atoms whose shortest repeat is 36.2 Å. On a mesh of 8×6×6 wave vectors, which avoids Γ, the frequencies reach 26.42 THz and average 5.29 THz. The lowest is 0.06 THz, so none is imaginary.

The mesh's modes are spread as follows, per atom of the crystal. Each mode is divided among the elements by their shares of its kinetic energy.

| Frequency (THz) | All | O | Al | Cr | Ga | Br | Ag |
| --- | --- | --- | --- | --- | --- | --- | --- |
| 0.00 to 0.88 | 0.2593 | 0.0022 | 0.0049 | 0.0066 | 0.0130 | 0.1757 | 0.0570 |
| 0.88 to 1.76 | 0.5314 | 0.0032 | 0.0049 | 0.0085 | 0.0155 | 0.4106 | 0.0887 |
| 1.76 to 2.64 | 0.3193 | 0.0027 | 0.0058 | 0.0074 | 0.0250 | 0.2491 | 0.0293 |
| 2.64 to 3.52 | 0.3996 | 0.0043 | 0.0142 | 0.0086 | 0.0223 | 0.3356 | 0.0147 |
| 3.52 to 4.40 | 0.2404 | 0.0017 | 0.0026 | 0.0060 | 0.0116 | 0.2103 | 0.0082 |
| 4.40 to 5.28 | 0.2115 | 0.0017 | 0.0048 | 0.0029 | 0.0062 | 0.1713 | 0.0246 |
| 5.28 to 6.16 | 0.1731 | 0.0009 | 0.0019 | 0.0146 | 0.0230 | 0.1248 | 0.0078 |
| 6.16 to 7.05 | 0.0256 | 0.0011 | 0.0011 | 0.0074 | 0.0074 | 0.0087 | 0.0000 |
| 7.05 to 7.93 | 0.1811 | 0.0377 | 0.0050 | 0.0646 | 0.0152 | 0.0585 | 0.0002 |
| 7.93 to 8.81 | 0.1202 | 0.0167 | 0.0116 | 0.0353 | 0.0225 | 0.0340 | 0.0001 |
| 8.81 to 9.69 | 0.0962 | 0.0202 | 0.0018 | 0.0385 | 0.0161 | 0.0195 | 0.0001 |
| 9.69 to 10.57 | 0.0769 | 0.0030 | 0.0014 | 0.0097 | 0.0421 | 0.0207 | 0.0000 |
| 10.57 to 11.45 | 0.0577 | 0.0009 | 0.0399 | 0.0033 | 0.0048 | 0.0087 | 0.0000 |
| 11.45 to 12.33 | 0.0192 | 0.0006 | 0.0146 | 0.0013 | 0.0000 | 0.0027 | 0.0000 |
| 12.33 to 13.21 | 0.0577 | 0.0012 | 0.0459 | 0.0011 | 0.0005 | 0.0088 | 0.0000 |
| 13.21 to 14.09 | 0.0577 | 0.0053 | 0.0382 | 0.0060 | 0.0024 | 0.0058 | 0.0000 |
| 14.09 to 14.97 | 0.0192 | 0.0062 | 0.0087 | 0.0033 | 0.0000 | 0.0010 | 0.0000 |
| 15.85 to 16.73 | 0.0337 | 0.0276 | 0.0026 | 0.0026 | 0.0007 | 0.0001 | 0.0000 |
| 16.73 to 17.61 | 0.0431 | 0.0298 | 0.0098 | 0.0028 | 0.0005 | 0.0003 | 0.0000 |
| 17.61 to 18.49 | 0.0001 | 0.0001 | 0.0001 | 0.0000 | 0.0000 | 0.0000 | 0.0000 |
| 22.02 to 22.90 | 0.0192 | 0.0177 | 0.0000 | 0.0001 | 0.0014 | 0.0000 | 0.0000 |
| 24.66 to 25.54 | 0.0385 | 0.0307 | 0.0071 | 0.0001 | 0.0005 | 0.0000 | 0.0000 |
| 25.54 to 26.42 | 0.0192 | 0.0152 | 0.0039 | 0.0000 | 0.0000 | 0.0000 | 0.0000 |

#### Heat capacity and entropy

With x = hν/kT, a mode adds k·x²eˣ/(eˣ − 1)² to the heat capacity, k[x/(eˣ − 1) − ln(1 − e⁻ˣ)] to the entropy, and hν/2 + kT ln(1 − e⁻ˣ) to the free energy. These are averaged over the mesh, and given per atom. The mean square frequency is 53.41 THz², which corresponds to a Debye temperature of (h/k)·√(5⟨ν²⟩/3) = 453 K.

| T (K) | Free energy (meV) | Energy (meV) | Entropy (k) | Cv (k) | Cv (J/(g K)) |
| --- | --- | --- | --- | --- | --- |
| 0 | 32.84 | 32.84 | 0.0000 | 0.0000 | 0.0000 |
| 30 | 32.28 | 33.77 | 0.5781 | 0.8232 | 0.0976 |
| 40 | 31.66 | 34.59 | 0.8511 | 1.0797 | 0.1280 |
| 50 | 30.81 | 35.62 | 1.1158 | 1.2948 | 0.1535 |
| 75 | 27.74 | 38.87 | 1.7225 | 1.6987 | 0.2014 |
| 100 | 23.45 | 42.85 | 2.2518 | 1.9784 | 0.2345 |
| 125 | 18.09 | 47.34 | 2.7161 | 2.1804 | 0.2585 |
| 150 | 11.78 | 52.21 | 3.1276 | 2.3303 | 0.2762 |
| 200 | −3.25 | 62.72 | 3.8281 | 2.5323 | 0.3002 |
| 250 | −21.03 | 73.92 | 4.4077 | 2.6577 | 0.3151 |
| 300 | −41.11 | 85.56 | 4.9000 | 2.7403 | 0.3248 |
| 350 | −63.16 | 97.50 | 5.3269 | 2.7971 | 0.3316 |
| 400 | −86.94 | 109.64 | 5.7032 | 2.8377 | 0.3364 |
| 450 | −112.25 | 121.94 | 6.0393 | 2.8676 | 0.3399 |
| 500 | −138.94 | 134.34 | 6.3426 | 2.8901 | 0.3426 |
| 600 | −195.94 | 159.39 | 6.8725 | 2.9211 | 0.3463 |
| 700 | −257.16 | 184.66 | 7.3244 | 2.9407 | 0.3486 |
| 800 | −322.01 | 210.06 | 7.7180 | 2.9539 | 0.3502 |
| 900 | −390.05 | 235.55 | 8.0665 | 2.9632 | 0.3513 |
| 1000 | −460.93 | 261.12 | 8.3791 | 2.9699 | 0.3521 |

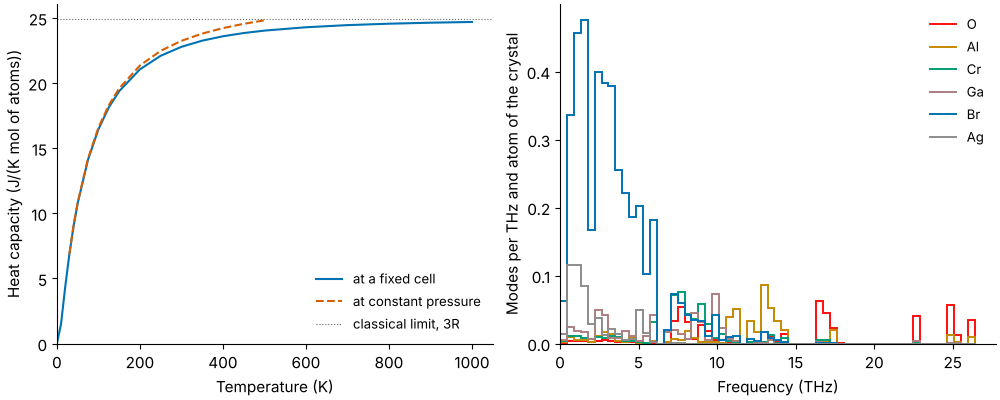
The lattice's heat capacity in ordering F3-4 (left), and the density of the phonons from which it comes, divided among the elements by their shares of each mode's kinetic energy (right). The curve at constant pressure ends before the strain from warming passes 1.7% in the mean or 3% in one direction.

#### Stiffness

The cell was strained by ±0.6% in each of the six Voigt directions, with shears as engineering strains, and its atoms were relaxed each time. x, y and z are the Cartesian axes in which the conventional cell's unit vectors are a = (1.000, −0.001, 0.001), b = (0.119, 0.993, 0.001), c = (0.115, 0.310, 0.944). Stresses are in GPa, and positive in tension.

| Strain | xx | yy | zz | yz | xz | xy | Energy (meV/atom) | Largest shift (Å) |
| --- | --- | --- | --- | --- | --- | --- | --- | --- |
| +xx | 0.106 | 0.034 | 0.048 | 0.010 | −0.003 | −0.005 | 0.062 | 0.025 |
| −xx | −0.116 | −0.037 | −0.053 | −0.011 | 0.004 | 0.007 | 0.066 | 0.024 |
| +yy | 0.035 | 0.101 | 0.034 | −0.002 | 0.003 | −0.006 | 0.059 | 0.020 |
| −yy | −0.037 | −0.108 | −0.036 | 0.002 | −0.004 | 0.004 | 0.058 | 0.020 |
| +zz | 0.048 | 0.033 | 0.092 | −0.008 | −0.017 | −0.002 | 0.054 | 0.017 |
| −zz | −0.052 | −0.036 | −0.097 | 0.008 | 0.019 | 0.003 | 0.056 | 0.017 |
| +yz | 0.010 | −0.003 | −0.008 | 0.026 | 0.004 | 0.004 | 0.018 | 0.016 |
| −yz | −0.010 | 0.002 | 0.007 | −0.027 | −0.004 | −0.004 | 0.018 | 0.016 |
| +xz | −0.005 | 0.003 | −0.019 | 0.004 | 0.037 | 0.013 | 0.023 | 0.017 |
| −xz | 0.002 | −0.004 | 0.018 | −0.004 | −0.036 | −0.013 | 0.023 | 0.018 |
| +xy | −0.006 | −0.006 | −0.003 | 0.004 | 0.013 | 0.033 | 0.021 | 0.018 |
| −xy | 0.006 | 0.005 | 0.003 | −0.004 | −0.013 | −0.034 | 0.022 | 0.018 |

Each column of the stiffness is the difference between two such stresses over 0.012. So C₁₁ = (0.106 − (−0.116))/0.012 = 18.5 GPa. Making the matrix symmetric and giving it the relaxed structure's symmetry changes no entry by more than 0.1 GPa.

| C (GPa) | xx | yy | zz | yz | xz | xy |
| --- | --- | --- | --- | --- | --- | --- |
| xx | 18.5 | 6.0 | 8.4 | 1.7 | −0.6 | −1.0 |
| yy | 6.0 | 17.3 | 5.8 | −0.4 | 0.5 | −0.9 |
| zz | 8.4 | 5.8 | 15.8 | −1.3 | −3.0 | −0.5 |
| yz | 1.7 | −0.4 | −1.3 | 4.4 | 0.7 | 0.6 |
| xz | −0.6 | 0.5 | −3.0 | 0.7 | 6.1 | 2.2 |
| xy | −1.0 | −0.9 | −0.5 | 0.6 | 2.2 | 5.5 |

Its least eigenvalue is 2.7 GPa, so it resists every strain. Its inverse is the compliance S, and one over the sum of S's upper left nine entries is the static bulk modulus under even pressure, 9.9 GPa.

#### Grüneisen parameters

The force constants were calculated again in each of the twelve strained cells. A mode with eigenvector e and angular frequency ω then has γᵢ = −⟨e|∂D/∂εᵢ|e⟩/(2ω²) = −∂ln ω/∂εᵢ, where D is the dynamical matrix, and its volume parameter is the mean of γ along x, y and z. The optical modes at Γ are these. Modes within 0.005 THz share their mean. No separate long-range electric term is added to the phonons, so the splitting of longitudinal from transverse optical modes is missing at Γ and rough near it.

| Mode | THz | Mostly | γ xx | γ yy | γ zz | γ volume |
| --- | --- | --- | --- | --- | --- | --- |
| 4 | 0.39 | Br 61% | −0.37 | 0.73 | −1.22 | −0.29 |
| 5 | 0.49 | Br 90% | −3.25 | 3.97 | 0.64 | 0.45 |
| 6 | 0.55 | Br 84% | 3.41 | 4.19 | 0.80 | 2.80 |
| 7 | 0.61 | Br 87% | 3.72 | 0.62 | 1.50 | 1.95 |
| 8 | 0.67 | Br 54% | 0.77 | 1.55 | −0.57 | 0.59 |
| 9 | 0.69 | Ag 57% | −1.32 | 3.09 | 0.68 | 0.82 |
| 10 | 0.78 | Br 81% | 3.36 | 2.95 | 3.20 | 3.17 |
| 11 | 0.80 | Br 66% | 1.91 | 3.65 | 2.14 | 2.57 |
| 12 | 0.84 | Br 55% | 1.25 | 1.62 | 1.15 | 1.34 |
| 13 | 0.86 | Br 64% | 1.57 | 3.36 | 1.87 | 2.26 |
| 14 | 0.88 | Br 63% | 1.22 | 3.00 | 3.62 | 2.62 |
| 15 | 0.89 | Br 63% | 0.45 | 1.59 | 1.84 | 1.29 |
| 16 | 0.95 | Br 74% | 1.00 | 2.86 | 2.49 | 2.12 |
| 17 | 0.96 | Br 69% | 1.52 | 1.38 | 1.72 | 1.54 |
| 18 | 0.99 | Br 61% | 0.95 | 1.16 | 0.85 | 0.98 |
| 19 | 1.07 | Br 68% | −0.94 | 3.01 | 0.69 | 0.92 |
| 20 | 1.14 | Br 75% | 1.38 | 0.82 | 0.79 | 0.99 |
| 21 | 1.15 | Br 64% | 1.46 | 1.63 | 1.60 | 1.57 |
| 22 | 1.21 | Br 79% | 1.03 | 0.30 | 1.00 | 0.78 |
| 23 | 1.21 | Br 77% | 1.03 | 0.30 | 1.00 | 0.78 |
| 24 | 1.25 | Br 82% | 1.52 | 1.01 | 1.29 | 1.28 |
| 25 | 1.27 | Br 83% | 1.43 | 1.98 | 1.86 | 1.76 |
| 26 | 1.28 | Br 78% | 1.38 | 1.23 | 2.11 | 1.57 |
| 27 | 1.30 | Br 77% | 1.60 | 1.36 | 1.76 | 1.58 |
| 28 | 1.31 | Br 90% | 1.40 | 0.78 | 0.80 | 0.99 |
| 29 | 1.33 | Br 81% | 0.38 | 1.44 | 0.64 | 0.82 |
| 30 | 1.35 | Br 83% | 0.65 | 1.25 | 1.21 | 1.04 |
| 31 | 1.40 | Br 92% | 0.98 | 1.32 | 1.07 | 1.12 |
| 32 | 1.44 | Br 85% | 1.63 | 1.98 | 2.52 | 2.04 |
| 33 | 1.50 | Br 84% | 0.87 | 1.42 | 1.25 | 1.18 |
| 34 | 1.54 | Br 70% | 1.07 | 1.05 | 1.15 | 1.09 |
| 35 | 1.56 | Br 95% | 1.07 | 1.02 | 1.39 | 1.16 |
| 36 | 1.57 | Br 86% | 1.54 | 1.34 | 1.84 | 1.57 |
| 37 | 1.60 | Br 78% | 1.42 | 1.48 | 1.67 | 1.52 |
| 38 | 1.63 | Br 86% | 1.76 | 1.71 | 2.07 | 1.85 |
| 39 | 1.65 | Br 79% | 1.64 | 1.43 | 1.57 | 1.55 |
| 40 | 1.65 | Br 62% | 1.64 | 1.43 | 1.57 | 1.55 |
| 41 | 1.69 | Br 62% | 1.13 | 1.76 | 0.87 | 1.26 |
| 42 | 1.79 | Br 74% | 1.94 | 1.42 | 2.47 | 1.94 |
| 43 | 1.91 | Br 75% | 1.04 | 0.60 | 1.14 | 0.93 |
| 44 | 1.91 | Br 78% | 1.04 | 0.60 | 1.14 | 0.93 |
| 45 | 1.98 | Br 82% | 1.12 | 1.25 | 0.84 | 1.07 |
| 46 | 2.04 | Br 79% | 1.34 | 0.60 | 0.66 | 0.87 |
| 47 | 2.28 | Br 78% | 0.54 | 0.22 | 0.28 | 0.35 |
| 48 | 2.32 | Br 70% | 0.60 | 0.25 | 0.33 | 0.39 |
| 49 | 2.34 | Br 74% | 0.50 | 0.34 | 0.43 | 0.43 |
| 50 | 2.40 | Br 75% | 0.68 | 0.15 | 0.34 | 0.39 |
| 51 | 2.41 | Br 75% | 0.42 | 0.45 | 0.38 | 0.42 |
| 52 | 2.47 | Br 81% | 0.64 | 0.08 | 0.20 | 0.31 |
| 53 | 2.50 | Br 79% | 0.75 | 0.20 | 0.40 | 0.45 |
| 54 | 2.53 | Br 79% | 0.94 | −0.12 | 0.35 | 0.39 |
| 55 | 2.57 | Br 78% | 0.45 | 0.20 | 0.23 | 0.29 |
| 56 | 2.59 | Br 84% | 0.42 | 0.41 | 0.30 | 0.38 |
| 57 | 2.62 | Br 85% | 0.57 | 0.23 | 0.15 | 0.32 |
| 58 | 2.64 | Br 86% | 0.52 | 0.51 | 0.25 | 0.42 |
| 59 | 2.67 | Br 82% | 0.34 | 0.39 | 0.31 | 0.35 |
| 60 | 2.70 | Br 81% | 0.52 | 0.33 | 0.22 | 0.35 |
| 61 | 2.72 | Br 79% | 0.37 | 0.39 | 0.39 | 0.39 |
| 62 | 2.75 | Br 86% | 0.57 | 0.29 | 0.39 | 0.42 |
| 63 | 2.79 | Br 89% | 0.65 | 0.32 | 0.53 | 0.50 |
| 64 | 2.88 | Br 66% | 0.13 | 0.14 | 0.29 | 0.19 |
| 65 | 2.91 | Br 79% | 0.67 | −0.16 | 0.31 | 0.27 |
| 66 | 2.92 | Br 80% | 0.37 | 0.17 | 0.38 | 0.31 |
| 67 | 2.98 | Br 81% | 0.37 | 0.07 | 0.31 | 0.25 |
| 68 | 3.02 | Br 86% | 0.50 | 0.50 | 0.63 | 0.54 |
| 69 | 3.10 | Br 87% | 0.01 | 0.69 | 0.40 | 0.37 |
| 70 | 3.13 | Br 90% | 0.39 | 0.47 | 0.45 | 0.44 |
| 71 | 3.17 | Br 90% | 0.25 | 0.25 | 0.37 | 0.29 |
| 72 | 3.22 | Br 89% | 0.27 | 0.40 | 0.47 | 0.38 |
| 73 | 3.25 | Br 80% | 0.10 | 0.39 | 0.29 | 0.26 |
| 74 | 3.28 | Br 89% | 0.21 | 0.33 | 0.34 | 0.29 |
| 75 | 3.34 | Br 84% | 0.36 | 0.23 | 0.38 | 0.33 |
| 76 | 3.42 | Br 85% | 0.41 | 0.71 | 0.63 | 0.58 |
| 77 | 3.46 | Br 87% | 0.46 | 0.70 | 0.72 | 0.63 |
| 78 | 3.48 | Br 86% | 0.30 | 0.69 | 0.63 | 0.54 |
| 79 | 3.52 | Br 81% | 0.16 | 0.59 | 0.61 | 0.45 |
| 80 | 3.58 | Br 86% | 0.34 | 0.72 | 0.59 | 0.55 |
| 81 | 3.70 | Br 85% | 0.30 | 0.42 | 0.49 | 0.40 |
| 82 | 3.78 | Br 87% | 0.50 | 0.54 | 0.61 | 0.55 |
| 83 | 3.86 | Br 86% | 0.92 | 0.77 | 0.64 | 0.78 |
| 84 | 3.89 | Br 90% | 0.77 | 0.68 | 0.69 | 0.71 |
| 85 | 3.96 | Br 93% | 0.72 | 0.53 | 0.51 | 0.59 |
| 86 | 3.97 | Br 91% | 0.65 | 0.80 | 0.57 | 0.67 |
| 87 | 4.13 | Br 91% | 0.30 | 0.41 | 0.40 | 0.37 |
| 88 | 4.19 | Br 85% | 0.32 | 0.47 | 0.38 | 0.39 |
| 89 | 4.23 | Br 87% | 0.31 | 0.46 | 0.39 | 0.39 |
| 90 | 4.27 | Br 88% | 0.44 | 0.56 | 0.47 | 0.49 |
| 91 | 4.33 | Br 83% | 0.20 | 0.32 | 0.28 | 0.27 |
| 92 | 4.43 | Br 86% | 0.28 | 0.35 | 0.27 | 0.30 |
| 93 | 4.47 | Br 80% | 0.36 | 0.31 | 0.27 | 0.31 |
| 94 | 4.53 | Br 87% | 0.13 | 0.19 | 0.20 | 0.17 |
| 95 | 4.66 | Br 85% | 0.19 | 0.18 | 0.18 | 0.18 |
| 96 | 4.70 | Br 91% | 0.25 | 0.26 | 0.32 | 0.28 |
| 97 | 4.94 | Br 79% | 0.68 | 0.56 | 0.42 | 0.56 |
| 98 | 4.95 | Br 85% | 0.57 | 0.48 | 0.34 | 0.46 |
| 99 | 4.97 | Br 81% | 0.64 | 0.53 | 0.42 | 0.53 |
| 100 | 5.00 | Br 94% | 0.42 | 0.35 | 0.20 | 0.32 |
| 101 | 5.26 | Br 62% | 0.94 | 0.80 | 0.52 | 0.75 |
| 102 | 5.28 | Br 62% | 0.92 | 0.77 | 0.46 | 0.72 |
| 103 | 5.41 | Br 78% | 0.77 | 0.50 | 0.37 | 0.54 |
| 104 | 5.45 | Br 84% | 0.66 | 0.49 | 0.40 | 0.52 |
| 105 | 5.65 | Br 73% | 0.31 | 0.17 | 0.24 | 0.24 |
| 106 | 5.77 | Br 77% | 0.28 | 0.16 | 0.21 | 0.22 |
| 107 | 5.80 | Br 70% | 0.22 | 0.18 | 0.26 | 0.22 |
| 108 | 5.81 | Br 54% | 0.14 | 0.18 | 0.43 | 0.25 |
| 109 | 5.95 | Br 96% | 0.28 | 0.28 | 0.24 | 0.27 |
| 110 | 6.09 | Br 57% | 0.07 | 0.32 | 0.51 | 0.30 |
| 111 | 6.13 | Br 60% | 0.15 | 0.41 | 0.49 | 0.35 |
| 112 | 6.79 | Br 41% | 0.04 | −0.09 | 0.30 | 0.08 |
| 113 | 7.04 | Cr 69% | 0.12 | 0.25 | 0.32 | 0.23 |
| 114 | 7.21 | Br 52% | 0.17 | 0.22 | 0.11 | 0.17 |
| 115 | 7.26 | Br 43% | 0.13 | 0.17 | 0.15 | 0.15 |
| 116 | 7.33 | Br 43% | 0.17 | 0.09 | 0.09 | 0.11 |
| 117 | 7.38 | O 59% | 0.10 | 0.05 | 0.21 | 0.12 |
| 118 | 7.71 | O 38% | 0.20 | 0.08 | 0.31 | 0.20 |
| 119 | 7.72 | O 32% | 0.21 | 0.11 | 0.25 | 0.19 |
| 120 | 7.77 | Cr 49% | 0.13 | 0.06 | 0.24 | 0.14 |
| 121 | 7.80 | Cr 36% | 0.07 | 0.00 | 0.14 | 0.07 |
| 122 | 7.89 | Br 33% | 0.12 | 0.04 | 0.16 | 0.11 |
| 123 | 7.98 | Cr 44% | 0.09 | −0.05 | 0.25 | 0.10 |
| 124 | 8.16 | Cr 37% | 0.12 | 0.05 | 0.22 | 0.13 |
| 125 | 8.31 | Br 41% | 0.04 | 0.08 | 0.11 | 0.08 |
| 126 | 8.41 | Ga 33% | 0.07 | 0.00 | 0.07 | 0.05 |
| 127 | 8.47 | Ga 33% | 0.12 | 0.03 | 0.07 | 0.07 |
| 128 | 8.73 | Ga 36% | 0.20 | 0.11 | 0.14 | 0.15 |
| 129 | 8.96 | Cr 42% | 0.19 | 0.18 | 0.20 | 0.19 |
| 130 | 9.13 | Cr 33% | 0.18 | 0.17 | 0.21 | 0.18 |
| 131 | 9.17 | Cr 39% | 0.24 | 0.15 | 0.22 | 0.20 |
| 132 | 9.23 | Cr 44% | 0.17 | 0.17 | 0.19 | 0.18 |
| 133 | 9.44 | Cr 43% | 0.20 | 0.08 | 0.23 | 0.17 |
| 134 | 9.74 | Ga 56% | 0.14 | 0.10 | 0.13 | 0.12 |
| 135 | 9.81 | Ga 58% | 0.17 | 0.07 | 0.13 | 0.12 |
| 136 | 9.96 | Ga 55% | 0.18 | 0.12 | 0.15 | 0.15 |
| 137 | 10.40 | Ga 52% | 0.08 | 0.00 | −0.01 | 0.02 |
| 138 | 10.93 | Al 67% | 0.11 | −0.06 | 0.01 | 0.02 |
| 139 | 10.99 | Al 63% | 0.14 | −0.07 | 0.01 | 0.03 |
| 140 | 11.17 | Al 78% | 0.10 | 0.00 | 0.01 | 0.04 |
| 141 | 12.05 | Al 76% | 0.15 | 0.03 | −0.04 | 0.04 |
| 142 | 12.70 | Al 81% | 0.09 | 0.22 | 0.18 | 0.16 |
| 143 | 12.94 | Al 81% | 0.12 | 0.21 | 0.19 | 0.17 |
| 144 | 13.06 | Al 79% | 0.10 | 0.17 | 0.17 | 0.15 |
| 145 | 13.32 | Al 61% | 0.10 | 0.14 | 0.09 | 0.11 |
| 146 | 13.35 | Al 59% | 0.12 | 0.12 | 0.08 | 0.11 |
| 147 | 13.85 | Al 79% | 0.14 | 0.12 | 0.11 | 0.13 |
| 148 | 14.45 | Al 44% | 0.05 | 0.00 | 0.18 | 0.08 |
| 149 | 16.53 | O 83% | 0.19 | 0.13 | −0.06 | 0.08 |
| 150 | 16.64 | O 80% | 0.18 | 0.15 | −0.10 | 0.08 |
| 151 | 17.05 | O 79% | 0.18 | 0.13 | −0.04 | 0.09 |
| 152 | 17.52 | O 57% | 0.17 | 0.15 | −0.16 | 0.05 |
| 153 | 22.57 | O 92% | 0.13 | 0.11 | 0.12 | 0.12 |
| 154 | 24.92 | O 80% | 0.12 | 0.10 | 0.14 | 0.12 |
| 155 | 25.05 | O 80% | 0.13 | 0.10 | 0.14 | 0.12 |
| 156 | 26.34 | O 79% | 0.12 | 0.11 | 0.14 | 0.12 |

Over the whole mesh, with the branches numbered by frequency at each wave vector:

| Branch | Range (THz) | Mean γ | Its standard deviation | Heat capacity at 300 K (k) | Mostly |
| --- | --- | --- | --- | --- | --- |
| 1 | 0.06 to 0.47 | 2.29 | 1.11 | 0.986 | Br 71% |
| 2 | 0.10 to 0.50 | 1.72 | 1.04 | 1.000 | Br 70% |
| 3 | 0.20 to 0.56 | 2.09 | 1.06 | 1.000 | Br 70% |
| 4 | 0.38 to 0.58 | 1.97 | 1.00 | 0.999 | Br 70% |
| 5 | 0.43 to 0.62 | 2.13 | 0.83 | 0.999 | Br 73% |
| 6 | 0.53 to 0.64 | 1.90 | 0.61 | 0.999 | Br 70% |
| 7 | 0.56 to 0.68 | 2.11 | 0.60 | 0.999 | Br 71% |
| 8 | 0.58 to 0.71 | 1.79 | 0.76 | 0.999 | Br 65% |
| 9 | 0.66 to 0.74 | 1.49 | 0.75 | 0.999 | Br 59% |
| 10 | 0.70 to 0.79 | 1.90 | 0.72 | 0.999 | Br 66% |
| 11 | 0.72 to 0.82 | 2.01 | 0.72 | 0.999 | Br 66% |
| 12 | 0.75 to 0.87 | 1.96 | 0.61 | 0.999 | Br 64% |
| 13 | 0.79 to 0.91 | 1.88 | 0.61 | 0.998 | Br 66% |
| 14 | 0.83 to 0.93 | 2.00 | 0.58 | 0.998 | Br 68% |
| 15 | 0.87 to 1.00 | 2.02 | 0.49 | 0.998 | Br 69% |
| 16 | 0.92 to 1.01 | 1.78 | 0.52 | 0.998 | Br 68% |
| 17 | 0.95 to 1.05 | 1.36 | 0.49 | 0.998 | Br 64% |
| 18 | 0.98 to 1.10 | 1.47 | 0.48 | 0.998 | Br 68% |
| 19 | 1.03 to 1.12 | 1.35 | 0.40 | 0.998 | Br 68% |
| 20 | 1.07 to 1.16 | 1.47 | 0.28 | 0.997 | Br 71% |
| 21 | 1.11 to 1.19 | 1.36 | 0.34 | 0.997 | Br 75% |
| 22 | 1.14 to 1.21 | 1.37 | 0.32 | 0.997 | Br 77% |
| 23 | 1.18 to 1.23 | 1.05 | 0.29 | 0.997 | Br 77% |
| 24 | 1.21 to 1.26 | 1.09 | 0.32 | 0.997 | Br 78% |
| 25 | 1.23 to 1.28 | 1.12 | 0.27 | 0.997 | Br 85% |
| 26 | 1.24 to 1.30 | 1.25 | 0.25 | 0.997 | Br 84% |
| 27 | 1.28 to 1.32 | 1.28 | 0.29 | 0.996 | Br 85% |
| 28 | 1.30 to 1.35 | 1.20 | 0.26 | 0.996 | Br 83% |
| 29 | 1.32 to 1.37 | 1.15 | 0.27 | 0.996 | Br 83% |
| 30 | 1.34 to 1.40 | 1.14 | 0.27 | 0.996 | Br 84% |
| 31 | 1.37 to 1.43 | 1.24 | 0.23 | 0.996 | Br 86% |
| 32 | 1.39 to 1.46 | 1.38 | 0.29 | 0.996 | Br 85% |
| 33 | 1.41 to 1.51 | 1.34 | 0.25 | 0.996 | Br 83% |
| 34 | 1.43 to 1.53 | 1.37 | 0.20 | 0.995 | Br 84% |
| 35 | 1.47 to 1.56 | 1.55 | 0.36 | 0.995 | Br 81% |
| 36 | 1.51 to 1.59 | 1.52 | 0.29 | 0.995 | Br 80% |
| 37 | 1.53 to 1.61 | 1.48 | 0.19 | 0.995 | Br 80% |
| 38 | 1.55 to 1.64 | 1.43 | 0.16 | 0.995 | Br 78% |
| 39 | 1.59 to 1.69 | 1.51 | 0.21 | 0.994 | Br 74% |
| 40 | 1.61 to 1.72 | 1.41 | 0.21 | 0.994 | Br 72% |
| 41 | 1.68 to 1.77 | 1.43 | 0.21 | 0.994 | Br 68% |
| 42 | 1.74 to 1.84 | 1.45 | 0.26 | 0.993 | Br 73% |
| 43 | 1.85 to 1.92 | 0.90 | 0.12 | 0.992 | Br 81% |
| 44 | 1.87 to 1.96 | 0.94 | 0.10 | 0.992 | Br 83% |
| 45 | 1.95 to 2.05 | 1.15 | 0.12 | 0.992 | Br 76% |
| 46 | 2.00 to 2.10 | 0.96 | 0.14 | 0.991 | Br 78% |
| 47 | 2.21 to 2.29 | 0.38 | 0.08 | 0.989 | Br 73% |
| 48 | 2.30 to 2.35 | 0.34 | 0.06 | 0.989 | Br 74% |
| 49 | 2.34 to 2.38 | 0.39 | 0.03 | 0.988 | Br 74% |
| 50 | 2.38 to 2.42 | 0.42 | 0.03 | 0.988 | Br 73% |
| 51 | 2.41 to 2.44 | 0.46 | 0.03 | 0.988 | Br 74% |
| 52 | 2.46 to 2.49 | 0.28 | 0.03 | 0.987 | Br 78% |
| 53 | 2.48 to 2.53 | 0.41 | 0.06 | 0.987 | Br 80% |
| 54 | 2.53 to 2.58 | 0.36 | 0.03 | 0.986 | Br 79% |
| 55 | 2.55 to 2.59 | 0.37 | 0.05 | 0.986 | Br 81% |
| 56 | 2.58 to 2.61 | 0.37 | 0.04 | 0.986 | Br 80% |
| 57 | 2.60 to 2.64 | 0.32 | 0.05 | 0.986 | Br 85% |
| 58 | 2.61 to 2.67 | 0.35 | 0.05 | 0.985 | Br 85% |
| 59 | 2.63 to 2.68 | 0.35 | 0.04 | 0.985 | Br 82% |
| 60 | 2.67 to 2.70 | 0.36 | 0.04 | 0.985 | Br 81% |
| 61 | 2.68 to 2.72 | 0.41 | 0.03 | 0.985 | Br 83% |
| 62 | 2.73 to 2.75 | 0.36 | 0.04 | 0.984 | Br 85% |
| 63 | 2.78 to 2.79 | 0.42 | 0.03 | 0.984 | Br 90% |
| 64 | 2.84 to 2.90 | 0.18 | 0.04 | 0.983 | Br 74% |
| 65 | 2.85 to 2.91 | 0.21 | 0.04 | 0.982 | Br 76% |
| 66 | 2.91 to 2.93 | 0.27 | 0.03 | 0.982 | Br 79% |
| 67 | 2.96 to 3.00 | 0.28 | 0.03 | 0.981 | Br 80% |
| 68 | 2.99 to 3.03 | 0.42 | 0.04 | 0.981 | Br 81% |
| 69 | 3.06 to 3.11 | 0.39 | 0.03 | 0.980 | Br 87% |
| 70 | 3.13 to 3.16 | 0.41 | 0.03 | 0.979 | Br 90% |
| 71 | 3.18 to 3.21 | 0.35 | 0.03 | 0.978 | Br 90% |
| 72 | 3.22 to 3.24 | 0.38 | 0.03 | 0.978 | Br 90% |
| 73 | 3.25 to 3.28 | 0.26 | 0.03 | 0.978 | Br 82% |
| 74 | 3.28 to 3.31 | 0.35 | 0.02 | 0.977 | Br 89% |
| 75 | 3.34 to 3.41 | 0.42 | 0.05 | 0.976 | Br 84% |
| 76 | 3.40 to 3.44 | 0.56 | 0.02 | 0.975 | Br 85% |
| 77 | 3.43 to 3.46 | 0.61 | 0.02 | 0.975 | Br 87% |
| 78 | 3.47 to 3.50 | 0.53 | 0.03 | 0.974 | Br 85% |
| 79 | 3.49 to 3.55 | 0.51 | 0.03 | 0.974 | Br 83% |
| 80 | 3.57 to 3.59 | 0.56 | 0.03 | 0.973 | Br 85% |
| 81 | 3.69 to 3.72 | 0.35 | 0.04 | 0.971 | Br 85% |
| 82 | 3.77 to 3.81 | 0.48 | 0.04 | 0.970 | Br 87% |
| 83 | 3.85 to 3.89 | 0.80 | 0.05 | 0.969 | Br 88% |
| 84 | 3.88 to 3.92 | 0.70 | 0.03 | 0.968 | Br 89% |
| 85 | 3.93 to 3.96 | 0.67 | 0.03 | 0.968 | Br 90% |
| 86 | 3.94 to 3.98 | 0.65 | 0.03 | 0.967 | Br 92% |
| 87 | 4.12 to 4.16 | 0.43 | 0.03 | 0.964 | Br 92% |
| 88 | 4.17 to 4.20 | 0.35 | 0.03 | 0.963 | Br 85% |
| 89 | 4.22 to 4.25 | 0.40 | 0.03 | 0.963 | Br 87% |
| 90 | 4.25 to 4.30 | 0.41 | 0.04 | 0.962 | Br 85% |
| 91 | 4.34 to 4.36 | 0.32 | 0.03 | 0.961 | Br 85% |
| 92 | 4.42 to 4.47 | 0.26 | 0.03 | 0.959 | Br 82% |
| 93 | 4.46 to 4.50 | 0.31 | 0.02 | 0.958 | Br 83% |
| 94 | 4.52 to 4.56 | 0.26 | 0.04 | 0.957 | Br 86% |
| 95 | 4.62 to 4.67 | 0.25 | 0.03 | 0.955 | Br 88% |
| 96 | 4.68 to 4.70 | 0.23 | 0.03 | 0.954 | Br 87% |
| 97 | 4.93 to 4.95 | 0.47 | 0.07 | 0.950 | Br 83% |
| 98 | 4.95 to 4.97 | 0.49 | 0.07 | 0.949 | Br 84% |
| 99 | 4.97 to 4.99 | 0.47 | 0.07 | 0.949 | Br 85% |
| 100 | 4.98 to 5.00 | 0.41 | 0.07 | 0.948 | Br 90% |
| 101 | 5.24 to 5.25 | 0.76 | 0.01 | 0.943 | Br 61% |
| 102 | 5.27 to 5.28 | 0.71 | 0.01 | 0.943 | Br 62% |
| 103 | 5.39 to 5.43 | 0.53 | 0.01 | 0.940 | Br 79% |
| 104 | 5.43 to 5.47 | 0.53 | 0.01 | 0.939 | Br 82% |
| 105 | 5.65 to 5.66 | 0.24 | 0.01 | 0.935 | Br 73% |
| 106 | 5.76 to 5.78 | 0.21 | 0.01 | 0.932 | Br 77% |
| 107 | 5.78 to 5.80 | 0.21 | 0.01 | 0.931 | Br 74% |
| 108 | 5.81 to 5.82 | 0.26 | 0.00 | 0.931 | Br 51% |
| 109 | 5.93 to 5.95 | 0.26 | 0.01 | 0.928 | Br 96% |
| 110 | 6.09 to 6.11 | 0.31 | 0.01 | 0.924 | Br 58% |
| 111 | 6.12 to 6.13 | 0.34 | 0.01 | 0.924 | Br 59% |
| 112 | 6.78 to 6.80 | 0.08 | 0.00 | 0.907 | Br 40% |
| 113 | 7.04 to 7.06 | 0.23 | 0.00 | 0.900 | Cr 68% |
| 114 | 7.20 to 7.23 | 0.16 | 0.01 | 0.896 | Br 52% |
| 115 | 7.25 to 7.34 | 0.14 | 0.01 | 0.894 | Br 43% |
| 116 | 7.29 to 7.36 | 0.14 | 0.01 | 0.893 | Br 40% |
| 117 | 7.38 to 7.41 | 0.12 | 0.01 | 0.891 | O 52% |
| 118 | 7.69 to 7.71 | 0.19 | 0.01 | 0.882 | Cr 32% |
| 119 | 7.71 to 7.73 | 0.20 | 0.01 | 0.882 | O 34% |
| 120 | 7.76 to 7.80 | 0.13 | 0.01 | 0.880 | Cr 46% |
| 121 | 7.80 to 7.85 | 0.08 | 0.01 | 0.879 | Cr 33% |
| 122 | 7.89 to 7.94 | 0.10 | 0.01 | 0.876 | Cr 36% |
| 123 | 7.97 to 8.04 | 0.14 | 0.02 | 0.874 | Cr 42% |
| 124 | 8.15 to 8.21 | 0.12 | 0.01 | 0.869 | Cr 39% |
| 125 | 8.31 to 8.34 | 0.07 | 0.00 | 0.864 | Br 42% |
| 126 | 8.39 to 8.45 | 0.06 | 0.01 | 0.862 | Ga 34% |
| 127 | 8.44 to 8.49 | 0.07 | 0.01 | 0.860 | Ga 33% |
| 128 | 8.70 to 8.74 | 0.14 | 0.01 | 0.853 | Ga 35% |
| 129 | 8.93 to 8.97 | 0.21 | 0.01 | 0.845 | Cr 38% |
| 130 | 9.12 to 9.20 | 0.19 | 0.00 | 0.839 | Cr 36% |
| 131 | 9.18 to 9.24 | 0.19 | 0.01 | 0.837 | Cr 41% |
| 132 | 9.22 to 9.28 | 0.19 | 0.01 | 0.836 | Cr 43% |
| 133 | 9.41 to 9.46 | 0.16 | 0.00 | 0.830 | Cr 42% |
| 134 | 9.74 to 9.82 | 0.12 | 0.00 | 0.819 | Ga 56% |
| 135 | 9.81 to 9.91 | 0.13 | 0.00 | 0.816 | Ga 56% |
| 136 | 9.89 to 10.04 | 0.14 | 0.00 | 0.813 | Ga 55% |
| 137 | 10.39 to 10.41 | 0.02 | 0.00 | 0.798 | Ga 52% |
| 138 | 10.93 to 10.98 | 0.03 | 0.01 | 0.779 | Al 65% |
| 139 | 10.99 to 11.05 | 0.03 | 0.00 | 0.777 | Al 63% |
| 140 | 11.16 to 11.21 | 0.04 | 0.00 | 0.771 | Al 79% |
| 141 | 12.05 to 12.06 | 0.04 | 0.00 | 0.740 | Al 76% |
| 142 | 12.70 to 12.90 | 0.16 | 0.01 | 0.714 | Al 80% |
| 143 | 12.91 to 12.96 | 0.17 | 0.01 | 0.708 | Al 81% |
| 144 | 12.95 to 13.10 | 0.15 | 0.01 | 0.704 | Al 78% |
| 145 | 13.32 to 13.34 | 0.11 | 0.00 | 0.694 | Al 61% |
| 146 | 13.34 to 13.36 | 0.10 | 0.00 | 0.693 | Al 60% |
| 147 | 13.85 to 14.02 | 0.13 | 0.00 | 0.671 | Al 78% |
| 148 | 14.45 to 14.49 | 0.08 | 0.00 | 0.652 | Al 45% |
| 149 | 16.50 to 16.64 | 0.08 | 0.00 | 0.575 | O 82% |
| 150 | 16.58 to 16.93 | 0.08 | 0.00 | 0.570 | O 81% |
| 151 | 17.01 to 17.09 | 0.09 | 0.00 | 0.557 | O 83% |
| 152 | 17.33 to 17.62 | 0.04 | 0.00 | 0.544 | O 52% |
| 153 | 22.58 to 22.64 | 0.12 | 0.00 | 0.371 | O 92% |
| 154 | 24.92 to 25.01 | 0.12 | 0.00 | 0.305 | O 80% |
| 155 | 25.03 to 25.15 | 0.12 | 0.00 | 0.302 | O 80% |
| 156 | 26.35 to 26.42 | 0.12 | 0.00 | 0.269 | O 79% |

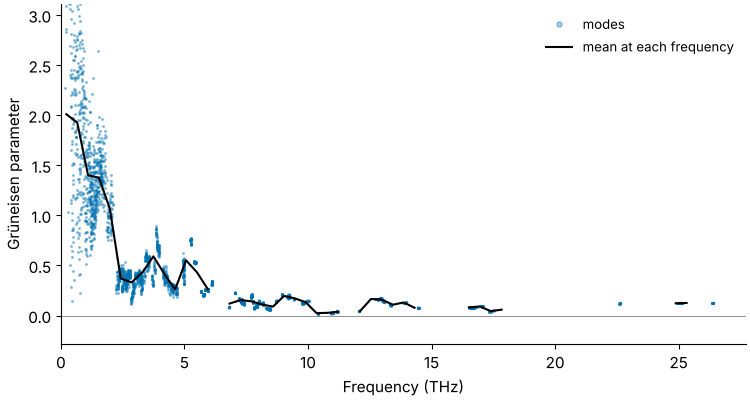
The volume Grüneisen parameters of 2,500 modes of ordering F3-4 picked at random from the mesh, of which 16 lie outside the plot. A positive one softens as the crystal swells. Modes with a negative one hold 0.1% of the heat capacity at 300 K.

#### Expansion to first order

Warming at a fixed cell builds up a thermal pressure, positive in compression, whose slope with temperature is Σ c·γᵢ/V over the modes, where c is a mode's heat capacity. Letting the cell yield turns that into α = S·Σ c·γ/V. At 300 K, Cv = 2.7403 k per atom and V = 29.165 Å³ per atom, so Cv/V = 1.2972 MPa/K.

| Direction | γ, weighted by heat capacity | Thermal pressure's slope (MPa/K) | α (10⁻⁶/K) |
| --- | --- | --- | --- |
| xx | 0.636 | 0.825 | 18.00 |
| yy | 0.756 | 0.980 | 40.97 |
| zz | 0.688 | 0.893 | 32.77 |
| yz | 0.000 | 0.000 | 1.75 |
| xz | −0.019 | −0.025 | −1.24 |
| xy | 0.079 | 0.103 | 31.32 |

The first three add up to a volume coefficient of 91.7×10⁻⁶/K, and the shears are engineering strains. The tensor's principal values are 10.0, 32.8, 48.9×10⁻⁶/K. Zero-point motion alone swells the static cell by 0.51% in volume. The heat capacity at constant pressure adds T·V·α·C·α, which is 0.0555 k per atom at 300 K.

| T (K) | γ = αBV/Cv | α along a (10⁻⁶/K) | along b | along c | α volume | Volume over the static one (%) | Cp (J/(K mol of atoms)) |
| --- | --- | --- | --- | --- | --- | --- | --- |
| 30 | 1.368 | 7.67 | 32.45 | 20.06 | 53.80 | 0.595 | 6.863 |
| 40 | 1.214 | 9.80 | 35.52 | 23.73 | 62.63 | 0.654 | 9.008 |
| 50 | 1.111 | 11.37 | 37.51 | 26.18 | 68.73 | 0.720 | 10.811 |
| 75 | 0.960 | 13.82 | 40.31 | 29.73 | 77.90 | 0.904 | 14.210 |
| 100 | 0.876 | 15.19 | 41.71 | 31.58 | 82.79 | 1.106 | 16.577 |
| 125 | 0.823 | 16.04 | 42.51 | 32.67 | 85.70 | 1.317 | 18.298 |
| 150 | 0.787 | 16.61 | 43.04 | 33.36 | 87.58 | 1.533 | 19.587 |
| 200 | 0.742 | 17.31 | 43.69 | 34.16 | 89.79 | 1.977 | 21.350 |
| 250 | 0.717 | 17.72 | 44.09 | 34.59 | 91.00 | 2.430 | 22.476 |
| 300 | 0.701 | 17.98 | 44.35 | 34.86 | 91.74 | 2.887 | 23.245 |
| 350 | 0.690 | 18.15 | 44.53 | 35.03 | 92.23 | 3.347 | 23.800 |
| 400 | 0.683 | 18.27 | 44.66 | 35.16 | 92.57 | 3.809 | 24.220 |
| 450 | 0.678 | 18.36 | 44.75 | 35.25 | 92.81 | 4.272 | 24.550 |
| 500 | 0.674 | 18.42 | 44.83 | 35.32 | 92.99 | 4.737 | 24.819 |

Under 30 K the mesh is too coarse for the few modes that count. By 600 K the strain from warming has passed 1.7% in the mean or 3% in one direction, and a theory of first order gives no value.

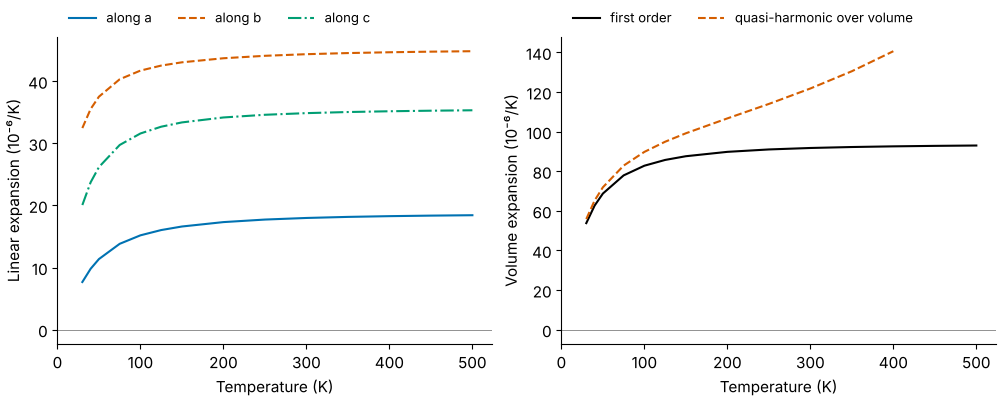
The coefficients of thermal expansion of ordering F3-4, along the conventional cell's axes to first order (left) and of its volume (right). The first-order curves end before the strain from warming passes 1.7% in the mean or 3% in one direction. The quasi-harmonic curve ends where its least free energy leaves the volumes in the fit, or at 1,000 K.

#### The quasi-harmonic approximation over volume

At each of these volumes the cell's shape and the atoms were relaxed in the static potential, and the phonons were calculated again. Energies are in meV per atom, the static one being measured from the static minimum.

| Change (%) | Volume (Å³/atom) | Static energy | Static pressure (GPa) | Lowest mode (THz) | Mean (THz) | Phonons' free energy at 0 K | 300 K | 600 K | 900 K | In the fit |
| --- | --- | --- | --- | --- | --- | --- | --- | --- | --- | --- |
| −3.5 | 28.144 | 1.24 | 0.413 | 0.07 | 5.351 | 33.20 | −39.25 | −192.30 | −384.61 | yes |
| −2.0 | 28.581 | 0.39 | 0.219 | 0.07 | 5.325 | 33.03 | −40.06 | −193.88 | −386.97 | yes |
| −1.0 | 28.873 | 0.09 | 0.104 | 0.07 | 5.309 | 32.93 | −40.59 | −194.93 | −388.54 | yes |
| 0.0 | 29.165 | 0.00 | 0.000 | 0.06 | 5.293 | 32.84 | −41.10 | −195.91 | −390.00 | yes |
| 1.0 | 29.456 | 0.09 | −0.095 | 0.06 | 5.279 | 32.75 | −41.58 | −196.85 | −391.39 | yes |
| 2.0 | 29.748 | 0.34 | −0.180 | 0.05 | 5.265 | 32.66 | −42.09 | −197.85 | −392.89 | yes |
| 3.5 | 30.185 | 0.99 | −0.293 | 0.05 | 5.246 | 32.55 | −42.85 | −199.36 | −395.14 | yes |
| 5.0 | 30.623 | 1.92 | −0.387 | 0.05 | 5.228 | 32.43 | −43.66 | −200.94 | −397.52 | yes |
| 7.0 | 31.206 | 3.52 | −0.488 | 0.02i | 5.208 | 32.31 | −44.59 | −202.78 | −400.25 | no |
| 9.5 | 31.935 | 5.97 | −0.579 | 0.07i | 5.187 | 32.17 | −45.81 | −205.19 | −403.86 | no |

Modes that are imaginary or under 0.1 THz are left out of the sums, and take their entropy with them. So the fit uses the longest run of volumes round the static one in which a real lowest mode keeps a third of its frequency, the share that is left out changes by under 0.05%, the cell relaxed, and the results lie on smooth curves.

The static energy is fitted by a third-order Birch–Murnaghan curve, which gives the calculated pressures within 0.01 GPa, and the phonons' free energy by a parabola, which misses it at 300 K by at most 0.031 meV per atom. Their sum F is least at the equilibrium volume. There B = V·∂²F/∂V², α = (∂s/∂V)/B with s the entropy, and Cp = Cv + T·V·B·α².

| T (K) | Volume (Å³/atom) | B (GPa) | α volume (10⁻⁶/K) | The same to first order | Cp (J/(K mol of atoms)) |
| --- | --- | --- | --- | --- | --- |
| 0 | 29.3140 | 9.8 | 0.0 | 0.0 | 0.000 |
| 50 | 29.3772 | 9.5 | 71.9 | 68.7 | 10.838 |
| 75 | 29.4342 | 9.3 | 82.8 | 77.9 | 14.237 |
| 100 | 29.4981 | 9.1 | 89.8 | 82.8 | 16.606 |
| 125 | 29.5662 | 8.9 | 94.9 | 85.7 | 18.331 |
| 150 | 29.6381 | 8.7 | 99.2 | 87.6 | 19.626 |
| 200 | 29.7912 | 8.3 | 106.7 | 89.8 | 21.412 |
| 250 | 29.9561 | 7.8 | 114.0 | 91.0 | 22.573 |
| 300 | 30.1333 | 7.4 | 121.8 | 91.7 | 23.395 |
| 350 | 30.3236 | 6.9 | 130.5 | 92.2 | 24.023 |
| 400 | 30.5293 | 6.4 | 140.6 | 92.6 | 24.542 |

By 450 K the least free energy has left the volumes in the fit, and no value is given.

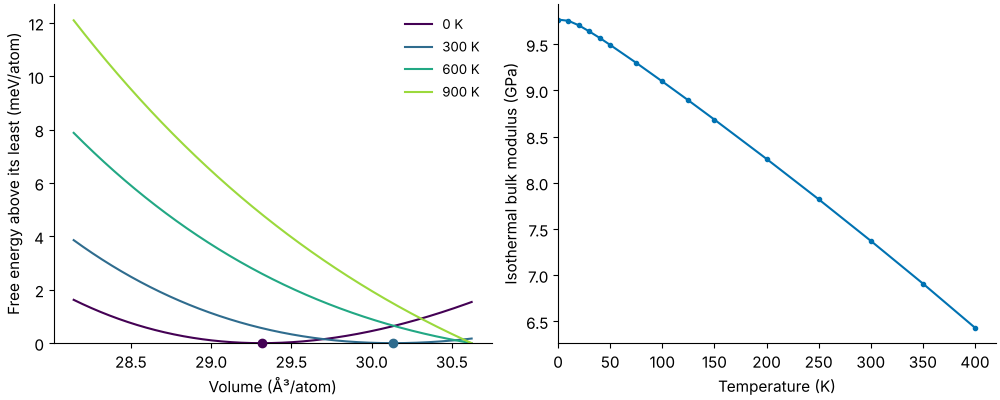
The fitted quasi-harmonic free energy of ordering F3-4 against volume, each curve measured from its own lowest value, with a dot on each minimum that lies inside the range (left). The bulk modulus is the curvature at the minimum (right).

#### Error bars

The first-order calculation was repeated with a supercell of 624 atoms, a mesh of 6×4×4 and strains of ±1.0%. Its lowest mode is 0.05i THz. At 300 K the two runs give the following.

| Run | α along a (10⁻⁶/K) | along b | along c | α volume | γ = αBV/Cv | Static B (GPa) | Cp (J/(K mol of atoms)) | Entropy (J/(K mol of atoms)) |
| --- | --- | --- | --- | --- | --- | --- | --- | --- |
| Main | 17.98 | 44.35 | 34.86 | 91.74 | 0.70 | 9.91 | 23.25 | 40.74 |
| Repeated | 16.61 | 44.41 | 37.78 | 92.57 | 0.71 | 9.95 | 23.25 | 40.74 |

The fit over volume was repeated without an outer volume.

| Fit | B (GPa) | α volume (10⁻⁶/K) |
| --- | --- | --- |
| All volumes | 7.37 | 121.78 |
| Without the smallest | 7.05 | 129.20 |
| Without the largest | 7.79 | 110.43 |

| Value | Source | Arithmetic | Change |
| --- | --- | --- | --- |
| Volume expansion, first order (10⁻⁶/K) | supercell, mesh and strain | 92.57 − 91.74 | 0.83 |
| Volume expansion, first order (10⁻⁶/K) | the two theories | 121.78 − 91.74 | 30.04 |
| Volume expansion, quasi-harmonic over volume (10⁻⁶/K) | the two theories | 91.74 − 121.78 | −30.04 |
| Volume expansion, quasi-harmonic over volume (10⁻⁶/K) | the fit's range | 110.43 − 121.78 | −11.35 |
| Grüneisen parameter, αBV/Cv | supercell, mesh and strain | 0.71 − 0.70 | 0.01 |
| Grüneisen parameter, αBV/Cv | the two theories | 30.04 × 0.0076, which is BV/Cv in 10⁶ K | 0.23 |
| Cp (J/(K mol of atoms)) | supercell, mesh and strain | 23.25 − 23.25 | 0.00 |
| Cp (J/(K mol of atoms)) | the expansion's bar | 2 × 30.05/91.74 × 0.46, which is Cp − Cv | 0.30 |
| Vibrational entropy (J/(K mol of atoms)) | supercell, mesh and strain | 40.74 − 40.74 | 0.00 |
| Static bulk modulus (GPa) | supercell, mesh and strain | 9.95 − 9.91 | 0.04 |
| Bulk modulus, quasi-harmonic over volume (GPa) | the fit's range | 7.79 − 7.37 | 0.42 |

A value's bar is the root of the sum of the squares of its changes, and at least one in the last place that is printed.

### Ordering F3-6

The ordering (P1, 52 atoms) was taken from DFT and relaxed again in the learned potential, since phonons need a structure at rest in the forces that are used. Its volume went from 29.328 to 29.182 Å³ per atom, a change of −0.5%, and the furthest that an atom moved within the cell was 0.066 Å. The conventional cell is then a = 7.573, b = 8.474 and c = 13.304 Å, with α = 71.7°, β = 77.9° and γ = 70.5°.

The force constants come from moving each of the 26 atoms of the primitive cell by ±0.02 Å along three axes, in a supercell of 1586 atoms whose shortest repeat is 37.1 Å. On a mesh of 10×10×6 wave vectors, which avoids Γ, the frequencies reach 26.55 THz and average 5.29 THz. The lowest is 0.08 THz, so none is imaginary.

The mesh's modes are spread as follows, per atom of the crystal. Each mode is divided among the elements by their shares of its kinetic energy.

| Frequency (THz) | All | O | Al | Cr | Ga | Br | Ag |
| --- | --- | --- | --- | --- | --- | --- | --- |
| 0.00 to 0.89 | 0.2614 | 0.0022 | 0.0049 | 0.0067 | 0.0130 | 0.1764 | 0.0583 |
| 0.89 to 1.77 | 0.5318 | 0.0032 | 0.0054 | 0.0085 | 0.0144 | 0.4125 | 0.0876 |
| 1.77 to 2.66 | 0.3283 | 0.0028 | 0.0051 | 0.0073 | 0.0296 | 0.2538 | 0.0297 |
| 2.66 to 3.54 | 0.3722 | 0.0042 | 0.0150 | 0.0089 | 0.0161 | 0.3162 | 0.0118 |
| 3.54 to 4.43 | 0.2755 | 0.0019 | 0.0024 | 0.0064 | 0.0151 | 0.2392 | 0.0106 |
| 4.43 to 5.31 | 0.1923 | 0.0017 | 0.0055 | 0.0024 | 0.0021 | 0.1561 | 0.0245 |
| 5.31 to 6.20 | 0.1538 | 0.0009 | 0.0011 | 0.0102 | 0.0190 | 0.1150 | 0.0077 |
| 6.20 to 7.08 | 0.0769 | 0.0023 | 0.0063 | 0.0321 | 0.0151 | 0.0210 | 0.0000 |
| 7.08 to 7.97 | 0.1382 | 0.0318 | 0.0015 | 0.0404 | 0.0164 | 0.0480 | 0.0002 |
| 7.97 to 8.85 | 0.1310 | 0.0212 | 0.0157 | 0.0370 | 0.0169 | 0.0401 | 0.0001 |
| 8.85 to 9.74 | 0.1169 | 0.0211 | 0.0011 | 0.0384 | 0.0295 | 0.0268 | 0.0001 |
| 9.74 to 10.62 | 0.0754 | 0.0030 | 0.0004 | 0.0163 | 0.0398 | 0.0159 | 0.0000 |
| 10.62 to 11.51 | 0.0385 | 0.0006 | 0.0313 | 0.0006 | 0.0001 | 0.0058 | 0.0000 |
| 11.51 to 12.39 | 0.0385 | 0.0012 | 0.0292 | 0.0026 | 0.0000 | 0.0054 | 0.0000 |
| 12.39 to 13.28 | 0.0385 | 0.0004 | 0.0315 | 0.0003 | 0.0000 | 0.0063 | 0.0000 |
| 13.28 to 14.16 | 0.0368 | 0.0023 | 0.0284 | 0.0013 | 0.0000 | 0.0048 | 0.0000 |
| 14.16 to 15.05 | 0.0401 | 0.0127 | 0.0187 | 0.0066 | 0.0000 | 0.0022 | 0.0000 |
| 16.82 to 17.70 | 0.0762 | 0.0511 | 0.0191 | 0.0048 | 0.0007 | 0.0005 | 0.0000 |
| 17.70 to 18.59 | 0.0008 | 0.0004 | 0.0003 | 0.0000 | 0.0000 | 0.0000 | 0.0000 |
| 22.13 to 23.01 | 0.0385 | 0.0354 | 0.0000 | 0.0001 | 0.0028 | 0.0001 | 0.0000 |
| 25.67 to 26.56 | 0.0385 | 0.0305 | 0.0079 | 0.0001 | 0.0000 | 0.0000 | 0.0000 |

#### Heat capacity and entropy

With x = hν/kT, a mode adds k·x²eˣ/(eˣ − 1)² to the heat capacity, k[x/(eˣ − 1) − ln(1 − e⁻ˣ)] to the entropy, and hν/2 + kT ln(1 − e⁻ˣ) to the free energy. These are averaged over the mesh, and given per atom. The mean square frequency is 53.42 THz², which corresponds to a Debye temperature of (h/k)·√(5⟨ν²⟩/3) = 453 K.

| T (K) | Free energy (meV) | Energy (meV) | Entropy (k) | Cv (k) | Cv (J/(g K)) |
| --- | --- | --- | --- | --- | --- |
| 0 | 32.83 | 32.83 | 0.0000 | 0.0000 | 0.0000 |
| 30 | 32.27 | 33.77 | 0.5794 | 0.8238 | 0.0977 |
| 40 | 31.66 | 34.59 | 0.8525 | 1.0800 | 0.1280 |
| 50 | 30.81 | 35.62 | 1.1173 | 1.2949 | 0.1535 |
| 75 | 27.73 | 38.87 | 1.7241 | 1.6991 | 0.2014 |
| 100 | 23.43 | 42.85 | 2.2536 | 1.9790 | 0.2346 |
| 125 | 18.07 | 47.35 | 2.7180 | 2.1809 | 0.2585 |
| 150 | 11.76 | 52.21 | 3.1295 | 2.3305 | 0.2763 |
| 200 | −3.28 | 62.73 | 3.8300 | 2.5322 | 0.3002 |
| 250 | −21.07 | 73.93 | 4.4096 | 2.6575 | 0.3150 |
| 300 | −41.16 | 85.57 | 4.9019 | 2.7401 | 0.3248 |
| 350 | −63.22 | 97.50 | 5.3288 | 2.7970 | 0.3316 |
| 400 | −87.01 | 109.65 | 5.7051 | 2.8377 | 0.3364 |
| 450 | −112.32 | 121.94 | 6.0411 | 2.8675 | 0.3399 |
| 500 | −139.02 | 134.35 | 6.3445 | 2.8901 | 0.3426 |
| 600 | −196.04 | 159.39 | 6.8744 | 2.9211 | 0.3463 |
| 700 | −257.27 | 184.66 | 7.3262 | 2.9407 | 0.3486 |
| 800 | −322.14 | 210.06 | 7.7198 | 2.9539 | 0.3502 |
| 900 | −390.19 | 235.56 | 8.0683 | 2.9632 | 0.3513 |
| 1000 | −461.09 | 261.12 | 8.3809 | 2.9699 | 0.3521 |

#### Stiffness

The cell was strained by ±0.6% in each of the six Voigt directions, with shears as engineering strains, and its atoms were relaxed each time. x, y and z are the Cartesian axes in which the conventional cell's unit vectors are a = (0.511, −0.860, −0.001), b = (−0.639, −0.769, 0.000), c = (−0.116, −0.311, −0.943). Stresses are in GPa, and positive in tension.

| Strain | xx | yy | zz | yz | xz | xy | Energy (meV/atom) | Largest shift (Å) |
| --- | --- | --- | --- | --- | --- | --- | --- | --- |
| +xx | 0.106 | 0.035 | 0.048 | 0.010 | −0.003 | −0.005 | 0.062 | 0.025 |
| −xx | −0.117 | −0.038 | −0.053 | −0.011 | 0.004 | 0.007 | 0.067 | 0.024 |
| +yy | 0.035 | 0.100 | 0.033 | −0.002 | 0.002 | −0.006 | 0.058 | 0.020 |
| −yy | −0.037 | −0.107 | −0.036 | 0.002 | −0.003 | 0.004 | 0.061 | 0.020 |
| +zz | 0.049 | 0.033 | 0.092 | −0.007 | −0.017 | −0.003 | 0.054 | 0.017 |
| −zz | −0.053 | −0.036 | −0.097 | 0.008 | 0.019 | 0.003 | 0.056 | 0.017 |
| +yz | 0.010 | −0.003 | −0.008 | 0.025 | 0.004 | 0.004 | 0.017 | 0.016 |
| −yz | −0.010 | 0.001 | 0.007 | −0.026 | −0.004 | −0.004 | 0.017 | 0.016 |
| +xz | −0.005 | 0.002 | −0.019 | 0.004 | 0.037 | 0.013 | 0.023 | 0.017 |
| −xz | 0.002 | −0.003 | 0.017 | −0.005 | −0.036 | −0.013 | 0.023 | 0.018 |
| +xy | −0.007 | −0.006 | −0.003 | 0.004 | 0.013 | 0.033 | 0.021 | 0.018 |
| −xy | 0.005 | 0.004 | 0.003 | −0.004 | −0.013 | −0.034 | 0.022 | 0.018 |

Each column of the stiffness is the difference between two such stresses over 0.012. So C₁₁ = (0.106 − (−0.117))/0.012 = 18.7 GPa. Making the matrix symmetric and giving it the relaxed structure's symmetry changes no entry by more than 0.1 GPa.

| C (GPa) | xx | yy | zz | yz | xz | xy |
| --- | --- | --- | --- | --- | --- | --- |
| xx | 18.7 | 6.0 | 8.4 | 1.7 | −0.6 | −1.0 |
| yy | 6.0 | 17.2 | 5.7 | −0.4 | 0.5 | −0.8 |
| zz | 8.4 | 5.7 | 15.8 | −1.3 | −3.0 | −0.5 |
| yz | 1.7 | −0.4 | −1.3 | 4.3 | 0.7 | 0.6 |
| xz | −0.6 | 0.5 | −3.0 | 0.7 | 6.1 | 2.2 |
| xy | −1.0 | −0.8 | −0.5 | 0.6 | 2.2 | 5.5 |

Its least eigenvalue is 2.8 GPa, so it resists every strain. Its inverse is the compliance S, and one over the sum of S's upper left nine entries is the static bulk modulus under even pressure, 9.9 GPa.

#### Grüneisen parameters

The force constants were calculated again in each of the twelve strained cells. A mode with eigenvector e and angular frequency ω then has γᵢ = −⟨e|∂D/∂εᵢ|e⟩/(2ω²) = −∂ln ω/∂εᵢ, where D is the dynamical matrix, and its volume parameter is the mean of γ along x, y and z. The optical modes at Γ are these. Modes within 0.005 THz share their mean. No separate long-range electric term is added to the phonons, so the splitting of longitudinal from transverse optical modes is missing at Γ and rough near it.

| Mode | THz | Mostly | γ xx | γ yy | γ zz | γ volume |
| --- | --- | --- | --- | --- | --- | --- |
| 4 | 0.61 | Br 85% | 4.46 | 0.59 | 1.78 | 2.28 |
| 5 | 0.68 | Ag 58% | −1.91 | 3.08 | 0.45 | 0.54 |
| 6 | 0.80 | Br 64% | 1.45 | 3.40 | 1.88 | 2.24 |
| 7 | 0.87 | Br 65% | 0.93 | 2.81 | 3.41 | 2.38 |
| 8 | 0.89 | Br 64% | 0.22 | 1.53 | 2.25 | 1.33 |
| 9 | 0.96 | Br 69% | 1.96 | 1.13 | 1.94 | 1.68 |
| 10 | 1.07 | Br 67% | −1.12 | 2.68 | 0.69 | 0.75 |
| 11 | 1.13 | Br 76% | 1.32 | 0.58 | 0.96 | 0.96 |
| 12 | 1.20 | Br 70% | 1.32 | 0.51 | 1.51 | 1.11 |
| 13 | 1.27 | Br 85% | 1.49 | 1.23 | 1.56 | 1.42 |
| 14 | 1.31 | Br 90% | 1.06 | 1.14 | 0.27 | 0.82 |
| 15 | 1.33 | Br 83% | 0.60 | 1.16 | 1.28 | 1.01 |
| 16 | 1.35 | Br 84% | 0.31 | 1.34 | 0.91 | 0.85 |
| 17 | 1.44 | Br 85% | 1.81 | 1.89 | 2.43 | 2.04 |
| 18 | 1.56 | Br 73% | 1.53 | 1.38 | 1.39 | 1.43 |
| 19 | 1.63 | Br 89% | 2.14 | 1.39 | 2.44 | 1.99 |
| 20 | 1.66 | Br 88% | 1.68 | 1.82 | 2.18 | 1.89 |
| 21 | 1.79 | Br 74% | 1.87 | 1.41 | 2.40 | 1.90 |
| 22 | 1.92 | Br 84% | 0.73 | 0.44 | 1.02 | 0.73 |
| 23 | 2.03 | Br 78% | 1.28 | 0.55 | 0.72 | 0.85 |
| 24 | 2.28 | Br 78% | 0.47 | −0.04 | −0.12 | 0.10 |
| 25 | 2.34 | Br 70% | 0.85 | 0.02 | 0.00 | 0.29 |
| 26 | 2.41 | Br 75% | 0.46 | 0.45 | 0.33 | 0.41 |
| 27 | 2.44 | Br 80% | 0.37 | 0.19 | 0.17 | 0.25 |
| 28 | 2.51 | Br 77% | 1.00 | −0.19 | 0.10 | 0.31 |
| 29 | 2.57 | Br 84% | 0.42 | 0.33 | 0.43 | 0.39 |
| 30 | 2.63 | Br 71% | 0.40 | −0.22 | 0.12 | 0.10 |
| 31 | 2.73 | Br 82% | 0.24 | 0.50 | 0.54 | 0.43 |
| 32 | 2.75 | Br 84% | 0.37 | 0.49 | 0.63 | 0.50 |
| 33 | 2.95 | Br 87% | 0.55 | 0.21 | 0.38 | 0.38 |
| 34 | 3.01 | Br 87% | 0.68 | 0.26 | 0.66 | 0.53 |
| 35 | 3.16 | Br 91% | 0.38 | 0.56 | 0.58 | 0.51 |
| 36 | 3.23 | Br 80% | 0.09 | 0.36 | 0.40 | 0.29 |
| 37 | 3.29 | Br 88% | 0.17 | 0.41 | 0.33 | 0.30 |
| 38 | 3.37 | Br 84% | 0.37 | 0.16 | 0.37 | 0.30 |
| 39 | 3.45 | Br 84% | 0.38 | 0.83 | 0.72 | 0.64 |
| 40 | 3.56 | Br 85% | 0.37 | 0.74 | 0.59 | 0.57 |
| 41 | 3.72 | Br 87% | 0.33 | 0.50 | 0.55 | 0.46 |
| 42 | 3.91 | Br 88% | 0.69 | 0.57 | 0.53 | 0.60 |
| 43 | 3.98 | Br 92% | 0.71 | 0.75 | 0.54 | 0.66 |
| 44 | 4.16 | Br 78% | 0.19 | 0.33 | 0.29 | 0.27 |
| 45 | 4.21 | Br 91% | 0.41 | 0.69 | 0.45 | 0.52 |
| 46 | 4.33 | Br 90% | 0.50 | 0.48 | 0.40 | 0.46 |
| 47 | 4.62 | Br 84% | 0.13 | 0.21 | 0.14 | 0.16 |
| 48 | 4.68 | Br 89% | 0.30 | 0.30 | 0.29 | 0.30 |
| 49 | 4.95 | Br 78% | 0.74 | 0.57 | 0.49 | 0.60 |
| 50 | 5.01 | Br 89% | 0.49 | 0.43 | 0.28 | 0.40 |
| 51 | 5.27 | Br 63% | 0.85 | 0.81 | 0.55 | 0.74 |
| 52 | 5.46 | Br 84% | 0.67 | 0.49 | 0.40 | 0.52 |
| 53 | 5.68 | Br 71% | 0.29 | 0.21 | 0.27 | 0.26 |
| 54 | 5.80 | Br 51% | 0.12 | 0.26 | 0.45 | 0.28 |
| 55 | 5.97 | Br 96% | 0.32 | 0.26 | 0.24 | 0.27 |
| 56 | 6.79 | Br 39% | 0.04 | −0.09 | 0.27 | 0.07 |
| 57 | 7.03 | Cr 71% | 0.09 | 0.29 | 0.33 | 0.24 |
| 58 | 7.17 | Br 54% | 0.16 | 0.28 | 0.13 | 0.19 |
| 59 | 7.36 | O 62% | 0.07 | 0.07 | 0.21 | 0.12 |
| 60 | 7.84 | Br 39% | 0.19 | 0.07 | 0.08 | 0.11 |
| 61 | 7.95 | Cr 51% | 0.13 | −0.02 | 0.29 | 0.13 |
| 62 | 8.09 | Cr 40% | 0.16 | 0.08 | 0.20 | 0.15 |
| 63 | 8.26 | Br 44% | 0.01 | 0.06 | 0.15 | 0.07 |
| 64 | 8.65 | Ga 37% | 0.18 | 0.07 | 0.15 | 0.13 |
| 65 | 8.97 | Cr 35% | 0.20 | 0.22 | 0.23 | 0.22 |
| 66 | 9.05 | Ga 36% | 0.21 | 0.18 | 0.25 | 0.21 |
| 67 | 9.26 | O 42% | 0.16 | 0.07 | 0.19 | 0.14 |
| 68 | 9.72 | Ga 57% | 0.15 | 0.06 | 0.15 | 0.12 |
| 69 | 10.40 | Ga 52% | 0.08 | 0.01 | −0.02 | 0.02 |
| 70 | 11.27 | Al 81% | 0.14 | 0.05 | −0.01 | 0.06 |
| 71 | 12.01 | Al 76% | 0.14 | 0.02 | −0.01 | 0.05 |
| 72 | 12.80 | Al 82% | 0.14 | 0.21 | 0.22 | 0.19 |
| 73 | 13.75 | Al 80% | 0.15 | 0.12 | 0.10 | 0.12 |
| 74 | 14.43 | Al 43% | 0.08 | 0.00 | 0.19 | 0.09 |
| 75 | 16.99 | O 76% | 0.19 | 0.13 | −0.07 | 0.08 |
| 76 | 17.67 | O 58% | 0.18 | 0.13 | −0.20 | 0.04 |
| 77 | 22.47 | O 92% | 0.12 | 0.11 | 0.11 | 0.11 |
| 78 | 26.32 | O 80% | 0.12 | 0.10 | 0.15 | 0.12 |

Over the whole mesh, with the branches numbered by frequency at each wave vector:

| Branch | Range (THz) | Mean γ | Its standard deviation | Heat capacity at 300 K (k) | Mostly |
| --- | --- | --- | --- | --- | --- |
| 1 | 0.08 to 0.49 | 1.68 | 1.23 | 0.993 | Br 71% |
| 2 | 0.11 to 0.58 | 1.98 | 0.92 | 1.000 | Br 70% |
| 3 | 0.16 to 0.65 | 2.18 | 0.86 | 0.999 | Br 71% |
| 4 | 0.53 to 0.72 | 1.86 | 0.84 | 0.999 | Br 66% |
| 5 | 0.62 to 0.82 | 1.65 | 0.88 | 0.999 | Br 61% |
| 6 | 0.70 to 0.87 | 1.98 | 0.70 | 0.999 | Br 66% |
| 7 | 0.78 to 0.94 | 1.93 | 0.63 | 0.998 | Br 67% |
| 8 | 0.83 to 1.00 | 1.88 | 0.61 | 0.998 | Br 70% |
| 9 | 0.94 to 1.10 | 1.37 | 0.56 | 0.998 | Br 66% |
| 10 | 1.03 to 1.17 | 1.42 | 0.40 | 0.997 | Br 69% |
| 11 | 1.08 to 1.21 | 1.29 | 0.36 | 0.997 | Br 76% |
| 12 | 1.18 to 1.25 | 1.19 | 0.35 | 0.997 | Br 78% |
| 13 | 1.23 to 1.32 | 1.21 | 0.30 | 0.997 | Br 85% |
| 14 | 1.27 to 1.37 | 1.25 | 0.34 | 0.996 | Br 84% |
| 15 | 1.31 to 1.42 | 1.13 | 0.25 | 0.996 | Br 86% |
| 16 | 1.35 to 1.48 | 1.31 | 0.32 | 0.996 | Br 84% |
| 17 | 1.41 to 1.55 | 1.37 | 0.28 | 0.995 | Br 84% |
| 18 | 1.46 to 1.61 | 1.52 | 0.36 | 0.995 | Br 81% |
| 19 | 1.52 to 1.64 | 1.53 | 0.28 | 0.995 | Br 79% |
| 20 | 1.59 to 1.72 | 1.47 | 0.23 | 0.994 | Br 74% |
| 21 | 1.68 to 1.84 | 1.47 | 0.22 | 0.993 | Br 71% |
| 22 | 1.84 to 1.95 | 0.88 | 0.15 | 0.992 | Br 82% |
| 23 | 1.94 to 2.09 | 1.07 | 0.17 | 0.991 | Br 76% |
| 24 | 2.23 to 2.36 | 0.33 | 0.11 | 0.989 | Br 74% |
| 25 | 2.31 to 2.40 | 0.37 | 0.07 | 0.988 | Br 73% |
| 26 | 2.40 to 2.48 | 0.42 | 0.04 | 0.987 | Br 74% |
| 27 | 2.44 to 2.54 | 0.25 | 0.05 | 0.987 | Br 78% |
| 28 | 2.51 to 2.63 | 0.32 | 0.04 | 0.986 | Br 81% |
| 29 | 2.56 to 2.66 | 0.41 | 0.07 | 0.986 | Br 84% |
| 30 | 2.63 to 2.70 | 0.29 | 0.07 | 0.985 | Br 80% |
| 31 | 2.66 to 2.73 | 0.38 | 0.04 | 0.985 | Br 83% |
| 32 | 2.73 to 2.77 | 0.39 | 0.05 | 0.984 | Br 83% |
| 33 | 2.88 to 2.98 | 0.29 | 0.06 | 0.982 | Br 86% |
| 34 | 2.97 to 3.04 | 0.39 | 0.05 | 0.981 | Br 88% |
| 35 | 3.14 to 3.17 | 0.45 | 0.03 | 0.979 | Br 89% |
| 36 | 3.22 to 3.30 | 0.23 | 0.07 | 0.978 | Br 81% |
| 37 | 3.26 to 3.33 | 0.33 | 0.06 | 0.977 | Br 89% |
| 38 | 3.37 to 3.48 | 0.49 | 0.11 | 0.975 | Br 85% |
| 39 | 3.45 to 3.55 | 0.56 | 0.06 | 0.974 | Br 84% |
| 40 | 3.56 to 3.59 | 0.54 | 0.03 | 0.973 | Br 85% |
| 41 | 3.70 to 3.79 | 0.38 | 0.06 | 0.971 | Br 85% |
| 42 | 3.82 to 3.91 | 0.72 | 0.08 | 0.969 | Br 88% |
| 43 | 3.93 to 3.98 | 0.71 | 0.04 | 0.967 | Br 91% |
| 44 | 4.11 to 4.19 | 0.38 | 0.06 | 0.964 | Br 88% |
| 45 | 4.20 to 4.25 | 0.37 | 0.10 | 0.963 | Br 83% |
| 46 | 4.29 to 4.36 | 0.41 | 0.03 | 0.961 | Br 87% |
| 47 | 4.53 to 4.64 | 0.24 | 0.04 | 0.956 | Br 87% |
| 48 | 4.65 to 4.71 | 0.26 | 0.05 | 0.955 | Br 86% |
| 49 | 4.93 to 4.97 | 0.44 | 0.07 | 0.949 | Br 87% |
| 50 | 4.97 to 5.02 | 0.46 | 0.05 | 0.948 | Br 85% |
| 51 | 5.26 to 5.28 | 0.74 | 0.01 | 0.943 | Br 62% |
| 52 | 5.40 to 5.47 | 0.53 | 0.01 | 0.939 | Br 80% |
| 53 | 5.63 to 5.68 | 0.24 | 0.01 | 0.935 | Br 73% |
| 54 | 5.78 to 5.80 | 0.25 | 0.02 | 0.931 | Br 49% |
| 55 | 5.92 to 5.97 | 0.25 | 0.01 | 0.928 | Br 96% |
| 56 | 6.74 to 6.81 | 0.07 | 0.00 | 0.908 | Br 41% |
| 57 | 7.03 to 7.08 | 0.22 | 0.01 | 0.900 | Cr 68% |
| 58 | 7.17 to 7.30 | 0.17 | 0.01 | 0.895 | Br 51% |
| 59 | 7.36 to 7.41 | 0.13 | 0.01 | 0.891 | O 57% |
| 60 | 7.69 to 7.87 | 0.12 | 0.01 | 0.881 | Br 39% |
| 61 | 7.92 to 8.02 | 0.12 | 0.04 | 0.875 | Cr 53% |
| 62 | 8.09 to 8.21 | 0.17 | 0.03 | 0.871 | Cr 34% |
| 63 | 8.26 to 8.41 | 0.08 | 0.01 | 0.864 | Br 43% |
| 64 | 8.65 to 8.80 | 0.14 | 0.01 | 0.853 | Ga 36% |
| 65 | 8.95 to 9.03 | 0.22 | 0.01 | 0.844 | Cr 32% |
| 66 | 9.07 to 9.34 | 0.21 | 0.01 | 0.837 | Ga 36% |
| 67 | 9.26 to 9.42 | 0.16 | 0.01 | 0.833 | Cr 39% |
| 68 | 9.73 to 10.04 | 0.13 | 0.01 | 0.816 | Ga 53% |
| 69 | 10.37 to 10.42 | 0.03 | 0.00 | 0.798 | Ga 53% |
| 70 | 11.04 to 11.39 | 0.05 | 0.01 | 0.772 | Al 81% |
| 71 | 12.01 to 12.11 | 0.05 | 0.01 | 0.740 | Al 76% |
| 72 | 12.81 to 13.12 | 0.18 | 0.01 | 0.708 | Al 82% |
| 73 | 13.75 to 14.18 | 0.13 | 0.01 | 0.672 | Al 77% |
| 74 | 14.43 to 14.50 | 0.08 | 0.00 | 0.652 | Al 45% |
| 75 | 16.92 to 17.31 | 0.10 | 0.01 | 0.558 | O 81% |
| 76 | 17.27 to 17.81 | 0.05 | 0.01 | 0.544 | O 53% |
| 77 | 22.47 to 22.69 | 0.12 | 0.00 | 0.373 | O 92% |
| 78 | 26.32 to 26.55 | 0.13 | 0.00 | 0.269 | O 79% |

#### Expansion to first order

Warming at a fixed cell builds up a thermal pressure, positive in compression, whose slope with temperature is Σ c·γᵢ/V over the modes, where c is a mode's heat capacity. Letting the cell yield turns that into α = S·Σ c·γ/V. At 300 K, Cv = 2.7401 k per atom and V = 29.182 Å³ per atom, so Cv/V = 1.2964 MPa/K.

| Direction | γ, weighted by heat capacity | Thermal pressure's slope (MPa/K) | α (10⁻⁶/K) |
| --- | --- | --- | --- |
| xx | 0.637 | 0.825 | 16.89 |
| yy | 0.738 | 0.956 | 38.92 |
| zz | 0.693 | 0.899 | 35.58 |
| yz | −0.001 | −0.001 | 2.21 |
| xz | −0.011 | −0.014 | 4.33 |
| xy | 0.066 | 0.086 | 25.56 |

The first three add up to a volume coefficient of 91.4×10⁻⁶/K, and the shears are engineering strains. The tensor's principal values are 10.9, 35.3, 45.2×10⁻⁶/K. Zero-point motion alone swells the static cell by 0.51% in volume. The heat capacity at constant pressure adds T·V·α·C·α, which is 0.0541 k per atom at 300 K.

| T (K) | γ = αBV/Cv | α along a (10⁻⁶/K) | along b | along c | α volume | Volume over the static one (%) | Cp (J/(K mol of atoms)) |
| --- | --- | --- | --- | --- | --- | --- | --- |
| 30 | 1.359 | 8.18 | 33.91 | 22.41 | 53.53 | 0.594 | 6.867 |
| 40 | 1.207 | 11.00 | 36.40 | 26.18 | 62.32 | 0.653 | 9.010 |
| 50 | 1.105 | 13.19 | 37.81 | 28.70 | 68.40 | 0.718 | 10.811 |
| 75 | 0.955 | 16.74 | 39.61 | 32.37 | 77.55 | 0.902 | 14.210 |
| 100 | 0.871 | 18.68 | 40.45 | 34.28 | 82.43 | 1.102 | 16.578 |
| 125 | 0.819 | 19.82 | 40.96 | 35.41 | 85.34 | 1.312 | 18.297 |
| 150 | 0.783 | 20.54 | 41.32 | 36.12 | 87.22 | 1.528 | 19.583 |
| 200 | 0.739 | 21.34 | 41.83 | 36.96 | 89.43 | 1.970 | 21.342 |
| 250 | 0.714 | 21.73 | 42.21 | 37.42 | 90.65 | 2.421 | 22.465 |
| 300 | 0.698 | 21.94 | 42.48 | 37.70 | 91.39 | 2.876 | 23.232 |
| 350 | 0.687 | 22.07 | 42.69 | 37.89 | 91.88 | 3.334 | 23.786 |
| 400 | 0.680 | 22.14 | 42.85 | 38.03 | 92.22 | 3.795 | 24.204 |
| 450 | 0.675 | 22.19 | 42.97 | 38.13 | 92.46 | 4.256 | 24.532 |
| 500 | 0.671 | 22.23 | 43.06 | 38.20 | 92.64 | 4.719 | 24.799 |

Under 30 K the mesh is too coarse for the few modes that count. By 600 K the strain from warming has passed 1.7% in the mean or 3% in one direction, and a theory of first order gives no value.

#### The quasi-harmonic approximation over volume

At each of these volumes the cell's shape and the atoms were relaxed in the static potential, and the phonons were calculated again. Energies are in meV per atom, the static one being measured from the static minimum.

| Change (%) | Volume (Å³/atom) | Static energy | Static pressure (GPa) | Lowest mode (THz) | Mean (THz) | Phonons' free energy at 0 K | 300 K | 600 K | 900 K | In the fit |
| --- | --- | --- | --- | --- | --- | --- | --- | --- | --- | --- |
| −3.5 | 28.161 | 1.24 | 0.413 | 0.09 | 5.351 | 33.19 | −39.31 | −192.41 | −384.78 | yes |
| −2.0 | 28.599 | 0.39 | 0.219 | 0.08 | 5.324 | 33.03 | −40.12 | −194.01 | −387.16 | yes |
| −1.0 | 28.890 | 0.09 | 0.104 | 0.08 | 5.308 | 32.93 | −40.64 | −195.03 | −388.69 | yes |
| 0.0 | 29.182 | 0.00 | 0.000 | 0.08 | 5.293 | 32.83 | −41.16 | −196.04 | −390.19 | yes |
| 1.0 | 29.474 | 0.09 | −0.094 | 0.07 | 5.279 | 32.75 | −41.67 | −197.04 | −391.68 | yes |
| 2.0 | 29.766 | 0.34 | −0.180 | 0.07 | 5.265 | 32.66 | −42.16 | −198.00 | −393.13 | yes |
| 3.5 | 30.204 | 0.99 | −0.292 | 0.06 | 5.246 | 32.54 | −42.92 | −199.50 | −395.36 | yes |
| 5.0 | 30.641 | 1.92 | −0.387 | 0.05 | 5.228 | 32.43 | −43.73 | −201.10 | −397.75 | yes |
| 7.0 | 31.225 | 3.52 | −0.487 | 0.05 | 5.208 | 32.31 | −44.70 | −203.00 | −400.59 | yes |
| 9.5 | 31.955 | 5.96 | −0.578 | 0.02i | 5.187 | 32.18 | −45.82 | −205.20 | −403.86 | no |

Modes that are imaginary or under 0.1 THz are left out of the sums, and take their entropy with them. So the fit uses the longest run of volumes round the static one in which a real lowest mode keeps a third of its frequency, the share that is left out changes by under 0.05%, the cell relaxed, and the results lie on smooth curves.

The static energy is fitted by a third-order Birch–Murnaghan curve, which gives the calculated pressures within 0.01 GPa, and the phonons' free energy by a parabola, which misses it at 300 K by at most 0.030 meV per atom. Their sum F is least at the equilibrium volume. There B = V·∂²F/∂V², α = (∂s/∂V)/B with s the entropy, and Cp = Cv + T·V·B·α².

| T (K) | Volume (Å³/atom) | B (GPa) | α volume (10⁻⁶/K) | The same to first order | Cp (J/(K mol of atoms)) |
| --- | --- | --- | --- | --- | --- |
| 0 | 29.3306 | 9.8 | 0.0 | 0.0 | 0.000 |
| 50 | 29.3942 | 9.5 | 72.2 | 68.4 | 10.842 |
| 75 | 29.4516 | 9.3 | 83.1 | 77.5 | 14.242 |
| 100 | 29.5160 | 9.1 | 90.0 | 82.4 | 16.613 |
| 125 | 29.5841 | 8.9 | 95.1 | 85.3 | 18.337 |
| 150 | 29.6561 | 8.7 | 99.2 | 87.2 | 19.630 |
| 200 | 29.8093 | 8.3 | 106.5 | 89.4 | 21.412 |
| 250 | 29.9740 | 7.8 | 113.4 | 90.6 | 22.570 |
| 300 | 30.1495 | 7.4 | 120.7 | 91.4 | 23.387 |
| 350 | 30.3379 | 7.0 | 128.7 | 91.9 | 24.007 |
| 400 | 30.5401 | 6.5 | 137.8 | 92.2 | 24.514 |
| 450 | 30.7592 | 6.0 | 148.4 | 92.5 | 24.959 |
| 500 | 30.9982 | 5.5 | 161.3 | 92.6 | 25.382 |

By 600 K the least free energy has left the volumes in the fit, and no value is given.

#### Error bars

The first-order calculation was repeated with a supercell of 598 atoms, a mesh of 8×8×4 and strains of ±1.0%. Its lowest mode is 0.12 THz. At 300 K the two runs give the following.

| Run | α along a (10⁻⁶/K) | along b | along c | α volume | γ = αBV/Cv | Static B (GPa) | Cp (J/(K mol of atoms)) | Entropy (J/(K mol of atoms)) |
| --- | --- | --- | --- | --- | --- | --- | --- | --- |
| Main | 21.94 | 42.48 | 37.70 | 91.39 | 0.70 | 9.90 | 23.23 | 40.76 |
| Repeated | 18.59 | 44.33 | 39.19 | 91.39 | 0.70 | 9.95 | 23.24 | 40.77 |

The fit over volume was repeated without an outer volume.

| Fit | B (GPa) | α volume (10⁻⁶/K) |
| --- | --- | --- |
| All volumes | 7.40 | 120.65 |
| Without the smallest | 7.30 | 122.31 |
| Without the largest | 7.38 | 121.77 |

| Value | Source | Arithmetic | Change |
| --- | --- | --- | --- |
| Volume expansion, first order (10⁻⁶/K) | supercell, mesh and strain | 91.39 − 91.39 | 0.00 |
| Volume expansion, first order (10⁻⁶/K) | the two theories | 120.65 − 91.39 | 29.26 |
| Volume expansion, quasi-harmonic over volume (10⁻⁶/K) | the two theories | 91.39 − 120.65 | −29.26 |
| Volume expansion, quasi-harmonic over volume (10⁻⁶/K) | the fit's range | 122.31 − 120.65 | 1.66 |
| Grüneisen parameter, αBV/Cv | supercell, mesh and strain | 0.70 − 0.70 | 0.00 |
| Grüneisen parameter, αBV/Cv | the two theories | 29.26 × 0.0076, which is BV/Cv in 10⁶ K | 0.22 |
| Cp (J/(K mol of atoms)) | supercell, mesh and strain | 23.24 − 23.23 | 0.01 |
| Cp (J/(K mol of atoms)) | the expansion's bar | 2 × 29.26/91.39 × 0.45, which is Cp − Cv | 0.29 |
| Vibrational entropy (J/(K mol of atoms)) | supercell, mesh and strain | 40.77 − 40.76 | 0.01 |
| Static bulk modulus (GPa) | supercell, mesh and strain | 9.95 − 9.90 | 0.05 |
| Bulk modulus, quasi-harmonic over volume (GPa) | the fit's range | 7.30 − 7.40 | −0.10 |

A value's bar is the root of the sum of the squares of its changes, and at least one in the last place that is printed.

### Ordering F3-21

The ordering (P1, 52 atoms) was taken from DFT and relaxed again in the learned potential, since phonons need a structure at rest in the forces that are used. Its volume went from 29.213 to 29.194 Å³ per atom, a change of −0.1%, and the furthest that an atom moved within the cell was 0.076 Å. The conventional cell is then a = 9.274, b = 13.120 and c = 13.328 Å, with α = 71.1°, β = 83.4° and γ = 83.2°.

The force constants come from moving each of the 52 atoms of the primitive cell by ±0.02 Å along three axes, in a supercell of 1560 atoms whose shortest repeat is 36.2 Å. On a mesh of 8×6×6 wave vectors, which avoids Γ, the frequencies reach 25.13 THz and average 5.29 THz. The lowest is 0.06 THz, so none is imaginary.

The mesh's modes are spread as follows, per atom of the crystal. Each mode is divided among the elements by their shares of its kinetic energy.

| Frequency (THz) | All | O | Ag | Cr | Al | Ga | Br |
| --- | --- | --- | --- | --- | --- | --- | --- |
| 0.00 to 0.84 | 0.2361 | 0.0020 | 0.0541 | 0.0060 | 0.0042 | 0.0123 | 0.1575 |
| 0.84 to 1.68 | 0.5246 | 0.0032 | 0.0849 | 0.0088 | 0.0059 | 0.0138 | 0.4081 |
| 1.68 to 2.51 | 0.2760 | 0.0022 | 0.0322 | 0.0057 | 0.0027 | 0.0232 | 0.2099 |
| 2.51 to 3.35 | 0.3884 | 0.0043 | 0.0105 | 0.0075 | 0.0149 | 0.0282 | 0.3229 |
| 3.35 to 4.19 | 0.2548 | 0.0018 | 0.0149 | 0.0084 | 0.0025 | 0.0043 | 0.2229 |
| 4.19 to 5.03 | 0.2432 | 0.0021 | 0.0119 | 0.0032 | 0.0053 | 0.0140 | 0.2066 |
| 5.03 to 5.87 | 0.1538 | 0.0008 | 0.0217 | 0.0036 | 0.0013 | 0.0100 | 0.1165 |
| 5.87 to 6.70 | 0.0769 | 0.0003 | 0.0001 | 0.0172 | 0.0023 | 0.0157 | 0.0412 |
| 6.70 to 7.54 | 0.0769 | 0.0021 | 0.0000 | 0.0333 | 0.0011 | 0.0090 | 0.0313 |
| 7.54 to 8.38 | 0.1538 | 0.0507 | 0.0001 | 0.0560 | 0.0053 | 0.0027 | 0.0390 |
| 8.38 to 9.22 | 0.1429 | 0.0110 | 0.0001 | 0.0315 | 0.0092 | 0.0504 | 0.0407 |
| 9.22 to 10.05 | 0.0879 | 0.0142 | 0.0001 | 0.0235 | 0.0023 | 0.0276 | 0.0202 |
| 10.05 to 10.89 | 0.0577 | 0.0007 | 0.0000 | 0.0048 | 0.0368 | 0.0067 | 0.0088 |
| 10.89 to 11.73 | 0.0192 | 0.0003 | 0.0000 | 0.0015 | 0.0121 | 0.0024 | 0.0029 |
| 12.57 to 13.41 | 0.0962 | 0.0066 | 0.0000 | 0.0116 | 0.0624 | 0.0063 | 0.0092 |
| 13.41 to 14.24 | 0.0577 | 0.0028 | 0.0000 | 0.0021 | 0.0438 | 0.0008 | 0.0082 |
| 15.92 to 16.76 | 0.0450 | 0.0371 | 0.0000 | 0.0035 | 0.0032 | 0.0011 | 0.0002 |
| 16.76 to 17.60 | 0.0319 | 0.0259 | 0.0000 | 0.0025 | 0.0026 | 0.0009 | 0.0001 |
| 24.30 to 25.14 | 0.0769 | 0.0626 | 0.0000 | 0.0001 | 0.0127 | 0.0014 | 0.0001 |

#### Heat capacity and entropy

With x = hν/kT, a mode adds k·x²eˣ/(eˣ − 1)² to the heat capacity, k[x/(eˣ − 1) − ln(1 − e⁻ˣ)] to the entropy, and hν/2 + kT ln(1 − e⁻ˣ) to the free energy. These are averaged over the mesh, and given per atom. The mean square frequency is 53.40 THz², which corresponds to a Debye temperature of (h/k)·√(5⟨ν²⟩/3) = 453 K.

| T (K) | Free energy (meV) | Energy (meV) | Entropy (k) | Cv (k) | Cv (J/(g K)) |
| --- | --- | --- | --- | --- | --- |
| 0 | 32.84 | 32.84 | 0.0000 | 0.0000 | 0.0000 |
| 30 | 32.28 | 33.78 | 0.5818 | 0.8252 | 0.0978 |
| 40 | 31.66 | 34.60 | 0.8553 | 1.0809 | 0.1281 |
| 50 | 30.80 | 35.63 | 1.1202 | 1.2953 | 0.1535 |
| 75 | 27.72 | 38.88 | 1.7269 | 1.6982 | 0.2013 |
| 100 | 23.42 | 42.86 | 2.2560 | 1.9777 | 0.2344 |
| 125 | 18.05 | 47.35 | 2.7202 | 2.1797 | 0.2584 |
| 150 | 11.74 | 52.22 | 3.1315 | 2.3297 | 0.2762 |
| 200 | −3.32 | 62.73 | 3.8319 | 2.5319 | 0.3001 |
| 250 | −21.11 | 73.92 | 4.4114 | 2.6574 | 0.3150 |
| 300 | −41.21 | 85.56 | 4.9037 | 2.7401 | 0.3248 |
| 350 | −63.27 | 97.50 | 5.3306 | 2.7970 | 0.3316 |
| 400 | −87.07 | 109.64 | 5.7069 | 2.8376 | 0.3364 |
| 450 | −112.39 | 121.94 | 6.0429 | 2.8675 | 0.3399 |
| 500 | −139.10 | 134.34 | 6.3463 | 2.8901 | 0.3426 |
| 600 | −196.13 | 159.39 | 6.8762 | 2.9211 | 0.3463 |
| 700 | −257.38 | 184.66 | 7.3280 | 2.9407 | 0.3486 |
| 800 | −322.26 | 210.06 | 7.7216 | 2.9539 | 0.3502 |
| 900 | −390.33 | 235.55 | 8.0701 | 2.9632 | 0.3513 |
| 1000 | −461.24 | 261.12 | 8.3827 | 2.9699 | 0.3521 |

#### Stiffness

The cell was strained by ±0.6% in each of the six Voigt directions, with shears as engineering strains, and its atoms were relaxed each time. x, y and z are the Cartesian axes in which the conventional cell's unit vectors are a = (1.000, −0.001, 0.001), b = (0.119, 0.993, 0.001), c = (0.115, 0.312, 0.943). Stresses are in GPa, and positive in tension.

| Strain | xx | yy | zz | yz | xz | xy | Energy (meV/atom) | Largest shift (Å) |
| --- | --- | --- | --- | --- | --- | --- | --- | --- |
| +xx | 0.107 | 0.035 | 0.049 | 0.010 | −0.003 | −0.005 | 0.063 | 0.025 |
| −xx | −0.118 | −0.038 | −0.053 | −0.011 | 0.004 | 0.007 | 0.067 | 0.024 |
| +yy | 0.036 | 0.099 | 0.033 | −0.003 | 0.002 | −0.005 | 0.058 | 0.020 |
| −yy | −0.037 | −0.106 | −0.035 | 0.002 | −0.003 | 0.004 | 0.061 | 0.020 |
| +zz | 0.049 | 0.032 | 0.093 | −0.007 | −0.016 | −0.002 | 0.055 | 0.017 |
| −zz | −0.053 | −0.035 | −0.097 | 0.007 | 0.019 | 0.003 | 0.056 | 0.017 |
| +yz | 0.010 | −0.003 | −0.007 | 0.025 | 0.004 | 0.004 | 0.017 | 0.017 |
| −yz | −0.010 | 0.002 | 0.007 | −0.025 | −0.004 | −0.004 | 0.017 | 0.016 |
| +xz | −0.005 | 0.002 | −0.018 | 0.004 | 0.036 | 0.013 | 0.023 | 0.017 |
| −xz | 0.002 | −0.003 | 0.017 | −0.005 | −0.036 | −0.013 | 0.023 | 0.017 |
| +xy | −0.006 | −0.005 | −0.003 | 0.004 | 0.013 | 0.033 | 0.021 | 0.018 |
| −xy | 0.005 | 0.004 | 0.003 | −0.004 | −0.013 | −0.034 | 0.021 | 0.018 |

Each column of the stiffness is the difference between two such stresses over 0.012. So C₁₁ = (0.107 − (−0.118))/0.012 = 18.8 GPa. Making the matrix symmetric and giving it the relaxed structure's symmetry changes no entry by more than 0.1 GPa.

| C (GPa) | xx | yy | zz | yz | xz | xy |
| --- | --- | --- | --- | --- | --- | --- |
| xx | 18.8 | 6.1 | 8.5 | 1.7 | −0.6 | −1.0 |
| yy | 6.1 | 17.2 | 5.7 | −0.4 | 0.5 | −0.8 |
| zz | 8.5 | 5.7 | 15.8 | −1.2 | −2.9 | −0.5 |
| yz | 1.7 | −0.4 | −1.2 | 4.2 | 0.7 | 0.6 |
| xz | −0.6 | 0.5 | −2.9 | 0.7 | 6.0 | 2.1 |
| xy | −1.0 | −0.8 | −0.5 | 0.6 | 2.1 | 5.5 |

Its least eigenvalue is 2.8 GPa, so it resists every strain. Its inverse is the compliance S, and one over the sum of S's upper left nine entries is the static bulk modulus under even pressure, 9.9 GPa.

#### Grüneisen parameters

The force constants were calculated again in each of the twelve strained cells. A mode with eigenvector e and angular frequency ω then has γᵢ = −⟨e|∂D/∂εᵢ|e⟩/(2ω²) = −∂ln ω/∂εᵢ, where D is the dynamical matrix, and its volume parameter is the mean of γ along x, y and z. The optical modes at Γ are these. Modes within 0.005 THz share their mean. No separate long-range electric term is added to the phonons, so the splitting of longitudinal from transverse optical modes is missing at Γ and rough near it.

| Mode | THz | Mostly | γ xx | γ yy | γ zz | γ volume |
| --- | --- | --- | --- | --- | --- | --- |
| 4 | 0.39 | Br 61% | 0.44 | 1.50 | −1.46 | 0.16 |
| 5 | 0.48 | Br 90% | −2.08 | 3.72 | 1.36 | 1.00 |
| 6 | 0.54 | Br 82% | 3.26 | 4.24 | 1.06 | 2.85 |
| 7 | 0.60 | Br 84% | 4.72 | 0.76 | 1.94 | 2.48 |
| 8 | 0.66 | Br 50% | 0.41 | 0.84 | −0.62 | 0.21 |
| 9 | 0.67 | Ag 57% | −1.03 | 2.58 | 0.31 | 0.62 |
| 10 | 0.79 | Br 68% | 2.31 | 2.93 | 2.35 | 2.53 |
| 11 | 0.79 | Br 72% | 2.31 | 2.93 | 2.35 | 2.53 |
| 12 | 0.82 | Br 54% | 1.83 | 1.30 | 1.10 | 1.41 |
| 13 | 0.86 | Br 64% | 1.10 | 3.30 | 2.98 | 2.46 |
| 14 | 0.87 | Br 66% | 1.40 | 3.03 | 2.43 | 2.29 |
| 15 | 0.89 | Br 66% | 0.60 | 1.19 | 1.92 | 1.24 |
| 16 | 0.95 | Br 76% | 0.90 | 3.43 | 2.40 | 2.24 |
| 17 | 0.97 | Br 68% | 1.91 | 1.13 | 1.72 | 1.59 |
| 18 | 0.98 | Br 63% | 0.85 | 1.12 | 0.79 | 0.92 |
| 19 | 1.06 | Br 66% | −0.68 | 2.62 | 0.10 | 0.68 |
| 20 | 1.13 | Br 77% | 1.46 | 0.58 | 0.91 | 0.98 |
| 21 | 1.16 | Br 64% | 1.52 | 1.50 | 1.63 | 1.55 |
| 22 | 1.19 | Br 72% | 1.36 | 0.54 | 1.49 | 1.13 |
| 23 | 1.21 | Br 85% | 0.87 | 0.10 | 0.64 | 0.54 |
| 24 | 1.26 | Br 77% | 1.69 | 1.71 | 1.83 | 1.74 |
| 25 | 1.27 | Br 82% | 1.32 | 1.15 | 1.96 | 1.48 |
| 26 | 1.28 | Br 90% | 1.55 | 1.36 | 1.76 | 1.56 |
| 27 | 1.29 | Br 72% | 1.80 | 1.29 | 2.27 | 1.78 |
| 28 | 1.31 | Br 93% | 1.63 | 0.89 | 0.63 | 1.05 |
| 29 | 1.33 | Br 85% | 0.42 | 1.37 | 0.81 | 0.87 |
| 30 | 1.35 | Br 83% | 0.38 | 1.52 | 0.97 | 0.96 |
| 31 | 1.40 | Br 90% | 0.88 | 1.25 | 1.02 | 1.05 |
| 32 | 1.43 | Br 86% | 1.64 | 1.91 | 2.13 | 1.89 |
| 33 | 1.48 | Br 84% | 0.88 | 1.35 | 1.28 | 1.17 |
| 34 | 1.55 | Br 81% | 1.36 | 1.32 | 1.66 | 1.45 |
| 35 | 1.57 | Br 91% | 1.47 | 1.26 | 1.52 | 1.42 |
| 36 | 1.58 | Br 77% | 1.47 | 1.26 | 1.52 | 1.42 |
| 37 | 1.61 | Br 74% | 0.72 | 1.44 | 1.01 | 1.06 |
| 38 | 1.62 | Br 82% | 2.04 | 1.62 | 2.04 | 1.90 |
| 39 | 1.65 | Br 70% | 1.88 | 1.41 | 1.96 | 1.75 |
| 40 | 1.65 | Br 87% | 1.88 | 1.41 | 1.96 | 1.75 |
| 41 | 1.67 | Br 62% | 1.24 | 1.39 | 1.05 | 1.23 |
| 42 | 1.80 | Br 76% | 1.81 | 1.42 | 2.27 | 1.83 |
| 43 | 1.90 | Br 81% | 0.84 | 0.51 | 1.01 | 0.79 |
| 44 | 1.93 | Br 76% | 1.25 | 0.75 | 1.11 | 1.04 |
| 45 | 1.96 | Br 79% | 1.09 | 1.04 | 0.83 | 0.99 |
| 46 | 2.04 | Br 79% | 1.32 | 0.60 | 0.61 | 0.85 |
| 47 | 2.24 | Br 78% | 0.58 | 0.04 | −0.17 | 0.15 |
| 48 | 2.28 | Br 69% | 0.96 | 0.22 | 0.51 | 0.56 |
| 49 | 2.30 | Br 70% | 0.82 | 0.09 | 0.13 | 0.35 |
| 50 | 2.37 | Br 72% | 0.71 | 0.12 | 0.15 | 0.33 |
| 51 | 2.39 | Br 74% | 0.36 | 0.42 | 0.44 | 0.41 |
| 52 | 2.42 | Br 82% | 0.68 | 0.01 | 0.02 | 0.24 |
| 53 | 2.46 | Br 76% | 0.32 | 0.54 | 0.55 | 0.47 |
| 54 | 2.52 | Br 85% | 0.89 | 0.06 | −0.07 | 0.29 |
| 55 | 2.55 | Br 84% | 0.43 | 0.10 | 0.16 | 0.23 |
| 56 | 2.56 | Br 82% | 0.31 | 0.34 | 0.25 | 0.30 |
| 57 | 2.60 | Br 87% | 0.52 | 0.32 | 0.52 | 0.45 |
| 58 | 2.64 | Br 81% | 0.69 | 0.06 | 0.06 | 0.27 |
| 59 | 2.68 | Br 87% | 0.39 | 0.55 | 0.30 | 0.41 |
| 60 | 2.69 | Br 87% | 0.26 | 0.43 | 0.62 | 0.44 |
| 61 | 2.71 | Br 90% | 0.77 | 0.28 | 0.29 | 0.44 |
| 62 | 2.78 | Br 85% | 0.42 | 0.71 | 0.64 | 0.59 |
| 63 | 2.84 | Br 72% | 0.50 | −0.19 | 0.31 | 0.21 |
| 64 | 2.88 | Br 78% | 0.64 | −0.29 | 0.37 | 0.24 |
| 65 | 2.90 | Br 68% | 0.13 | 0.15 | 0.14 | 0.14 |
| 66 | 2.93 | Br 71% | 0.10 | 0.16 | 0.22 | 0.16 |
| 67 | 2.95 | Br 83% | 0.27 | 0.25 | 0.32 | 0.28 |
| 68 | 3.05 | Br 81% | 0.41 | 0.13 | 0.43 | 0.33 |
| 69 | 3.07 | Br 85% | 0.29 | 0.40 | 0.59 | 0.43 |
| 70 | 3.11 | Br 81% | −0.29 | 1.01 | 0.33 | 0.35 |
| 71 | 3.17 | Br 90% | 0.35 | 0.20 | 0.40 | 0.32 |
| 72 | 3.17 | Br 89% | 0.35 | 0.20 | 0.40 | 0.32 |
| 73 | 3.20 | Br 89% | 0.32 | 0.39 | 0.54 | 0.42 |
| 74 | 3.25 | Br 93% | 0.38 | 0.43 | 0.55 | 0.45 |
| 75 | 3.33 | Br 83% | 0.38 | 0.19 | 0.32 | 0.30 |
| 76 | 3.44 | Br 87% | 0.44 | 0.72 | 0.66 | 0.61 |
| 77 | 3.51 | Br 82% | 0.23 | 0.58 | 0.70 | 0.50 |
| 78 | 3.57 | Br 83% | 0.36 | 0.77 | 0.64 | 0.59 |
| 79 | 3.60 | Br 85% | 0.30 | 0.66 | 0.60 | 0.52 |
| 80 | 3.62 | Br 85% | 0.32 | 0.69 | 0.62 | 0.54 |
| 81 | 3.75 | Br 90% | 0.42 | 0.54 | 0.64 | 0.54 |
| 82 | 3.81 | Br 86% | 0.42 | 0.47 | 0.68 | 0.52 |
| 83 | 3.88 | Br 88% | 0.99 | 0.79 | 0.72 | 0.84 |
| 84 | 3.89 | Br 91% | 0.66 | 0.51 | 0.72 | 0.63 |
| 85 | 3.94 | Br 93% | 0.75 | 0.48 | 0.56 | 0.60 |
| 86 | 3.96 | Br 90% | 0.67 | 0.79 | 0.60 | 0.69 |
| 87 | 4.15 | Br 91% | 0.37 | 0.37 | 0.44 | 0.39 |
| 88 | 4.20 | Br 91% | 0.34 | 0.61 | 0.43 | 0.46 |
| 89 | 4.25 | Br 89% | 0.39 | 0.53 | 0.53 | 0.48 |
| 90 | 4.32 | Br 88% | 0.45 | 0.45 | 0.36 | 0.42 |
| 91 | 4.39 | Br 78% | 0.11 | 0.20 | 0.19 | 0.17 |
| 92 | 4.41 | Br 81% | 0.16 | 0.19 | 0.22 | 0.19 |
| 93 | 4.45 | Br 82% | 0.18 | 0.24 | 0.20 | 0.21 |
| 94 | 4.46 | Br 83% | 0.31 | 0.28 | 0.26 | 0.28 |
| 95 | 4.58 | Br 87% | 0.09 | 0.06 | 0.19 | 0.11 |
| 96 | 4.67 | Br 90% | 0.23 | 0.26 | 0.28 | 0.26 |
| 97 | 4.93 | Br 75% | 0.78 | 0.62 | 0.53 | 0.64 |
| 98 | 4.94 | Br 77% | 0.76 | 0.60 | 0.47 | 0.61 |
| 99 | 4.96 | Br 91% | 0.50 | 0.40 | 0.29 | 0.40 |
| 100 | 5.00 | Br 95% | 0.43 | 0.35 | 0.19 | 0.32 |
| 101 | 5.27 | Br 60% | 0.97 | 0.72 | 0.55 | 0.75 |
| 102 | 5.28 | Br 63% | 0.90 | 0.81 | 0.53 | 0.75 |
| 103 | 5.42 | Br 78% | 0.78 | 0.48 | 0.41 | 0.56 |
| 104 | 5.46 | Br 84% | 0.69 | 0.48 | 0.42 | 0.53 |
| 105 | 5.74 | Br 80% | 0.27 | 0.18 | 0.32 | 0.26 |
| 106 | 5.78 | Br 81% | 0.24 | 0.22 | 0.28 | 0.25 |
| 107 | 5.80 | Br 78% | 0.29 | 0.26 | 0.31 | 0.29 |
| 108 | 5.82 | Br 83% | 0.28 | 0.26 | 0.31 | 0.28 |
| 109 | 6.09 | Br 60% | 0.09 | 0.33 | 0.47 | 0.30 |
| 110 | 6.24 | Br 53% | 0.10 | −0.06 | 0.19 | 0.08 |
| 111 | 6.25 | Br 49% | 0.12 | −0.05 | 0.20 | 0.09 |
| 112 | 6.25 | Br 52% | 0.12 | −0.05 | 0.20 | 0.09 |
| 113 | 7.25 | Br 42% | 0.11 | 0.22 | 0.19 | 0.18 |
| 114 | 7.28 | Cr 43% | 0.13 | 0.21 | 0.21 | 0.18 |
| 115 | 7.34 | Cr 47% | 0.14 | 0.19 | 0.20 | 0.18 |
| 116 | 7.39 | Cr 42% | 0.15 | 0.22 | 0.20 | 0.19 |
| 117 | 7.69 | O 44% | 0.21 | 0.10 | 0.29 | 0.20 |
| 118 | 7.71 | Cr 40% | 0.18 | 0.10 | 0.33 | 0.21 |
| 119 | 7.74 | O 45% | 0.21 | 0.11 | 0.33 | 0.22 |
| 120 | 7.78 | O 41% | 0.19 | 0.13 | 0.31 | 0.21 |
| 121 | 7.83 | O 36% | 0.04 | −0.05 | 0.17 | 0.05 |
| 122 | 7.84 | Cr 40% | 0.05 | −0.04 | 0.16 | 0.06 |
| 123 | 8.03 | Cr 41% | 0.06 | −0.02 | 0.17 | 0.07 |
| 124 | 8.12 | Cr 45% | 0.06 | −0.02 | 0.19 | 0.08 |
| 125 | 8.40 | Ga 34% | 0.08 | 0.01 | 0.06 | 0.05 |
| 126 | 8.60 | Ga 44% | 0.17 | 0.08 | 0.05 | 0.10 |
| 127 | 8.65 | Ga 43% | 0.16 | 0.10 | 0.05 | 0.10 |
| 128 | 8.77 | Ga 42% | 0.21 | 0.18 | 0.06 | 0.15 |
| 129 | 9.00 | Cr 31% | 0.18 | 0.19 | 0.24 | 0.20 |
| 130 | 9.04 | Cr 31% | 0.21 | 0.23 | 0.25 | 0.23 |
| 131 | 9.09 | Ga 33% | 0.22 | 0.24 | 0.27 | 0.24 |
| 132 | 9.18 | Cr 29% | 0.17 | 0.17 | 0.23 | 0.19 |
| 133 | 9.26 | Cr 39% | 0.21 | 0.08 | 0.21 | 0.16 |
| 134 | 9.40 | Cr 31% | 0.16 | 0.17 | 0.20 | 0.17 |
| 135 | 9.53 | Cr 30% | 0.16 | 0.15 | 0.20 | 0.17 |
| 136 | 9.88 | Ga 57% | 0.17 | 0.09 | 0.15 | 0.14 |
| 137 | 10.67 | Al 63% | 0.06 | 0.05 | 0.08 | 0.06 |
| 138 | 10.70 | Al 63% | 0.06 | 0.06 | 0.09 | 0.07 |
| 139 | 10.71 | Al 64% | 0.06 | 0.08 | 0.09 | 0.08 |
| 140 | 10.98 | Al 64% | 0.14 | −0.08 | 0.01 | 0.02 |
| 141 | 12.77 | Al 67% | 0.15 | 0.06 | 0.05 | 0.09 |
| 142 | 12.86 | Al 64% | 0.14 | 0.05 | 0.05 | 0.08 |
| 143 | 12.96 | Al 75% | 0.11 | 0.15 | 0.14 | 0.13 |
| 144 | 12.98 | Al 61% | 0.13 | 0.04 | 0.03 | 0.06 |
| 145 | 13.33 | Al 59% | 0.11 | 0.10 | 0.08 | 0.10 |
| 146 | 13.92 | Al 75% | 0.07 | 0.03 | 0.07 | 0.06 |
| 147 | 14.00 | Al 76% | 0.06 | 0.04 | 0.08 | 0.06 |
| 148 | 14.08 | Al 76% | 0.08 | 0.08 | 0.10 | 0.09 |
| 149 | 16.52 | O 83% | 0.19 | 0.13 | −0.10 | 0.08 |
| 150 | 16.56 | O 82% | 0.19 | 0.10 | −0.04 | 0.08 |
| 151 | 16.71 | O 82% | 0.18 | 0.10 | −0.07 | 0.07 |
| 152 | 17.14 | O 80% | 0.19 | 0.14 | −0.11 | 0.07 |
| 153 | 24.69 | O 82% | 0.13 | 0.11 | 0.13 | 0.13 |
| 154 | 24.71 | O 82% | 0.14 | 0.12 | 0.12 | 0.13 |
| 155 | 24.79 | O 82% | 0.13 | 0.11 | 0.13 | 0.12 |
| 156 | 24.97 | O 80% | 0.12 | 0.09 | 0.13 | 0.12 |

Over the whole mesh, with the branches numbered by frequency at each wave vector:

| Branch | Range (THz) | Mean γ | Its standard deviation | Heat capacity at 300 K (k) | Mostly |
| --- | --- | --- | --- | --- | --- |
| 1 | 0.06 to 0.45 | 2.23 | 1.02 | 0.986 | Br 71% |
| 2 | 0.10 to 0.48 | 1.69 | 1.04 | 1.000 | Br 70% |
| 3 | 0.20 to 0.55 | 2.18 | 0.96 | 1.000 | Br 69% |
| 4 | 0.38 to 0.58 | 2.04 | 0.92 | 0.999 | Br 70% |
| 5 | 0.43 to 0.61 | 2.24 | 0.79 | 0.999 | Br 72% |
| 6 | 0.52 to 0.63 | 2.00 | 0.62 | 0.999 | Br 68% |
| 7 | 0.55 to 0.66 | 2.09 | 0.70 | 0.999 | Br 68% |
| 8 | 0.57 to 0.69 | 1.74 | 0.82 | 0.999 | Br 61% |
| 9 | 0.65 to 0.72 | 1.31 | 0.84 | 0.999 | Br 57% |
| 10 | 0.69 to 0.78 | 1.87 | 0.71 | 0.999 | Br 65% |
| 11 | 0.71 to 0.82 | 2.00 | 0.71 | 0.999 | Br 67% |
| 12 | 0.74 to 0.87 | 1.96 | 0.61 | 0.999 | Br 65% |
| 13 | 0.78 to 0.91 | 1.84 | 0.70 | 0.998 | Br 67% |
| 14 | 0.82 to 0.93 | 2.01 | 0.55 | 0.998 | Br 70% |
| 15 | 0.87 to 0.99 | 1.97 | 0.55 | 0.998 | Br 70% |
| 16 | 0.91 to 1.00 | 1.69 | 0.58 | 0.998 | Br 69% |
| 17 | 0.95 to 1.04 | 1.38 | 0.53 | 0.998 | Br 65% |
| 18 | 0.98 to 1.10 | 1.53 | 0.51 | 0.998 | Br 69% |
| 19 | 1.02 to 1.13 | 1.38 | 0.47 | 0.998 | Br 69% |
| 20 | 1.06 to 1.16 | 1.50 | 0.30 | 0.997 | Br 71% |
| 21 | 1.11 to 1.19 | 1.38 | 0.39 | 0.997 | Br 74% |
| 22 | 1.14 to 1.21 | 1.31 | 0.36 | 0.997 | Br 76% |
| 23 | 1.18 to 1.23 | 1.06 | 0.41 | 0.997 | Br 78% |
| 24 | 1.20 to 1.26 | 1.14 | 0.37 | 0.997 | Br 77% |
| 25 | 1.23 to 1.28 | 1.22 | 0.32 | 0.997 | Br 85% |
| 26 | 1.25 to 1.30 | 1.25 | 0.29 | 0.997 | Br 87% |
| 27 | 1.28 to 1.32 | 1.30 | 0.34 | 0.996 | Br 86% |
| 28 | 1.30 to 1.35 | 1.23 | 0.32 | 0.996 | Br 84% |
| 29 | 1.32 to 1.37 | 1.16 | 0.27 | 0.996 | Br 83% |
| 30 | 1.34 to 1.40 | 1.14 | 0.23 | 0.996 | Br 85% |
| 31 | 1.37 to 1.43 | 1.27 | 0.24 | 0.996 | Br 86% |
| 32 | 1.38 to 1.46 | 1.41 | 0.29 | 0.996 | Br 84% |
| 33 | 1.41 to 1.49 | 1.37 | 0.23 | 0.996 | Br 83% |
| 34 | 1.43 to 1.55 | 1.42 | 0.20 | 0.995 | Br 83% |
| 35 | 1.46 to 1.57 | 1.58 | 0.34 | 0.995 | Br 81% |
| 36 | 1.50 to 1.60 | 1.58 | 0.31 | 0.995 | Br 82% |
| 37 | 1.53 to 1.62 | 1.53 | 0.25 | 0.995 | Br 81% |
| 38 | 1.55 to 1.64 | 1.36 | 0.21 | 0.994 | Br 77% |
| 39 | 1.60 to 1.69 | 1.42 | 0.21 | 0.994 | Br 74% |
| 40 | 1.62 to 1.72 | 1.44 | 0.25 | 0.994 | Br 76% |
| 41 | 1.67 to 1.77 | 1.52 | 0.19 | 0.994 | Br 71% |
| 42 | 1.74 to 1.85 | 1.42 | 0.22 | 0.993 | Br 75% |
| 43 | 1.83 to 1.91 | 0.78 | 0.11 | 0.993 | Br 82% |
| 44 | 1.85 to 1.94 | 0.99 | 0.11 | 0.992 | Br 82% |
| 45 | 1.96 to 2.07 | 1.12 | 0.12 | 0.991 | Br 76% |
| 46 | 1.99 to 2.10 | 0.95 | 0.14 | 0.991 | Br 78% |
| 47 | 2.18 to 2.26 | 0.32 | 0.10 | 0.990 | Br 70% |
| 48 | 2.23 to 2.31 | 0.36 | 0.11 | 0.989 | Br 72% |
| 49 | 2.28 to 2.37 | 0.34 | 0.04 | 0.989 | Br 72% |
| 50 | 2.36 to 2.39 | 0.32 | 0.04 | 0.988 | Br 73% |
| 51 | 2.38 to 2.42 | 0.37 | 0.06 | 0.988 | Br 76% |
| 52 | 2.42 to 2.45 | 0.32 | 0.07 | 0.987 | Br 79% |
| 53 | 2.44 to 2.46 | 0.38 | 0.05 | 0.987 | Br 79% |
| 54 | 2.48 to 2.52 | 0.28 | 0.03 | 0.987 | Br 83% |
| 55 | 2.54 to 2.55 | 0.24 | 0.02 | 0.986 | Br 82% |
| 56 | 2.56 to 2.61 | 0.35 | 0.03 | 0.986 | Br 83% |
| 57 | 2.59 to 2.64 | 0.39 | 0.05 | 0.986 | Br 84% |
| 58 | 2.62 to 2.66 | 0.37 | 0.05 | 0.985 | Br 83% |
| 59 | 2.65 to 2.68 | 0.38 | 0.04 | 0.985 | Br 84% |
| 60 | 2.68 to 2.72 | 0.43 | 0.03 | 0.985 | Br 86% |
| 61 | 2.70 to 2.73 | 0.45 | 0.03 | 0.984 | Br 89% |
| 62 | 2.73 to 2.78 | 0.46 | 0.04 | 0.984 | Br 88% |
| 63 | 2.78 to 2.86 | 0.21 | 0.04 | 0.983 | Br 77% |
| 64 | 2.81 to 2.89 | 0.18 | 0.04 | 0.983 | Br 79% |
| 65 | 2.90 to 2.92 | 0.17 | 0.03 | 0.982 | Br 68% |
| 66 | 2.92 to 2.95 | 0.16 | 0.02 | 0.982 | Br 69% |
| 67 | 2.95 to 3.00 | 0.27 | 0.04 | 0.981 | Br 84% |
| 68 | 3.00 to 3.05 | 0.28 | 0.05 | 0.981 | Br 82% |
| 69 | 3.04 to 3.09 | 0.37 | 0.04 | 0.980 | Br 82% |
| 70 | 3.07 to 3.11 | 0.37 | 0.03 | 0.980 | Br 81% |
| 71 | 3.14 to 3.20 | 0.30 | 0.05 | 0.979 | Br 90% |
| 72 | 3.17 to 3.21 | 0.38 | 0.04 | 0.978 | Br 90% |
| 73 | 3.20 to 3.24 | 0.43 | 0.03 | 0.978 | Br 90% |
| 74 | 3.22 to 3.26 | 0.44 | 0.03 | 0.978 | Br 92% |
| 75 | 3.33 to 3.43 | 0.45 | 0.07 | 0.976 | Br 84% |
| 76 | 3.41 to 3.46 | 0.58 | 0.04 | 0.975 | Br 86% |
| 77 | 3.44 to 3.52 | 0.53 | 0.04 | 0.974 | Br 83% |
| 78 | 3.57 to 3.59 | 0.56 | 0.02 | 0.973 | Br 83% |
| 79 | 3.59 to 3.62 | 0.56 | 0.02 | 0.973 | Br 84% |
| 80 | 3.61 to 3.63 | 0.57 | 0.02 | 0.972 | Br 84% |
| 81 | 3.74 to 3.77 | 0.51 | 0.03 | 0.970 | Br 90% |
| 82 | 3.77 to 3.83 | 0.41 | 0.06 | 0.970 | Br 87% |
| 83 | 3.85 to 3.90 | 0.83 | 0.08 | 0.969 | Br 90% |
| 84 | 3.88 to 3.93 | 0.70 | 0.07 | 0.968 | Br 91% |
| 85 | 3.91 to 3.95 | 0.68 | 0.05 | 0.968 | Br 91% |
| 86 | 3.94 to 3.98 | 0.69 | 0.03 | 0.967 | Br 91% |
| 87 | 4.12 to 4.17 | 0.41 | 0.03 | 0.964 | Br 92% |
| 88 | 4.17 to 4.24 | 0.44 | 0.04 | 0.963 | Br 91% |
| 89 | 4.24 to 4.29 | 0.41 | 0.05 | 0.962 | Br 87% |
| 90 | 4.30 to 4.34 | 0.42 | 0.03 | 0.961 | Br 89% |
| 91 | 4.38 to 4.41 | 0.21 | 0.02 | 0.960 | Br 80% |
| 92 | 4.41 to 4.44 | 0.23 | 0.03 | 0.959 | Br 81% |
| 93 | 4.44 to 4.49 | 0.25 | 0.02 | 0.959 | Br 81% |
| 94 | 4.46 to 4.52 | 0.25 | 0.04 | 0.958 | Br 82% |
| 95 | 4.57 to 4.61 | 0.16 | 0.02 | 0.956 | Br 88% |
| 96 | 4.61 to 4.67 | 0.23 | 0.02 | 0.955 | Br 89% |
| 97 | 4.93 to 4.95 | 0.63 | 0.04 | 0.950 | Br 75% |
| 98 | 4.94 to 4.96 | 0.51 | 0.06 | 0.949 | Br 82% |
| 99 | 4.96 to 4.98 | 0.46 | 0.09 | 0.949 | Br 88% |
| 100 | 4.98 to 5.00 | 0.34 | 0.03 | 0.948 | Br 95% |
| 101 | 5.26 to 5.27 | 0.75 | 0.01 | 0.943 | Br 61% |
| 102 | 5.26 to 5.28 | 0.74 | 0.01 | 0.943 | Br 61% |
| 103 | 5.41 to 5.44 | 0.54 | 0.01 | 0.940 | Br 79% |
| 104 | 5.44 to 5.47 | 0.54 | 0.00 | 0.939 | Br 82% |
| 105 | 5.73 to 5.77 | 0.25 | 0.01 | 0.932 | Br 80% |
| 106 | 5.76 to 5.79 | 0.26 | 0.01 | 0.932 | Br 79% |
| 107 | 5.78 to 5.81 | 0.27 | 0.02 | 0.931 | Br 81% |
| 108 | 5.79 to 5.82 | 0.27 | 0.01 | 0.931 | Br 82% |
| 109 | 6.09 to 6.09 | 0.30 | 0.00 | 0.924 | Br 59% |
| 110 | 6.24 to 6.25 | 0.08 | 0.00 | 0.921 | Br 52% |
| 111 | 6.24 to 6.25 | 0.09 | 0.01 | 0.921 | Br 51% |
| 112 | 6.25 to 6.27 | 0.10 | 0.00 | 0.920 | Br 52% |
| 113 | 7.25 to 7.28 | 0.17 | 0.01 | 0.895 | Cr 43% |
| 114 | 7.28 to 7.33 | 0.18 | 0.01 | 0.894 | Cr 43% |
| 115 | 7.31 to 7.37 | 0.19 | 0.01 | 0.893 | Cr 44% |
| 116 | 7.39 to 7.49 | 0.19 | 0.01 | 0.890 | Cr 43% |
| 117 | 7.68 to 7.71 | 0.19 | 0.01 | 0.883 | O 41% |
| 118 | 7.71 to 7.74 | 0.21 | 0.02 | 0.882 | O 40% |
| 119 | 7.73 to 7.76 | 0.21 | 0.01 | 0.881 | O 41% |
| 120 | 7.75 to 7.78 | 0.22 | 0.01 | 0.881 | O 40% |
| 121 | 7.82 to 7.84 | 0.05 | 0.01 | 0.879 | Cr 36% |
| 122 | 7.84 to 7.86 | 0.07 | 0.01 | 0.878 | Cr 38% |
| 123 | 8.02 to 8.06 | 0.08 | 0.01 | 0.873 | Cr 42% |
| 124 | 8.09 to 8.19 | 0.07 | 0.01 | 0.870 | Cr 45% |
| 125 | 8.41 to 8.43 | 0.05 | 0.00 | 0.862 | Ga 34% |
| 126 | 8.60 to 8.65 | 0.10 | 0.01 | 0.855 | Ga 43% |
| 127 | 8.65 to 8.72 | 0.11 | 0.01 | 0.854 | Ga 43% |
| 128 | 8.70 to 8.77 | 0.13 | 0.01 | 0.852 | Ga 43% |
| 129 | 8.94 to 9.01 | 0.21 | 0.00 | 0.844 | Cr 30% |
| 130 | 9.00 to 9.04 | 0.22 | 0.00 | 0.843 | Cr 29% |
| 131 | 9.06 to 9.10 | 0.24 | 0.00 | 0.841 | Ga 36% |
| 132 | 9.17 to 9.25 | 0.20 | 0.00 | 0.837 | Cr 39% |
| 133 | 9.26 to 9.43 | 0.18 | 0.01 | 0.833 | Cr 33% |
| 134 | 9.38 to 9.50 | 0.18 | 0.01 | 0.830 | Cr 30% |
| 135 | 9.48 to 9.61 | 0.18 | 0.00 | 0.826 | Cr 30% |
| 136 | 9.88 to 9.96 | 0.14 | 0.00 | 0.814 | Ga 55% |
| 137 | 10.65 to 10.68 | 0.07 | 0.00 | 0.789 | Al 64% |
| 138 | 10.69 to 10.71 | 0.07 | 0.00 | 0.788 | Al 64% |
| 139 | 10.71 to 10.76 | 0.08 | 0.00 | 0.787 | Al 63% |
| 140 | 10.98 to 11.01 | 0.03 | 0.00 | 0.778 | Al 63% |
| 141 | 12.73 to 12.84 | 0.08 | 0.01 | 0.714 | Al 66% |
| 142 | 12.85 to 12.89 | 0.09 | 0.02 | 0.711 | Al 66% |
| 143 | 12.88 to 12.97 | 0.09 | 0.01 | 0.709 | Al 65% |
| 144 | 12.98 to 13.13 | 0.09 | 0.02 | 0.704 | Al 67% |
| 145 | 13.33 to 13.35 | 0.10 | 0.00 | 0.693 | Al 60% |
| 146 | 13.93 to 14.00 | 0.06 | 0.00 | 0.670 | Al 75% |
| 147 | 14.00 to 14.08 | 0.07 | 0.00 | 0.668 | Al 75% |
| 148 | 14.05 to 14.24 | 0.09 | 0.00 | 0.664 | Al 77% |
| 149 | 16.44 to 16.62 | 0.08 | 0.00 | 0.576 | O 83% |
| 150 | 16.53 to 16.80 | 0.08 | 0.00 | 0.571 | O 82% |
| 151 | 16.68 to 16.88 | 0.08 | 0.00 | 0.567 | O 82% |
| 152 | 16.82 to 17.20 | 0.08 | 0.00 | 0.561 | O 81% |
| 153 | 24.67 to 24.73 | 0.12 | 0.00 | 0.312 | O 82% |
| 154 | 24.71 to 24.77 | 0.13 | 0.00 | 0.311 | O 82% |
| 155 | 24.79 to 24.90 | 0.13 | 0.00 | 0.308 | O 81% |
| 156 | 24.98 to 25.13 | 0.12 | 0.00 | 0.303 | O 80% |

#### Expansion to first order

Warming at a fixed cell builds up a thermal pressure, positive in compression, whose slope with temperature is Σ c·γᵢ/V over the modes, where c is a mode's heat capacity. Letting the cell yield turns that into α = S·Σ c·γ/V. At 300 K, Cv = 2.7401 k per atom and V = 29.194 Å³ per atom, so Cv/V = 1.2958 MPa/K.

| Direction | γ, weighted by heat capacity | Thermal pressure's slope (MPa/K) | α (10⁻⁶/K) |
| --- | --- | --- | --- |
| xx | 0.664 | 0.860 | 19.16 |
| yy | 0.724 | 0.938 | 36.74 |
| zz | 0.690 | 0.894 | 36.25 |
| yz | 0.003 | 0.004 | 1.29 |
| xz | 0.019 | 0.024 | 11.76 |
| xy | 0.076 | 0.098 | 24.58 |

The first three add up to a volume coefficient of 92.2×10⁻⁶/K, and the shears are engineering strains. The tensor's principal values are 11.8, 35.8, 44.5×10⁻⁶/K. Zero-point motion alone swells the static cell by 0.51% in volume. The heat capacity at constant pressure adds T·V·α·C·α, which is 0.0546 k per atom at 300 K.

| T (K) | γ = αBV/Cv | α along a (10⁻⁶/K) | along b | along c | α volume | Volume over the static one (%) | Cp (J/(K mol of atoms)) |
| --- | --- | --- | --- | --- | --- | --- | --- |
| 30 | 1.379 | 8.84 | 28.69 | 23.20 | 54.40 | 0.595 | 6.878 |
| 40 | 1.223 | 11.07 | 31.45 | 26.92 | 63.17 | 0.654 | 9.018 |
| 50 | 1.118 | 12.66 | 33.24 | 29.42 | 69.22 | 0.721 | 10.814 |
| 75 | 0.965 | 15.11 | 35.76 | 33.10 | 78.33 | 0.906 | 14.204 |
| 100 | 0.880 | 16.46 | 37.03 | 35.04 | 83.20 | 1.109 | 16.568 |
| 125 | 0.827 | 17.28 | 37.76 | 36.19 | 86.11 | 1.321 | 18.290 |
| 150 | 0.790 | 17.84 | 38.24 | 36.94 | 87.99 | 1.539 | 19.578 |
| 200 | 0.745 | 18.52 | 38.83 | 37.82 | 90.20 | 1.985 | 21.342 |
| 250 | 0.720 | 18.91 | 39.18 | 38.31 | 91.41 | 2.439 | 22.467 |
| 300 | 0.704 | 19.15 | 39.41 | 38.61 | 92.15 | 2.898 | 23.236 |
| 350 | 0.693 | 19.32 | 39.57 | 38.82 | 92.64 | 3.360 | 23.791 |
| 400 | 0.685 | 19.43 | 39.68 | 38.96 | 92.97 | 3.824 | 24.209 |
| 450 | 0.680 | 19.51 | 39.77 | 39.07 | 93.21 | 4.290 | 24.538 |
| 500 | 0.676 | 19.57 | 39.84 | 39.15 | 93.39 | 4.756 | 24.806 |

Under 30 K the mesh is too coarse for the few modes that count. By 600 K the strain from warming has passed 1.7% in the mean or 3% in one direction, and a theory of first order gives no value.

#### The quasi-harmonic approximation over volume

At each of these volumes the cell's shape and the atoms were relaxed in the static potential, and the phonons were calculated again. Energies are in meV per atom, the static one being measured from the static minimum.

| Change (%) | Volume (Å³/atom) | Static energy | Static pressure (GPa) | Lowest mode (THz) | Mean (THz) | Phonons' free energy at 0 K | 300 K | 600 K | 900 K | In the fit |
| --- | --- | --- | --- | --- | --- | --- | --- | --- | --- | --- |
| −3.5 | 28.172 | 1.24 | 0.413 | 0.07 | 5.352 | 33.20 | −39.34 | −192.48 | −384.88 | yes |
| −2.0 | 28.610 | 0.39 | 0.219 | 0.07 | 5.326 | 33.04 | −40.15 | −194.07 | −387.25 | yes |
| −1.0 | 28.902 | 0.09 | 0.104 | 0.07 | 5.309 | 32.94 | −40.68 | −195.11 | −388.81 | yes |
| 0.0 | 29.194 | 0.00 | 0.000 | 0.07 | 5.294 | 32.84 | −41.19 | −196.10 | −390.28 | yes |
| 1.0 | 29.486 | 0.09 | −0.095 | 0.06 | 5.280 | 32.75 | −41.69 | −197.08 | −391.74 | yes |
| 2.0 | 29.778 | 0.34 | −0.180 | 0.06 | 5.266 | 32.67 | −42.18 | −198.04 | −393.18 | yes |
| 3.5 | 30.216 | 0.99 | −0.292 | 0.06 | 5.247 | 32.55 | −42.94 | −199.53 | −395.40 | yes |
| 5.0 | 30.653 | 1.92 | −0.386 | 0.04 | 5.229 | 32.44 | −43.71 | −201.05 | −397.68 | yes |
| 7.0 | 31.237 | 3.52 | −0.487 | 0.03 | 5.209 | 32.32 | −44.67 | −202.94 | −400.50 | yes |
| 9.5 | 31.967 | 5.96 | −0.578 | 0.04i | 5.188 | 32.19 | −45.86 | −205.29 | −404.00 | no |

Modes that are imaginary or under 0.1 THz are left out of the sums, and take their entropy with them. So the fit uses the longest run of volumes round the static one in which a real lowest mode keeps a third of its frequency, the share that is left out changes by under 0.05%, the cell relaxed, and the results lie on smooth curves.

The static energy is fitted by a third-order Birch–Murnaghan curve, which gives the calculated pressures within 0.01 GPa, and the phonons' free energy by a parabola, which misses it at 300 K by at most 0.018 meV per atom. Their sum F is least at the equilibrium volume. There B = V·∂²F/∂V², α = (∂s/∂V)/B with s the entropy, and Cp = Cv + T·V·B·α².

| T (K) | Volume (Å³/atom) | B (GPa) | α volume (10⁻⁶/K) | The same to first order | Cp (J/(K mol of atoms)) |
| --- | --- | --- | --- | --- | --- |
| 0 | 29.3421 | 9.8 | 0.0 | 0.0 | 0.000 |
| 50 | 29.4050 | 9.5 | 71.4 | 69.2 | 10.842 |
| 75 | 29.4617 | 9.3 | 82.0 | 78.3 | 14.231 |
| 100 | 29.5245 | 9.1 | 88.6 | 83.2 | 16.597 |
| 125 | 29.5920 | 8.9 | 93.4 | 86.1 | 18.321 |
| 150 | 29.6625 | 8.7 | 97.3 | 88.0 | 19.615 |
| 200 | 29.8127 | 8.3 | 103.9 | 90.2 | 21.395 |
| 250 | 29.9721 | 7.9 | 110.0 | 91.4 | 22.546 |
| 300 | 30.1422 | 7.5 | 116.3 | 92.2 | 23.353 |
| 350 | 30.3230 | 7.1 | 123.1 | 92.6 | 23.958 |
| 400 | 30.5162 | 6.7 | 130.7 | 93.0 | 24.445 |
| 450 | 30.7231 | 6.2 | 139.4 | 93.2 | 24.863 |
| 500 | 30.9453 | 5.8 | 149.5 | 93.4 | 25.246 |

By 600 K the least free energy has left the volumes in the fit, and no value is given.

#### Error bars

The first-order calculation was repeated with a supercell of 624 atoms, a mesh of 6×4×4 and strains of ±1.0%. Its lowest mode is 0.06i THz. At 300 K the two runs give the following.

| Run | α along a (10⁻⁶/K) | along b | along c | α volume | γ = αBV/Cv | Static B (GPa) | Cp (J/(K mol of atoms)) | Entropy (J/(K mol of atoms)) |
| --- | --- | --- | --- | --- | --- | --- | --- | --- |
| Main | 19.15 | 39.41 | 38.61 | 92.15 | 0.70 | 9.89 | 23.24 | 40.77 |
| Repeated | 18.59 | 39.83 | 38.75 | 91.59 | 0.70 | 9.94 | 23.24 | 40.77 |

The fit over volume was repeated without an outer volume.

| Fit | B (GPa) | α volume (10⁻⁶/K) |
| --- | --- | --- |
| All volumes | 7.53 | 116.32 |
| Without the smallest | 7.44 | 117.80 |
| Without the largest | 7.57 | 115.75 |

| Value | Source | Arithmetic | Change |
| --- | --- | --- | --- |
| Volume expansion, first order (10⁻⁶/K) | supercell, mesh and strain | 91.59 − 92.15 | −0.56 |
| Volume expansion, first order (10⁻⁶/K) | the two theories | 116.32 − 92.15 | 24.17 |
| Volume expansion, quasi-harmonic over volume (10⁻⁶/K) | the two theories | 92.15 − 116.32 | −24.17 |
| Volume expansion, quasi-harmonic over volume (10⁻⁶/K) | the fit's range | 117.80 − 116.32 | 1.48 |
| Grüneisen parameter, αBV/Cv | supercell, mesh and strain | 0.70 − 0.70 | 0.00 |
| Grüneisen parameter, αBV/Cv | the two theories | 24.17 × 0.0076, which is BV/Cv in 10⁶ K | 0.18 |
| Cp (J/(K mol of atoms)) | supercell, mesh and strain | 23.24 − 23.24 | 0.00 |
| Cp (J/(K mol of atoms)) | the expansion's bar | 2 × 24.18/92.15 × 0.45, which is Cp − Cv | 0.24 |
| Vibrational entropy (J/(K mol of atoms)) | supercell, mesh and strain | 40.77 − 40.77 | 0.00 |
| Static bulk modulus (GPa) | supercell, mesh and strain | 9.94 − 9.89 | 0.05 |
| Bulk modulus, quasi-harmonic over volume (GPa) | the fit's range | 7.44 − 7.53 | −0.09 |

A value's bar is the root of the sum of the squares of its changes, and at least one in the last place that is printed.

### Ordering F3-1

The ordering (P-1, 26 atoms) was taken from DFT and relaxed again in the learned potential, since phonons need a structure at rest in the forces that are used. Its volume went from 29.326 to 29.146 Å³ per atom, a change of −0.6%, and the furthest that an atom moved within the cell was 0.071 Å. The conventional cell is then a = 7.580, b = 8.476 and c = 13.255 Å, with α = 71.8°, β = 78.1° and γ = 70.6°.

The force constants come from moving each of the 26 atoms of the primitive cell by ±0.02 Å along three axes, in a supercell of 1378 atoms whose shortest repeat is 37.7 Å. On a mesh of 10×10×6 wave vectors, which avoids Γ, the frequencies reach 25.33 THz and average 5.29 THz. The lowest is 0.10 THz, so none is imaginary.

The mesh's modes are spread as follows, per atom of the crystal. Each mode is divided among the elements by their shares of its kinetic energy.

| Frequency (THz) | All | O | Al | Cr | Ga | Br | Ag |
| --- | --- | --- | --- | --- | --- | --- | --- |
| 0.00 to 0.84 | 0.2364 | 0.0020 | 0.0047 | 0.0062 | 0.0115 | 0.1616 | 0.0504 |
| 0.84 to 1.69 | 0.5283 | 0.0031 | 0.0044 | 0.0086 | 0.0173 | 0.4066 | 0.0882 |
| 1.69 to 2.53 | 0.2476 | 0.0023 | 0.0039 | 0.0064 | 0.0182 | 0.1878 | 0.0290 |
| 2.53 to 3.38 | 0.4181 | 0.0044 | 0.0155 | 0.0067 | 0.0300 | 0.3453 | 0.0162 |
| 3.38 to 4.22 | 0.2595 | 0.0015 | 0.0024 | 0.0087 | 0.0050 | 0.2285 | 0.0134 |
| 4.22 to 5.07 | 0.2332 | 0.0021 | 0.0052 | 0.0030 | 0.0141 | 0.1974 | 0.0114 |
| 5.07 to 5.91 | 0.1538 | 0.0007 | 0.0012 | 0.0044 | 0.0125 | 0.1135 | 0.0216 |
| 5.91 to 6.75 | 0.0769 | 0.0002 | 0.0017 | 0.0149 | 0.0154 | 0.0446 | 0.0001 |
| 6.75 to 7.60 | 0.0769 | 0.0032 | 0.0008 | 0.0290 | 0.0106 | 0.0332 | 0.0001 |
| 7.60 to 8.44 | 0.1929 | 0.0502 | 0.0077 | 0.0665 | 0.0182 | 0.0502 | 0.0002 |
| 8.44 to 9.29 | 0.0881 | 0.0159 | 0.0042 | 0.0356 | 0.0150 | 0.0174 | 0.0000 |
| 9.29 to 10.13 | 0.1036 | 0.0089 | 0.0035 | 0.0159 | 0.0452 | 0.0301 | 0.0001 |
| 10.13 to 10.98 | 0.0256 | 0.0004 | 0.0165 | 0.0019 | 0.0030 | 0.0038 | 0.0000 |
| 10.98 to 11.82 | 0.0513 | 0.0009 | 0.0323 | 0.0040 | 0.0063 | 0.0077 | 0.0000 |
| 12.66 to 13.51 | 0.1538 | 0.0103 | 0.1068 | 0.0129 | 0.0057 | 0.0180 | 0.0001 |
| 16.04 to 16.89 | 0.0706 | 0.0581 | 0.0051 | 0.0055 | 0.0016 | 0.0002 | 0.0000 |
| 16.89 to 17.73 | 0.0063 | 0.0050 | 0.0006 | 0.0005 | 0.0002 | 0.0000 | 0.0000 |
| 24.49 to 25.33 | 0.0769 | 0.0613 | 0.0143 | 0.0001 | 0.0011 | 0.0001 | 0.0000 |

#### Heat capacity and entropy

With x = hν/kT, a mode adds k·x²eˣ/(eˣ − 1)² to the heat capacity, k[x/(eˣ − 1) − ln(1 − e⁻ˣ)] to the entropy, and hν/2 + kT ln(1 − e⁻ˣ) to the free energy. These are averaged over the mesh, and given per atom. The mean square frequency is 53.44 THz², which corresponds to a Debye temperature of (h/k)·√(5⟨ν²⟩/3) = 453 K.

| T (K) | Free energy (meV) | Energy (meV) | Entropy (k) | Cv (k) | Cv (J/(g K)) |
| --- | --- | --- | --- | --- | --- |
| 0 | 32.85 | 32.85 | 0.0000 | 0.0000 | 0.0000 |
| 30 | 32.29 | 33.78 | 0.5758 | 0.8223 | 0.0975 |
| 40 | 31.68 | 34.60 | 0.8486 | 1.0792 | 0.1279 |
| 50 | 30.83 | 35.63 | 1.1133 | 1.2945 | 0.1535 |
| 75 | 27.76 | 38.88 | 1.7199 | 1.6983 | 0.2013 |
| 100 | 23.48 | 42.86 | 2.2490 | 1.9778 | 0.2345 |
| 125 | 18.12 | 47.35 | 2.7132 | 2.1799 | 0.2584 |
| 150 | 11.82 | 52.21 | 3.1246 | 2.3301 | 0.2762 |
| 200 | −3.20 | 62.72 | 3.8251 | 2.5325 | 0.3002 |
| 250 | −20.97 | 73.93 | 4.4047 | 2.6580 | 0.3151 |
| 300 | −41.03 | 85.57 | 4.8971 | 2.7405 | 0.3249 |
| 350 | −63.07 | 97.51 | 5.3241 | 2.7973 | 0.3316 |
| 400 | −86.84 | 109.65 | 5.7004 | 2.8379 | 0.3364 |
| 450 | −112.14 | 121.95 | 6.0365 | 2.8678 | 0.3400 |
| 500 | −138.81 | 134.35 | 6.3399 | 2.8903 | 0.3426 |
| 600 | −195.79 | 159.40 | 6.8698 | 2.9212 | 0.3463 |
| 700 | −256.99 | 184.67 | 7.3217 | 2.9409 | 0.3486 |
| 800 | −321.81 | 210.07 | 7.7153 | 2.9541 | 0.3502 |
| 900 | −389.83 | 235.57 | 8.0638 | 2.9633 | 0.3513 |
| 1000 | −460.69 | 261.13 | 8.3764 | 2.9700 | 0.3521 |

#### Stiffness

The cell was strained by ±0.6% in each of the six Voigt directions, with shears as engineering strains, and its atoms were relaxed each time. x, y and z are the Cartesian axes in which the conventional cell's unit vectors are a = (1.000, 0.000, 0.000), b = (0.333, 0.943, 0.000), c = (0.206, 0.259, 0.944). Stresses are in GPa, and positive in tension.

| Strain | xx | yy | zz | yz | xz | xy | Energy (meV/atom) | Largest shift (Å) |
| --- | --- | --- | --- | --- | --- | --- | --- | --- |
| +xx | 0.112 | 0.037 | 0.040 | −0.010 | 0.004 | −0.003 | 0.065 | 0.021 |
| −xx | −0.115 | −0.039 | −0.043 | 0.010 | −0.003 | 0.003 | 0.066 | 0.021 |
| +yy | 0.036 | 0.092 | 0.042 | 0.014 | 0.004 | −0.005 | 0.055 | 0.020 |
| −yy | −0.040 | −0.101 | −0.045 | −0.014 | −0.004 | 0.005 | 0.057 | 0.020 |
| +zz | 0.040 | 0.042 | 0.092 | −0.019 | 0.002 | −0.008 | 0.054 | 0.017 |
| −zz | −0.044 | −0.045 | −0.098 | 0.021 | −0.003 | 0.008 | 0.056 | 0.016 |
| +yz | −0.010 | 0.013 | −0.020 | 0.037 | −0.003 | 0.006 | 0.024 | 0.016 |
| −yz | 0.009 | −0.015 | 0.020 | −0.038 | 0.002 | −0.006 | 0.024 | 0.017 |
| +xz | 0.003 | 0.003 | 0.002 | −0.002 | 0.026 | −0.008 | 0.018 | 0.017 |
| −xz | −0.004 | −0.004 | −0.004 | 0.003 | −0.027 | 0.008 | 0.018 | 0.016 |
| +xy | −0.004 | −0.006 | −0.008 | 0.006 | −0.008 | 0.035 | 0.023 | 0.015 |
| −xy | 0.002 | 0.004 | 0.008 | −0.006 | 0.008 | −0.036 | 0.023 | 0.015 |

Each column of the stiffness is the difference between two such stresses over 0.012. So C₁₁ = (0.112 − (−0.115))/0.012 = 19.0 GPa. Making the matrix symmetric and giving it the relaxed structure's symmetry changes no entry by more than 0.1 GPa.

| C (GPa) | xx | yy | zz | yz | xz | xy |
| --- | --- | --- | --- | --- | --- | --- |
| xx | 19.0 | 6.3 | 6.9 | −1.6 | 0.6 | −0.5 |
| yy | 6.3 | 16.1 | 7.3 | 2.3 | 0.6 | −0.8 |
| zz | 6.9 | 7.3 | 15.9 | −3.3 | 0.4 | −1.3 |
| yz | −1.6 | 2.3 | −3.3 | 6.3 | −0.4 | 1.0 |
| xz | 0.6 | 0.6 | 0.4 | −0.4 | 4.4 | −1.3 |
| xy | −0.5 | −0.8 | −1.3 | 1.0 | −1.3 | 5.9 |

Its least eigenvalue is 3.1 GPa, so it resists every strain. Its inverse is the compliance S, and one over the sum of S's upper left nine entries is the static bulk modulus under even pressure, 9.9 GPa.

#### Grüneisen parameters

The force constants were calculated again in each of the twelve strained cells. A mode with eigenvector e and angular frequency ω then has γᵢ = −⟨e|∂D/∂εᵢ|e⟩/(2ω²) = −∂ln ω/∂εᵢ, where D is the dynamical matrix, and its volume parameter is the mean of γ along x, y and z. The optical modes at Γ are these. Modes within 0.005 THz share their mean. No separate long-range electric term is added to the phonons, so the splitting of longitudinal from transverse optical modes is missing at Γ and rough near it.

| Mode | THz | Mostly | γ xx | γ yy | γ zz | γ volume |
| --- | --- | --- | --- | --- | --- | --- |
| 4 | 0.61 | Br 87% | −1.22 | 5.08 | 1.26 | 1.71 |
| 5 | 0.70 | Ag 57% | 0.65 | 0.20 | 0.71 | 0.52 |
| 6 | 0.82 | Br 71% | 2.57 | 3.07 | 2.37 | 2.67 |
| 7 | 0.88 | Br 61% | 2.19 | 2.07 | 3.77 | 2.68 |
| 8 | 0.89 | Br 62% | −0.51 | 0.90 | 1.95 | 0.78 |
| 9 | 0.95 | Br 69% | 1.77 | 1.50 | 1.76 | 1.68 |
| 10 | 1.08 | Br 69% | 2.18 | −0.43 | 0.73 | 0.82 |
| 11 | 1.14 | Br 74% | 0.98 | 1.05 | 0.56 | 0.86 |
| 12 | 1.22 | Br 69% | 0.36 | 0.88 | 1.26 | 0.83 |
| 13 | 1.30 | Br 85% | 1.12 | 1.57 | 1.77 | 1.49 |
| 14 | 1.30 | Br 94% | −0.16 | 2.68 | −0.16 | 0.79 |
| 15 | 1.33 | Br 79% | 0.91 | 0.72 | 1.29 | 0.97 |
| 16 | 1.33 | Br 83% | 0.91 | 0.72 | 1.29 | 0.97 |
| 17 | 1.44 | Br 84% | 1.97 | 1.71 | 2.88 | 2.18 |
| 18 | 1.53 | Br 68% | 1.84 | 0.79 | 1.14 | 1.26 |
| 19 | 1.62 | Br 88% | 2.21 | 1.72 | 2.06 | 2.00 |
| 20 | 1.65 | Br 89% | 1.02 | 2.45 | 2.27 | 1.91 |
| 21 | 1.79 | Br 74% | 2.45 | 1.11 | 2.61 | 2.05 |
| 22 | 1.92 | Br 86% | 0.47 | 0.68 | 1.06 | 0.74 |
| 23 | 2.03 | Br 79% | 1.35 | 0.63 | 0.63 | 0.87 |
| 24 | 2.32 | Br 79% | 0.18 | 0.40 | 0.18 | 0.25 |
| 25 | 2.34 | Br 71% | 0.53 | 0.15 | 0.34 | 0.34 |
| 26 | 2.49 | Br 79% | 0.28 | 0.47 | 0.22 | 0.32 |
| 27 | 2.51 | Br 87% | 0.12 | 0.43 | 0.70 | 0.42 |
| 28 | 2.52 | Br 74% | 0.44 | 0.66 | 0.14 | 0.41 |
| 29 | 2.58 | Br 86% | 0.19 | 0.17 | 0.04 | 0.13 |
| 30 | 2.63 | Br 80% | 0.62 | 0.43 | 0.46 | 0.50 |
| 31 | 2.81 | Br 89% | 0.46 | 0.57 | 0.53 | 0.52 |
| 32 | 2.85 | Br 66% | −0.11 | 0.20 | 0.30 | 0.13 |
| 33 | 2.93 | Br 65% | 0.38 | 0.08 | 0.37 | 0.28 |
| 34 | 2.95 | Br 83% | 0.28 | 0.40 | 0.45 | 0.37 |
| 35 | 3.04 | Br 86% | 0.75 | 0.29 | 0.69 | 0.58 |
| 36 | 3.22 | Br 90% | 0.43 | 0.29 | 0.46 | 0.39 |
| 37 | 3.24 | Br 90% | 0.49 | 0.23 | 0.47 | 0.40 |
| 38 | 3.34 | Br 83% | 0.55 | 0.21 | 0.38 | 0.38 |
| 39 | 3.43 | Br 85% | 0.79 | 0.34 | 0.65 | 0.59 |
| 40 | 3.44 | Br 88% | 0.78 | 0.33 | 0.60 | 0.57 |
| 41 | 3.73 | Br 89% | 0.86 | 0.17 | 0.56 | 0.53 |
| 42 | 3.96 | Br 93% | 0.72 | 0.56 | 0.50 | 0.59 |
| 43 | 3.96 | Br 90% | 1.19 | 0.32 | 0.53 | 0.68 |
| 44 | 4.22 | Br 94% | 0.37 | 0.77 | 0.46 | 0.53 |
| 45 | 4.28 | Br 82% | 0.12 | 0.51 | 0.27 | 0.30 |
| 46 | 4.38 | Br 77% | 0.11 | 0.09 | 0.14 | 0.11 |
| 47 | 4.45 | Br 86% | 0.40 | 0.38 | 0.27 | 0.35 |
| 48 | 4.70 | Br 91% | 0.23 | 0.31 | 0.30 | 0.28 |
| 49 | 4.95 | Br 70% | 1.06 | 0.46 | 0.51 | 0.68 |
| 50 | 5.00 | Br 95% | 0.51 | 0.26 | 0.16 | 0.31 |
| 51 | 5.27 | Br 63% | 1.16 | 0.56 | 0.50 | 0.74 |
| 52 | 5.45 | Br 85% | 0.74 | 0.43 | 0.37 | 0.51 |
| 53 | 5.80 | Br 72% | 0.19 | 0.28 | 0.22 | 0.23 |
| 54 | 5.81 | Br 77% | 0.14 | 0.23 | 0.23 | 0.20 |
| 55 | 6.12 | Br 58% | 0.32 | 0.23 | 0.50 | 0.35 |
| 56 | 6.14 | Br 62% | 0.36 | 0.23 | 0.49 | 0.36 |
| 57 | 7.24 | Cr 42% | 0.10 | 0.20 | 0.17 | 0.16 |
| 58 | 7.26 | Br 45% | 0.12 | 0.19 | 0.15 | 0.15 |
| 59 | 7.69 | O 42% | 0.20 | 0.12 | 0.29 | 0.20 |
| 60 | 7.69 | Cr 44% | 0.20 | 0.12 | 0.29 | 0.20 |
| 61 | 7.80 | O 39% | 0.01 | −0.02 | 0.17 | 0.06 |
| 62 | 7.99 | Cr 40% | 0.02 | 0.08 | 0.22 | 0.11 |
| 63 | 8.43 | Ga 30% | 0.05 | 0.08 | 0.06 | 0.06 |
| 64 | 8.50 | Ga 43% | 0.11 | 0.09 | 0.02 | 0.07 |
| 65 | 9.05 | Cr 53% | 0.19 | 0.06 | 0.17 | 0.14 |
| 66 | 9.25 | Cr 49% | 0.22 | 0.09 | 0.21 | 0.17 |
| 67 | 9.79 | Ga 59% | 0.09 | 0.13 | 0.13 | 0.11 |
| 68 | 9.81 | Ga 57% | 0.09 | 0.16 | 0.13 | 0.13 |
| 69 | 10.96 | Al 63% | −0.05 | 0.07 | 0.02 | 0.02 |
| 70 | 11.00 | Al 66% | −0.06 | 0.10 | 0.03 | 0.03 |
| 71 | 12.68 | Al 81% | 0.17 | 0.13 | 0.17 | 0.16 |
| 72 | 12.70 | Al 81% | 0.22 | 0.13 | 0.19 | 0.18 |
| 73 | 13.34 | Al 58% | 0.19 | 0.05 | 0.08 | 0.11 |
| 74 | 13.36 | Al 59% | 0.17 | 0.02 | 0.08 | 0.09 |
| 75 | 16.46 | O 83% | −0.03 | 0.35 | −0.11 | 0.07 |
| 76 | 17.07 | O 80% | −0.02 | 0.39 | −0.13 | 0.08 |
| 77 | 24.94 | O 80% | 0.02 | 0.20 | 0.13 | 0.12 |
| 78 | 24.96 | O 80% | 0.01 | 0.21 | 0.15 | 0.12 |

Over the whole mesh, with the branches numbered by frequency at each wave vector:

| Branch | Range (THz) | Mean γ | Its standard deviation | Heat capacity at 300 K (k) | Mostly |
| --- | --- | --- | --- | --- | --- |
| 1 | 0.10 to 0.51 | 1.62 | 1.43 | 0.996 | Br 70% |
| 2 | 0.11 to 0.58 | 1.96 | 0.96 | 1.000 | Br 71% |
| 3 | 0.18 to 0.65 | 2.13 | 0.90 | 0.999 | Br 73% |
| 4 | 0.53 to 0.73 | 1.90 | 0.77 | 0.999 | Br 69% |
| 5 | 0.62 to 0.82 | 1.61 | 0.88 | 0.999 | Br 63% |
| 6 | 0.71 to 0.87 | 1.95 | 0.75 | 0.999 | Br 66% |
| 7 | 0.79 to 0.94 | 1.90 | 0.61 | 0.998 | Br 66% |
| 8 | 0.83 to 1.01 | 1.80 | 0.68 | 0.998 | Br 69% |
| 9 | 0.95 to 1.10 | 1.31 | 0.57 | 0.998 | Br 65% |
| 10 | 1.04 to 1.16 | 1.35 | 0.41 | 0.997 | Br 70% |
| 11 | 1.08 to 1.22 | 1.34 | 0.36 | 0.997 | Br 75% |
| 12 | 1.18 to 1.26 | 0.97 | 0.44 | 0.997 | Br 77% |
| 13 | 1.23 to 1.32 | 1.18 | 0.35 | 0.997 | Br 86% |
| 14 | 1.27 to 1.37 | 1.25 | 0.37 | 0.996 | Br 84% |
| 15 | 1.30 to 1.42 | 1.13 | 0.34 | 0.996 | Br 84% |
| 16 | 1.33 to 1.49 | 1.26 | 0.31 | 0.996 | Br 84% |
| 17 | 1.41 to 1.54 | 1.37 | 0.33 | 0.995 | Br 84% |
| 18 | 1.45 to 1.61 | 1.49 | 0.36 | 0.995 | Br 79% |
| 19 | 1.52 to 1.65 | 1.51 | 0.26 | 0.995 | Br 79% |
| 20 | 1.57 to 1.74 | 1.56 | 0.31 | 0.994 | Br 72% |
| 21 | 1.67 to 1.85 | 1.50 | 0.27 | 0.993 | Br 70% |
| 22 | 1.85 to 1.96 | 0.90 | 0.16 | 0.992 | Br 82% |
| 23 | 1.94 to 2.11 | 1.08 | 0.17 | 0.991 | Br 77% |
| 24 | 2.21 to 2.36 | 0.37 | 0.09 | 0.989 | Br 75% |
| 25 | 2.33 to 2.39 | 0.48 | 0.08 | 0.988 | Br 74% |
| 26 | 2.47 to 2.54 | 0.43 | 0.08 | 0.987 | Br 79% |
| 27 | 2.50 to 2.64 | 0.36 | 0.07 | 0.986 | Br 81% |
| 28 | 2.52 to 2.66 | 0.36 | 0.06 | 0.986 | Br 83% |
| 29 | 2.57 to 2.69 | 0.35 | 0.08 | 0.985 | Br 82% |
| 30 | 2.61 to 2.72 | 0.42 | 0.08 | 0.985 | Br 85% |
| 31 | 2.75 to 2.81 | 0.39 | 0.04 | 0.984 | Br 90% |
| 32 | 2.80 to 2.90 | 0.18 | 0.05 | 0.983 | Br 77% |
| 33 | 2.90 to 2.95 | 0.18 | 0.06 | 0.982 | Br 69% |
| 34 | 2.93 to 3.00 | 0.32 | 0.05 | 0.981 | Br 77% |
| 35 | 3.03 to 3.12 | 0.44 | 0.05 | 0.980 | Br 82% |
| 36 | 3.15 to 3.23 | 0.32 | 0.06 | 0.978 | Br 90% |
| 37 | 3.18 to 3.28 | 0.42 | 0.04 | 0.978 | Br 91% |
| 38 | 3.35 to 3.44 | 0.51 | 0.08 | 0.976 | Br 85% |
| 39 | 3.39 to 3.48 | 0.58 | 0.05 | 0.975 | Br 86% |
| 40 | 3.44 to 3.55 | 0.52 | 0.08 | 0.974 | Br 85% |
| 41 | 3.71 to 3.82 | 0.44 | 0.06 | 0.970 | Br 87% |
| 42 | 3.85 to 3.96 | 0.75 | 0.09 | 0.968 | Br 90% |
| 43 | 3.90 to 3.98 | 0.67 | 0.04 | 0.967 | Br 90% |
| 44 | 4.14 to 4.23 | 0.42 | 0.05 | 0.963 | Br 92% |
| 45 | 4.26 to 4.33 | 0.37 | 0.05 | 0.962 | Br 87% |
| 46 | 4.36 to 4.45 | 0.22 | 0.06 | 0.960 | Br 77% |
| 47 | 4.45 to 4.55 | 0.33 | 0.06 | 0.958 | Br 85% |
| 48 | 4.54 to 4.69 | 0.23 | 0.04 | 0.956 | Br 88% |
| 49 | 4.94 to 4.98 | 0.46 | 0.15 | 0.949 | Br 83% |
| 50 | 4.97 to 5.00 | 0.46 | 0.13 | 0.949 | Br 87% |
| 51 | 5.25 to 5.27 | 0.74 | 0.01 | 0.943 | Br 61% |
| 52 | 5.38 to 5.47 | 0.53 | 0.01 | 0.939 | Br 81% |
| 53 | 5.73 to 5.80 | 0.20 | 0.01 | 0.932 | Br 75% |
| 54 | 5.78 to 5.82 | 0.21 | 0.01 | 0.931 | Br 78% |
| 55 | 6.09 to 6.13 | 0.33 | 0.01 | 0.924 | Br 57% |
| 56 | 6.11 to 6.15 | 0.33 | 0.01 | 0.924 | Br 59% |
| 57 | 7.22 to 7.32 | 0.14 | 0.01 | 0.895 | Br 43% |
| 58 | 7.27 to 7.48 | 0.14 | 0.02 | 0.893 | Br 44% |
| 59 | 7.67 to 7.72 | 0.21 | 0.01 | 0.883 | Cr 41% |
| 60 | 7.69 to 7.76 | 0.17 | 0.02 | 0.882 | O 41% |
| 61 | 7.80 to 7.85 | 0.06 | 0.01 | 0.879 | O 38% |
| 62 | 7.93 to 8.14 | 0.10 | 0.01 | 0.873 | Cr 41% |
| 63 | 8.36 to 8.47 | 0.06 | 0.01 | 0.862 | Ga 36% |
| 64 | 8.42 to 8.53 | 0.06 | 0.01 | 0.860 | Ga 35% |
| 65 | 9.04 to 9.21 | 0.16 | 0.01 | 0.840 | Cr 52% |
| 66 | 9.22 to 9.40 | 0.18 | 0.01 | 0.834 | Cr 47% |
| 67 | 9.74 to 9.91 | 0.12 | 0.01 | 0.817 | Ga 57% |
| 68 | 9.82 to 10.09 | 0.14 | 0.01 | 0.813 | Ga 56% |
| 69 | 10.92 to 11.03 | 0.02 | 0.01 | 0.779 | Al 64% |
| 70 | 10.98 to 11.10 | 0.03 | 0.01 | 0.776 | Al 63% |
| 71 | 12.69 to 13.04 | 0.16 | 0.01 | 0.711 | Al 79% |
| 72 | 12.70 to 13.18 | 0.14 | 0.02 | 0.708 | Al 78% |
| 73 | 13.25 to 13.35 | 0.11 | 0.01 | 0.695 | Al 61% |
| 74 | 13.35 to 13.44 | 0.11 | 0.01 | 0.691 | Al 60% |
| 75 | 16.38 to 16.81 | 0.07 | 0.00 | 0.576 | O 83% |
| 76 | 16.62 to 17.19 | 0.07 | 0.00 | 0.567 | O 81% |
| 77 | 24.93 to 25.08 | 0.12 | 0.00 | 0.304 | O 80% |
| 78 | 24.96 to 25.33 | 0.12 | 0.00 | 0.302 | O 80% |

#### Expansion to first order

Warming at a fixed cell builds up a thermal pressure, positive in compression, whose slope with temperature is Σ c·γᵢ/V over the modes, where c is a mode's heat capacity. Letting the cell yield turns that into α = S·Σ c·γ/V. At 300 K, Cv = 2.7405 k per atom and V = 29.146 Å³ per atom, so Cv/V = 1.2982 MPa/K.

| Direction | γ, weighted by heat capacity | Thermal pressure's slope (MPa/K) | α (10⁻⁶/K) |
| --- | --- | --- | --- |
| xx | 0.624 | 0.809 | 17.60 |
| yy | 0.728 | 0.945 | 39.77 |
| zz | 0.702 | 0.911 | 32.70 |
| yz | −0.045 | −0.059 | −7.65 |
| xz | 0.016 | 0.020 | 3.19 |
| xy | 0.087 | 0.113 | 35.42 |

The first three add up to a volume coefficient of 90.1×10⁻⁶/K, and the shears are engineering strains. The tensor's principal values are 7.4, 32.7, 50.0×10⁻⁶/K. Zero-point motion alone swells the static cell by 0.51% in volume. The heat capacity at constant pressure adds T·V·α·C·α, which is 0.0546 k per atom at 300 K.

| T (K) | γ = αBV/Cv | α along a (10⁻⁶/K) | along b | along c | α volume | Volume over the static one (%) | Cp (J/(K mol of atoms)) |
| --- | --- | --- | --- | --- | --- | --- | --- |
| 30 | 1.329 | 4.48 | 38.75 | 18.48 | 52.17 | 0.590 | 6.855 |
| 40 | 1.184 | 7.04 | 41.50 | 22.18 | 60.97 | 0.646 | 9.004 |
| 50 | 1.086 | 9.11 | 43.10 | 24.63 | 67.07 | 0.711 | 10.809 |
| 75 | 0.941 | 12.54 | 45.14 | 28.16 | 76.25 | 0.891 | 14.205 |
| 100 | 0.860 | 14.43 | 46.11 | 29.99 | 81.14 | 1.088 | 16.570 |
| 125 | 0.808 | 15.54 | 46.70 | 31.06 | 84.05 | 1.295 | 18.292 |
| 150 | 0.773 | 16.23 | 47.12 | 31.74 | 85.92 | 1.508 | 19.582 |
| 200 | 0.729 | 17.00 | 47.71 | 32.51 | 88.13 | 1.944 | 21.347 |
| 250 | 0.704 | 17.38 | 48.12 | 32.92 | 89.33 | 2.387 | 22.472 |
| 300 | 0.689 | 17.59 | 48.43 | 33.18 | 90.07 | 2.836 | 23.239 |
| 350 | 0.678 | 17.71 | 48.65 | 33.34 | 90.56 | 3.288 | 23.793 |
| 400 | 0.671 | 17.78 | 48.82 | 33.46 | 90.89 | 3.741 | 24.211 |
| 450 | 0.666 | 17.83 | 48.94 | 33.55 | 91.13 | 4.197 | 24.540 |
| 500 | 0.662 | 17.86 | 49.04 | 33.61 | 91.31 | 4.653 | 24.807 |
| 600 | 0.657 | 17.91 | 49.18 | 33.70 | 91.56 | 5.567 | 25.225 |

Under 30 K the mesh is too coarse for the few modes that count. By 700 K the strain from warming has passed 1.7% in the mean or 3% in one direction, and a theory of first order gives no value.

#### The quasi-harmonic approximation over volume

At each of these volumes the cell's shape and the atoms were relaxed in the static potential, and the phonons were calculated again. Energies are in meV per atom, the static one being measured from the static minimum.

| Change (%) | Volume (Å³/atom) | Static energy | Static pressure (GPa) | Lowest mode (THz) | Mean (THz) | Phonons' free energy at 0 K | 300 K | 600 K | 900 K | In the fit |
| --- | --- | --- | --- | --- | --- | --- | --- | --- | --- | --- |
| −3.5 | 28.126 | 1.24 | 0.414 | 0.10 | 5.353 | 33.21 | −39.18 | −192.16 | −384.41 | yes |
| −2.0 | 28.563 | 0.39 | 0.219 | 0.10 | 5.326 | 33.04 | −39.99 | −193.75 | −386.78 | yes |
| −1.0 | 28.855 | 0.09 | 0.104 | 0.09 | 5.310 | 32.94 | −40.54 | −194.83 | −388.39 | yes |
| 0.0 | 29.146 | 0.00 | 0.000 | 0.09 | 5.295 | 32.85 | −41.03 | −195.79 | −389.83 | yes |
| 1.0 | 29.438 | 0.09 | −0.095 | 0.09 | 5.280 | 32.75 | −41.55 | −196.81 | −391.34 | yes |
| 2.0 | 29.729 | 0.34 | −0.180 | 0.09 | 5.267 | 32.67 | −42.05 | −197.78 | −392.80 | yes |
| 3.5 | 30.166 | 0.99 | −0.293 | 0.07 | 5.248 | 32.55 | −42.77 | −199.20 | −394.92 | yes |
| 5.0 | 30.604 | 1.92 | −0.388 | 0.03i | 5.230 | 32.44 | −43.57 | −200.77 | −397.26 | no |
| 7.0 | 31.186 | 3.53 | −0.490 | 0.04i | 5.209 | 32.31 | −44.56 | −202.72 | −400.16 | no |
| 9.5 | 31.915 | 5.98 | −0.581 | 0.09i | 5.187 | 32.18 | −45.76 | −205.08 | −403.69 | no |

Modes that are imaginary or under 0.1 THz are left out of the sums, and take their entropy with them. So the fit uses the longest run of volumes round the static one in which a real lowest mode keeps a third of its frequency, the share that is left out changes by under 0.05%, the cell relaxed, and the results lie on smooth curves.

The static energy is fitted by a third-order Birch–Murnaghan curve, which gives the calculated pressures within 0.01 GPa, and the phonons' free energy by a parabola, which misses it at 300 K by at most 0.016 meV per atom. Their sum F is least at the equilibrium volume. There B = V·∂²F/∂V², α = (∂s/∂V)/B with s the entropy, and Cp = Cv + T·V·B·α².

| T (K) | Volume (Å³/atom) | B (GPa) | α volume (10⁻⁶/K) | The same to first order | Cp (J/(K mol of atoms)) |
| --- | --- | --- | --- | --- | --- |
| 0 | 29.2947 | 9.8 | 0.0 | 0.0 | 0.000 |
| 50 | 29.3559 | 9.6 | 69.6 | 67.1 | 10.836 |
| 75 | 29.4110 | 9.5 | 79.6 | 76.2 | 14.230 |
| 100 | 29.4717 | 9.3 | 85.5 | 81.1 | 16.592 |
| 125 | 29.5364 | 9.2 | 89.4 | 84.0 | 18.312 |
| 150 | 29.6038 | 9.0 | 92.3 | 85.9 | 19.602 |
| 200 | 29.7440 | 8.7 | 96.7 | 88.1 | 21.368 |
| 250 | 29.8909 | 8.4 | 100.1 | 89.3 | 22.496 |
| 300 | 30.0434 | 8.1 | 103.2 | 90.1 | 23.270 |

By 350 K the least free energy has left the volumes in the fit, and no value is given.

#### Error bars

The first-order calculation was repeated with a supercell of 598 atoms, a mesh of 8×8×4 and strains of ±1.0%. Its lowest mode is 0.11 THz. At 300 K the two runs give the following.

| Run | α along a (10⁻⁶/K) | along b | along c | α volume | γ = αBV/Cv | Static B (GPa) | Cp (J/(K mol of atoms)) | Entropy (J/(K mol of atoms)) |
| --- | --- | --- | --- | --- | --- | --- | --- | --- |
| Main | 17.59 | 48.43 | 33.18 | 90.07 | 0.69 | 9.93 | 23.24 | 40.72 |
| Repeated | 19.53 | 51.25 | 29.11 | 91.29 | 0.70 | 9.96 | 23.25 | 40.72 |

The fit over volume was repeated without an outer volume.

| Fit | B (GPa) | α volume (10⁻⁶/K) |
| --- | --- | --- |
| All volumes | 8.12 | 103.24 |
| Without the smallest | 8.08 | 103.78 |

| Value | Source | Arithmetic | Change |
| --- | --- | --- | --- |
| Volume expansion, first order (10⁻⁶/K) | supercell, mesh and strain | 91.29 − 90.07 | 1.22 |
| Volume expansion, first order (10⁻⁶/K) | the two theories | 103.24 − 90.07 | 13.17 |
| Volume expansion, quasi-harmonic over volume (10⁻⁶/K) | the two theories | 90.07 − 103.24 | −13.17 |
| Volume expansion, quasi-harmonic over volume (10⁻⁶/K) | the fit's range | 103.78 − 103.24 | 0.54 |
| Grüneisen parameter, αBV/Cv | supercell, mesh and strain | 0.70 − 0.69 | 0.01 |
| Grüneisen parameter, αBV/Cv | the two theories | 13.17 × 0.0076, which is BV/Cv in 10⁶ K | 0.10 |
| Cp (J/(K mol of atoms)) | supercell, mesh and strain | 23.25 − 23.24 | 0.01 |
| Cp (J/(K mol of atoms)) | the expansion's bar | 2 × 13.23/90.07 × 0.45, which is Cp − Cv | 0.13 |
| Vibrational entropy (J/(K mol of atoms)) | supercell, mesh and strain | 40.72 − 40.72 | 0.00 |
| Static bulk modulus (GPa) | supercell, mesh and strain | 9.96 − 9.93 | 0.03 |
| Bulk modulus, quasi-harmonic over volume (GPa) | the fit's range | 8.08 − 8.12 | −0.04 |

A value's bar is the root of the sum of the squares of its changes, and at least one in the last place that is printed.

### The polymorph's values

| At 300 K | Value | Error bar | The bar covers | Spread among orderings |
| --- | --- | --- | --- | --- |
| Volume expansion, first order (10⁻⁶/K) | 91.5 | ±28.3 | supercell, mesh and strain; the two theories | 0.4 |
| Volume expansion, quasi-harmonic over volume (10⁻⁶/K) | 119.8 | ±29.2 | the two theories; the fit's range | 4.3 |
| Grüneisen parameter, αBV/Cv | 0.70 | ±0.21 | supercell, mesh and strain; the two theories | 0.00 |
| Cp (J/(K mol of atoms)) | 23.24 | ±0.28 | supercell, mesh and strain; the expansion's bar | 0.01 |
| Vibrational entropy (J/(K mol of atoms)) | 40.75 | ±0.01 | supercell, mesh and strain | 0.01 |
| Static bulk modulus (GPa) | 9.9 | ±0.1 | supercell, mesh and strain | 0.0 |
| Bulk modulus, quasi-harmonic over volume (GPa) | 7.4 | ±0.2 | the fit's range | 0.2 |
| Cp (J/(g K)) | 0.331 | ±0.004 | supercell, mesh and strain; the expansion's bar | 0.000 |
| Debye temperature of the hot limit, from the mean square frequency (K) | 453 | not calculated | nothing | 0 |

The linear expansion of ordering F3-4 at 300 K, to first order and in 10⁻⁶/K, is:

| Run | Along a | Along b | Along c | Least principal value | Middle | Greatest |
| --- | --- | --- | --- | --- | --- | --- |
| Main | 18.0 | 44.3 | 34.9 | 10.0 | 32.8 | 48.9 |
| Repeated with other settings | 16.6 | 44.4 | 37.8 | 9.3 | 34.4 | 48.9 |

As a test, six supercells were drawn from the harmonic phonons' own distribution of displacements, with zero-point motion. This is the rms force that the harmonic constants miss in them, as a share of the whole, at the first of 100, 300 and 600 K where it passes 40%. The test's supercell is smaller than the phonons', and has harmonic constants of its own. A large share need not shift an element's mean frequency much.

| T (K) | All atoms of ordering F3-4 | O | Al | Cr | Ga | Br | Ag |
| --- | --- | --- | --- | --- | --- | --- | --- |
| 300 | 31% | 23% | 26% | 25% | 32% | 37% | 60% |
| 600 | 44% | 32% | 36% | 29% | 39% | 51% | 73% |

| T (K) | All atoms of ordering F3-6 | O | Al | Cr | Ga | Br | Ag |
| --- | --- | --- | --- | --- | --- | --- | --- |
| 300 | 30% | 23% | 29% | 22% | 26% | 35% | 60% |
| 600 | 43% | 33% | 36% | 30% | 39% | 49% | 74% |

| T (K) | All atoms of ordering F3-21 | O | Ag | Cr | Al | Ga | Br |
| --- | --- | --- | --- | --- | --- | --- | --- |
| 300 | 31% | 22% | 57% | 23% | 28% | 30% | 36% |
| 600 | 42% | 31% | 60% | 33% | 36% | 38% | 48% |

| T (K) | All atoms of ordering F3-1 | O | Al | Cr | Ga | Br | Ag |
| --- | --- | --- | --- | --- | --- | --- | --- |
| 300 | 30% | 23% | 24% | 24% | 29% | 35% | 56% |
| 600 | 44% | 29% | 39% | 31% | 39% | 52% | 68% |

Each error bar is the weighted mean of the orderings' own. No bar covers anharmonicity beyond the quasi-harmonic level or the functional's error. The potential has no spins, so magnetic order, its heat capacity and its coupling to the lattice are left out. In ordering F3-4 44% of the rms force at 600 K isn't harmonic, so its values at that temperature and above are rough. For Ag in ordering F3-4 60% of the rms force isn't harmonic at 300 K, so that element's motion is rough from there. In ordering F3-6 43% of the rms force at 600 K isn't harmonic, so its values at that temperature and above are rough. For Ag in ordering F3-6 60% of the rms force isn't harmonic at 300 K, so that element's motion is rough from there. In ordering F3-21 42% of the rms force at 600 K isn't harmonic, so its values at that temperature and above are rough. For Ag in ordering F3-21 57% of the rms force isn't harmonic at 300 K, so that element's motion is rough from there. In ordering F3-1 44% of the rms force at 600 K isn't harmonic, so its values at that temperature and above are rough. For Ag in ordering F3-1 56% of the rms force isn't harmonic at 300 K, so that element's motion is rough from there. No separate long-range electric term is added to the phonons, so the splitting of longitudinal from transverse optical modes is missing at Γ and rough near it. Values above room temperature assume that the phase survives.

The route over volume fits a parabola to the phonons' free energy and entropy. On the same volumes, other polynomials give:

| T (K) | Fit | Volume expansion (10⁻⁶/K) | Bulk modulus (GPa) |
| --- | --- | --- | --- |
| 300 | Parabola, as above | 119.8 | 7.4 |
| 300 | Cubic | 131.9 | 6.9 |
| 300 | Quartic | 136.8 | 6.7 |

So these quasi-harmonic values hang on the fit's order, which no bar covers. The higher orders also follow the noise more, so they don't replace the parabola's.

## Thermal conductivity of the lattice of polymorph F3

The phonons here are calculated in the learned interatomic potential that was used for the structure search.

Phonons carry heat in two ways. Each mode travels as a particle until it is scattered, which gives κ = Σ c·v·v·τ/V from its heat capacity c, group velocity v and lifetime τ. Where branches lie closer together than their widths, heat also passes between them like a wave. That second part, the coherence, comes from the terms of the Green–Kubo formula that join two different branches at one wave vector, each weighted by a Lorentzian of their difference in frequency with the sum of their widths. It is negligible in simple crystals, but its share grows with temperature, and it can dominate in large or soft cells. Both need the modes' widths, and so the cubic part of the energy.

Polymorph F3 is an ensemble of orderings. The values are for ordering F3-4 (P1, 52 atoms), ordering F3-6 (P1, 52 atoms), ordering F3-21 (P1, 52 atoms) and ordering F3-1 (P-1, 26 atoms), which stand for 44%, 42%, 9% and 6% of its weight at 300 K, each for itself and for any uncalculated orderings that are assigned to it. Its values are their averages with those weights, scaled to add up to one, at every temperature, and a spread is their weighted standard deviation. Each is a periodic ordering, so disorder within a crystal isn't included.

### Ordering F3-4

The structure (52 atoms in the primitive cell) is at rest in the potential, and its harmonic constants come from a supercell of 1560 atoms.

#### How anharmonic it is

Six supercells were drawn at each temperature from the harmonic phonons' own distribution of displacements, with zero-point motion and without modes under 0.3 THz. The measure is the rms of the force that the harmonic constants miss, over the rms of the whole force. The test's supercell is smaller than the phonons', and has harmonic constants of its own. Perturbation theory is taken here to be rough where that passes 0.4.

| T (K) | All atoms | O | Al | Cr | Ga | Br | Ag |
| --- | --- | --- | --- | --- | --- | --- | --- |
| 100 | 0.193 | 0.169 | 0.200 | 0.148 | 0.199 | 0.210 | 0.331 |
| 300 | 0.313 | 0.229 | 0.263 | 0.245 | 0.315 | 0.367 | 0.605 |
| 600 | 0.445 | 0.316 | 0.365 | 0.293 | 0.389 | 0.510 | 0.730 |

#### Third-order force constants

Each atom of the primitive cell was moved by ±0.03 Å along each axis, together with each atom within 7.04 Å of it, in a supercell of 104 atoms. That took 89,928 supercells. From the force F on a third atom, Φ = −[F(+,+) − F(+,−) − F(−,+) + F(−,−)]/(4h²), where h is the step. The constants were kept for the 67,012 ordered sets of three atoms, the first in the primitive cell, that all lie within that range of one another. They should not depend on the order of the three, and averaging over the orders changed them by 0.38%. They should also sum to zero over any one atom, since moving the whole crystal costs nothing. The cut-off breaks that rule slightly, and restoring it changed them by 0.30%.

#### Widths

A mode decays into two others, or merges with one, at a rate given by the golden rule, and its width is that rate over 2π. The sum runs over a mesh of 80 wave vectors, of which 42 are distinct, with tetrahedra for the conservation of energy. Natural isotopes add a width that doesn't depend on temperature. Widths here are full widths in THz, and a lifetime is τ = 1/(2π × width). These are the optical modes at Γ. The rule fails for a mode that is wider than its frequency, and overstates the isotopes' width in a flat branch. No separate long-range electric term is added to the phonons, so the splitting of longitudinal from transverse optical modes is missing at Γ and rough near it.

| Mode | THz | Width at 100 K | 300 K | 600 K | From isotopes | Lifetime at 300 K (ps) |
| --- | --- | --- | --- | --- | --- | --- |
| 4 | 0.39 | 0.0058 | 0.0181 | 0.0364 | 0.0000 | 8.78 |
| 5 | 0.49 | 0.0152 | 0.0467 | 0.0937 | 0.0000 | 3.40 |
| 6 | 0.55 | 0.0089 | 0.0275 | 0.0552 | 0.0000 | 5.78 |
| 7 | 0.61 | 0.0172 | 0.0527 | 0.1056 | 0.0000 | 3.02 |
| 8 | 0.67 | 0.0132 | 0.0415 | 0.0835 | 0.0001 | 3.83 |
| 9 | 0.69 | 0.0165 | 0.0521 | 0.1047 | 0.0001 | 3.05 |
| 10 | 0.78 | 0.0136 | 0.0418 | 0.0838 | 0.0000 | 3.80 |
| 11 | 0.80 | 0.0155 | 0.0488 | 0.0982 | 0.0000 | 3.26 |
| 12 | 0.84 | 0.0260 | 0.0820 | 0.1648 | 0.0001 | 1.94 |
| 13 | 0.86 | 0.0181 | 0.0561 | 0.1125 | 0.0001 | 2.83 |
| 14 | 0.88 | 0.0195 | 0.0607 | 0.1219 | 0.0001 | 2.62 |
| 15 | 0.89 | 0.0225 | 0.0703 | 0.1413 | 0.0001 | 2.26 |
| 16 | 0.95 | 0.0199 | 0.0614 | 0.1232 | 0.0001 | 2.59 |
| 17 | 0.96 | 0.0137 | 0.0429 | 0.0862 | 0.0001 | 3.70 |
| 18 | 0.99 | 0.0254 | 0.0797 | 0.1601 | 0.0001 | 2.00 |
| 19 | 1.07 | 0.0334 | 0.1039 | 0.2086 | 0.0001 | 1.53 |
| 20 | 1.14 | 0.0300 | 0.0937 | 0.1882 | 0.0002 | 1.69 |
| 21 | 1.15 | 0.0161 | 0.0500 | 0.1004 | 0.0002 | 3.17 |
| 22 | 1.21 | 0.0287 | 0.0882 | 0.1768 | 0.0006 | 1.79 |
| 23 | 1.21 | 0.0252 | 0.0780 | 0.1565 | 0.0006 | 2.03 |
| 24 | 1.25 | 0.0330 | 0.1014 | 0.2032 | 0.0004 | 1.56 |
| 25 | 1.27 | 0.0213 | 0.0659 | 0.1323 | 0.0003 | 2.40 |
| 26 | 1.28 | 0.0223 | 0.0688 | 0.1379 | 0.0002 | 2.31 |
| 27 | 1.30 | 0.0228 | 0.0702 | 0.1407 | 0.0006 | 2.25 |
| 28 | 1.31 | 0.0239 | 0.0732 | 0.1469 | 0.0006 | 2.16 |
| 29 | 1.33 | 0.0266 | 0.0827 | 0.1660 | 0.0006 | 1.91 |
| 30 | 1.35 | 0.0250 | 0.0770 | 0.1544 | 0.0005 | 2.05 |
| 31 | 1.40 | 0.0346 | 0.1065 | 0.2136 | 0.0006 | 1.49 |
| 32 | 1.44 | 0.0258 | 0.0797 | 0.1598 | 0.0003 | 1.99 |
| 33 | 1.50 | 0.0190 | 0.0592 | 0.1189 | 0.0003 | 2.68 |
| 34 | 1.54 | 0.0207 | 0.0656 | 0.1320 | 0.0003 | 2.42 |
| 35 | 1.56 | 0.0261 | 0.0806 | 0.1617 | 0.0003 | 1.97 |
| 36 | 1.57 | 0.0276 | 0.0847 | 0.1697 | 0.0003 | 1.87 |
| 37 | 1.60 | 0.0315 | 0.0957 | 0.1918 | 0.0003 | 1.66 |
| 38 | 1.63 | 0.0347 | 0.1066 | 0.2137 | 0.0005 | 1.49 |
| 39 | 1.65 | 0.0468 | 0.1436 | 0.2880 | 0.0004 | 1.10 |
| 40 | 1.65 | 0.0609 | 0.1873 | 0.3756 | 0.0003 | 0.848 |
| 41 | 1.69 | 0.0629 | 0.1959 | 0.3933 | 0.0002 | 0.811 |
| 42 | 1.79 | 0.0338 | 0.1084 | 0.2185 | 0.0004 | 1.46 |
| 43 | 1.91 | 0.0536 | 0.1651 | 0.3312 | 0.0003 | 0.962 |
| 44 | 1.91 | 0.0523 | 0.1621 | 0.3256 | 0.0004 | 0.979 |
| 45 | 1.98 | 0.0762 | 0.2338 | 0.4689 | 0.0003 | 0.680 |
| 46 | 2.04 | 0.0339 | 0.1050 | 0.2109 | 0.0009 | 1.50 |
| 47 | 2.28 | 0.0490 | 0.1477 | 0.2956 | 0.0003 | 1.08 |
| 48 | 2.32 | 0.0764 | 0.2349 | 0.4721 | 0.0010 | 0.675 |
| 49 | 2.34 | 0.0397 | 0.1198 | 0.2399 | 0.0002 | 1.33 |
| 50 | 2.40 | 0.0635 | 0.1929 | 0.3867 | 0.0018 | 0.817 |
| 51 | 2.41 | 0.0351 | 0.1054 | 0.2110 | 0.0006 | 1.50 |
| 52 | 2.47 | 0.0770 | 0.2301 | 0.4602 | 0.0051 | 0.677 |
| 53 | 2.50 | 0.0554 | 0.1675 | 0.3353 | 0.0014 | 0.942 |
| 54 | 2.53 | 0.0828 | 0.2517 | 0.5044 | 0.0001 | 0.632 |
| 55 | 2.57 | 0.0526 | 0.1589 | 0.3183 | 0.0027 | 0.985 |
| 56 | 2.59 | 0.0506 | 0.1538 | 0.3082 | 0.0019 | 1.02 |
| 57 | 2.62 | 0.0829 | 0.2502 | 0.5011 | 0.0034 | 0.627 |
| 58 | 2.64 | 0.0376 | 0.1154 | 0.2315 | 0.0029 | 1.35 |
| 59 | 2.67 | 0.0394 | 0.1206 | 0.2420 | 0.0021 | 1.30 |
| 60 | 2.70 | 0.0757 | 0.2297 | 0.4602 | 0.0025 | 0.686 |
| 61 | 2.72 | 0.0386 | 0.1178 | 0.2362 | 0.0000 | 1.35 |
| 62 | 2.75 | 0.0624 | 0.1885 | 0.3774 | 0.0018 | 0.837 |
| 63 | 2.79 | 0.0402 | 0.1229 | 0.2465 | 0.0003 | 1.29 |
| 64 | 2.88 | 0.0303 | 0.0991 | 0.2001 | 0.0034 | 1.55 |
| 65 | 2.91 | 0.0375 | 0.1238 | 0.2504 | 0.0016 | 1.27 |
| 66 | 2.92 | 0.0315 | 0.0984 | 0.1979 | 0.0082 | 1.49 |
| 67 | 2.98 | 0.0297 | 0.0915 | 0.1837 | 0.0032 | 1.68 |
| 68 | 3.02 | 0.0207 | 0.0667 | 0.1347 | 0.0014 | 2.34 |
| 69 | 3.10 | 0.0238 | 0.0736 | 0.1478 | 0.0012 | 2.13 |
| 70 | 3.13 | 0.0348 | 0.1056 | 0.2116 | 0.0000 | 1.51 |
| 71 | 3.17 | 0.0374 | 0.1141 | 0.2289 | 0.0000 | 1.39 |
| 72 | 3.22 | 0.0365 | 0.1104 | 0.2214 | 0.0026 | 1.41 |
| 73 | 3.25 | 0.0421 | 0.1293 | 0.2597 | 0.0063 | 1.17 |
| 74 | 3.28 | 0.0501 | 0.1509 | 0.3021 | 0.0000 | 1.05 |
| 75 | 3.34 | 0.0480 | 0.1474 | 0.2958 | 0.0000 | 1.08 |
| 76 | 3.42 | 0.0525 | 0.1579 | 0.3161 | 0.0248 | 0.871 |
| 77 | 3.46 | 0.0579 | 0.1744 | 0.3492 | 0.0030 | 0.897 |
| 78 | 3.48 | 0.0575 | 0.1739 | 0.3484 | 0.0113 | 0.859 |
| 79 | 3.52 | 0.0434 | 0.1316 | 0.2639 | 0.0033 | 1.18 |
| 80 | 3.58 | 0.0533 | 0.1597 | 0.3197 | 0.0776 | 0.671 |
| 81 | 3.70 | 0.0329 | 0.1018 | 0.2055 | 0.0170 | 1.34 |
| 82 | 3.78 | 0.0393 | 0.1268 | 0.2563 | 0.0077 | 1.18 |
| 83 | 3.86 | 0.0438 | 0.1313 | 0.2626 | 0.0188 | 1.06 |
| 84 | 3.89 | 0.0541 | 0.1621 | 0.3243 | 0.0029 | 0.965 |
| 85 | 3.96 | 0.0287 | 0.0888 | 0.1785 | 0.0026 | 1.74 |
| 86 | 3.97 | 0.0368 | 0.1108 | 0.2220 | 0.0195 | 1.22 |
| 87 | 4.13 | 0.0244 | 0.0876 | 0.1797 | 0.0092 | 1.64 |
| 88 | 4.19 | 0.0414 | 0.1338 | 0.2703 | 0.0103 | 1.10 |
| 89 | 4.23 | 0.0296 | 0.0941 | 0.1900 | 0.0157 | 1.45 |
| 90 | 4.27 | 0.0386 | 0.1288 | 0.2612 | 0.0101 | 1.15 |
| 91 | 4.33 | 0.0332 | 0.1048 | 0.2113 | 0.0000 | 1.52 |
| 92 | 4.43 | 0.0363 | 0.1112 | 0.2231 | 0.0058 | 1.36 |
| 93 | 4.47 | 0.0330 | 0.1002 | 0.2010 | 0.0087 | 1.46 |
| 94 | 4.53 | 0.0364 | 0.1116 | 0.2242 | 0.0004 | 1.42 |
| 95 | 4.66 | 0.0309 | 0.0908 | 0.1816 | 0.0133 | 1.53 |
| 96 | 4.70 | 0.0235 | 0.0718 | 0.1442 | 0.0002 | 2.21 |
| 97 | 4.94 | 0.0399 | 0.1175 | 0.2351 | 0.0520 | 0.939 |
| 98 | 4.95 | 0.0358 | 0.1033 | 0.2062 | 0.0000 | 1.54 |
| 99 | 4.97 | 0.0420 | 0.1225 | 0.2447 | 0.0099 | 1.20 |
| 100 | 5.00 | 0.0212 | 0.0677 | 0.1370 | 0.0212 | 1.79 |
| 101 | 5.26 | 0.0886 | 0.2469 | 0.4904 | 0.0000 | 0.645 |
| 102 | 5.28 | 0.0698 | 0.1949 | 0.3871 | 0.0909 | 0.557 |
| 103 | 5.41 | 0.0655 | 0.1819 | 0.3612 | 0.0219 | 0.781 |
| 104 | 5.45 | 0.0423 | 0.1200 | 0.2389 | 0.0235 | 1.11 |
| 105 | 5.65 | 0.0184 | 0.0557 | 0.1119 | 0.1411 | 0.809 |
| 106 | 5.77 | 0.0544 | 0.1570 | 0.3153 | 0.0343 | 0.832 |
| 107 | 5.80 | 0.0499 | 0.1426 | 0.2854 | 0.0026 | 1.10 |
| 108 | 5.81 | 0.0262 | 0.0817 | 0.1656 | 0.1498 | 0.688 |
| 109 | 5.95 | 0.0164 | 0.0575 | 0.1196 | 0.0250 | 1.93 |
| 110 | 6.09 | 0.0153 | 0.0479 | 0.0968 | 0.0074 | 2.88 |
| 111 | 6.13 | 0.0151 | 0.0450 | 0.0901 | 0.0362 | 1.96 |
| 112 | 6.79 | 0.0250 | 0.0765 | 0.1539 | 0.1372 | 0.745 |
| 113 | 7.04 | 0.0451 | 0.1273 | 0.2539 | 0.0000 | 1.25 |
| 114 | 7.21 | 0.0257 | 0.0792 | 0.1595 | 0.0484 | 1.25 |
| 115 | 7.26 | 0.0516 | 0.1425 | 0.2833 | 0.0000 | 1.12 |
| 116 | 7.33 | 0.0263 | 0.0751 | 0.1499 | 0.0312 | 1.50 |
| 117 | 7.38 | 0.0322 | 0.1144 | 0.2343 | 0.0079 | 1.30 |
| 118 | 7.71 | 0.0208 | 0.0643 | 0.1296 | 0.1585 | 0.714 |
| 119 | 7.72 | 0.0258 | 0.0768 | 0.1538 | 0.0932 | 0.936 |
| 120 | 7.77 | 0.0323 | 0.0882 | 0.1751 | 0.0316 | 1.33 |
| 121 | 7.80 | 0.0217 | 0.0638 | 0.1283 | 0.0095 | 2.17 |
| 122 | 7.89 | 0.0274 | 0.0777 | 0.1549 | 0.0000 | 2.05 |
| 123 | 7.98 | 0.0530 | 0.1659 | 0.3445 | 0.0085 | 0.913 |
| 124 | 8.16 | 0.0191 | 0.0636 | 0.1332 | 0.0435 | 1.49 |
| 125 | 8.31 | 0.0140 | 0.0403 | 0.0815 | 0.0000 | 3.95 |
| 126 | 8.41 | 0.0611 | 0.1704 | 0.3480 | 0.0271 | 0.806 |
| 127 | 8.47 | 0.0655 | 0.1723 | 0.3420 | 0.1077 | 0.568 |
| 128 | 8.73 | 0.0376 | 0.1004 | 0.1985 | 0.1265 | 0.702 |
| 129 | 8.96 | 0.0385 | 0.1032 | 0.2042 | 0.0716 | 0.911 |
| 130 | 9.13 | 0.0484 | 0.1233 | 0.2425 | 0.0080 | 1.21 |
| 131 | 9.17 | 0.0392 | 0.1064 | 0.2127 | 0.0137 | 1.32 |
| 132 | 9.23 | 0.0353 | 0.0998 | 0.2012 | 0.0305 | 1.22 |
| 133 | 9.44 | 0.0341 | 0.1258 | 0.2675 | 0.0774 | 0.783 |
| 134 | 9.74 | 0.0238 | 0.0649 | 0.1291 | 0.0000 | 2.45 |
| 135 | 9.81 | 0.0230 | 0.0624 | 0.1237 | 0.0078 | 2.27 |
| 136 | 9.96 | 0.0490 | 0.1184 | 0.2311 | 0.0554 | 0.916 |
| 137 | 10.40 | 0.0986 | 0.2355 | 0.4582 | 0.3592 | 0.268 |
| 138 | 10.93 | 0.0387 | 0.1266 | 0.2601 | 0.0027 | 1.23 |
| 139 | 10.99 | 0.0299 | 0.0876 | 0.1770 | 0.0136 | 1.57 |
| 140 | 11.17 | 0.0334 | 0.1102 | 0.2248 | 0.0137 | 1.28 |
| 141 | 12.05 | 0.0330 | 0.0918 | 0.1839 | 0.0000 | 1.73 |
| 142 | 12.70 | 0.0423 | 0.1191 | 0.2368 | 0.0000 | 1.34 |
| 143 | 12.94 | 0.0491 | 0.1374 | 0.2732 | 0.0101 | 1.08 |
| 144 | 13.06 | 0.0351 | 0.0880 | 0.1752 | 0.0021 | 1.77 |
| 145 | 13.32 | 0.0290 | 0.0879 | 0.1784 | 0.0100 | 1.63 |
| 146 | 13.35 | 0.0314 | 0.0877 | 0.1755 | 0.0696 | 1.01 |
| 147 | 13.85 | 0.0767 | 0.1807 | 0.3505 | 0.0000 | 0.881 |
| 148 | 14.45 | 0.0171 | 0.0449 | 0.0886 | 0.0238 | 2.32 |
| 149 | 16.53 | 0.0241 | 0.0854 | 0.1907 | 0.0876 | 0.920 |
| 150 | 16.64 | 0.0348 | 0.1262 | 0.2866 | 0.0390 | 0.963 |
| 151 | 17.05 | 0.0811 | 0.1624 | 0.3048 | 0.1204 | 0.563 |
| 152 | 17.52 | 0.0368 | 0.0813 | 0.1550 | 0.0038 | 1.87 |
| 153 | 22.57 | 0.0247 | 0.0401 | 0.0707 | the rule fails | none |
| 154 | 24.92 | 0.0089 | 0.0125 | 0.0211 | 0.0003 | 12.4 |
| 155 | 25.05 | 0.0469 | 0.0658 | 0.1107 | 0.2700 | 0.474 |
| 156 | 26.34 | 0.0043 | 0.0056 | 0.0092 | 0.0000 | 28.3 |

Over the whole mesh at 300 K, with the branches numbered by frequency and the means weighted by heat capacity:

| Branch | Mean THz | Heat capacity (kJ/(m³ K)) | Mean speed (km/s) | Mean width (THz) | Particle conductivity (mW/(m K)) |
| --- | --- | --- | --- | --- | --- |
| 1 | 0.34 | 9.0 | 0.656 | 0.0204 | 22.2 |
| 2 | 0.41 | 9.0 | 0.597 | 0.0233 | 19.7 |
| 3 | 0.46 | 9.0 | 0.489 | 0.0252 | 8.7 |
| 4 | 0.50 | 9.1 | 0.434 | 0.0281 | 11.2 |
| 5 | 0.54 | 9.1 | 0.415 | 0.0309 | 3.8 |
| 6 | 0.58 | 9.1 | 0.304 | 0.0348 | 2.0 |
| 7 | 0.63 | 9.1 | 0.339 | 0.0357 | 2.8 |
| 8 | 0.67 | 9.1 | 0.261 | 0.0401 | 1.0 |
| 9 | 0.70 | 9.1 | 0.240 | 0.0462 | 0.9 |
| 10 | 0.73 | 9.1 | 0.310 | 0.0469 | 1.3 |
| 11 | 0.78 | 9.1 | 0.311 | 0.0537 | 1.4 |
| 12 | 0.81 | 9.1 | 0.313 | 0.0556 | 1.1 |
| 13 | 0.85 | 9.1 | 0.327 | 0.0609 | 1.1 |
| 14 | 0.88 | 9.1 | 0.275 | 0.0620 | 0.8 |
| 15 | 0.92 | 9.1 | 0.273 | 0.0675 | 0.7 |
| 16 | 0.96 | 9.1 | 0.266 | 0.0706 | 0.6 |
| 17 | 1.00 | 9.1 | 0.241 | 0.0736 | 0.5 |
| 18 | 1.03 | 9.1 | 0.270 | 0.0728 | 0.7 |
| 19 | 1.08 | 9.1 | 0.213 | 0.0833 | 0.4 |
| 20 | 1.12 | 9.1 | 0.240 | 0.0722 | 0.5 |
| 21 | 1.15 | 9.1 | 0.211 | 0.0739 | 0.4 |
| 22 | 1.18 | 9.1 | 0.187 | 0.0713 | 0.3 |
| 23 | 1.21 | 9.1 | 0.133 | 0.0761 | 0.2 |
| 24 | 1.23 | 9.1 | 0.120 | 0.0760 | 0.1 |
| 25 | 1.25 | 9.1 | 0.153 | 0.0730 | 0.2 |
| 26 | 1.27 | 9.1 | 0.145 | 0.0748 | 0.2 |
| 27 | 1.30 | 9.1 | 0.156 | 0.0793 | 0.2 |
| 28 | 1.32 | 9.1 | 0.155 | 0.0792 | 0.2 |
| 29 | 1.35 | 9.1 | 0.165 | 0.0798 | 0.2 |
| 30 | 1.37 | 9.1 | 0.180 | 0.0776 | 0.3 |
| 31 | 1.39 | 9.1 | 0.160 | 0.0870 | 0.2 |
| 32 | 1.42 | 9.1 | 0.177 | 0.0812 | 0.3 |
| 33 | 1.45 | 9.1 | 0.201 | 0.0929 | 0.3 |
| 34 | 1.48 | 9.1 | 0.225 | 0.0951 | 0.3 |
| 35 | 1.51 | 9.1 | 0.233 | 0.1029 | 0.4 |
| 36 | 1.55 | 9.1 | 0.248 | 0.1011 | 0.4 |
| 37 | 1.58 | 9.1 | 0.229 | 0.1019 | 0.3 |
| 38 | 1.61 | 9.1 | 0.203 | 0.0954 | 0.3 |
| 39 | 1.64 | 9.1 | 0.220 | 0.1112 | 0.3 |
| 40 | 1.67 | 9.0 | 0.239 | 0.1310 | 0.3 |
| 41 | 1.73 | 9.0 | 0.291 | 0.1512 | 0.4 |
| 42 | 1.79 | 9.0 | 0.282 | 0.1539 | 0.3 |
| 43 | 1.88 | 9.0 | 0.140 | 0.1770 | 0.1 |
| 44 | 1.92 | 9.0 | 0.135 | 0.1792 | 0.1 |
| 45 | 1.99 | 9.0 | 0.223 | 0.1702 | 0.2 |
| 46 | 2.05 | 9.0 | 0.202 | 0.1391 | 0.2 |
| 47 | 2.25 | 9.0 | 0.168 | 0.1353 | 0.1 |
| 48 | 2.32 | 9.0 | 0.091 | 0.2170 | 0.0 |
| 49 | 2.36 | 9.0 | 0.073 | 0.1284 | 0.0 |
| 50 | 2.40 | 9.0 | 0.072 | 0.1355 | 0.0 |
| 51 | 2.43 | 9.0 | 0.054 | 0.1147 | 0.0 |
| 52 | 2.47 | 9.0 | 0.057 | 0.1974 | 0.0 |
| 53 | 2.50 | 9.0 | 0.104 | 0.1422 | 0.0 |
| 54 | 2.55 | 9.0 | 0.083 | 0.2484 | 0.0 |
| 55 | 2.57 | 9.0 | 0.079 | 0.1867 | 0.0 |
| 56 | 2.59 | 9.0 | 0.068 | 0.2194 | 0.0 |
| 57 | 2.62 | 9.0 | 0.086 | 0.1757 | 0.0 |
| 58 | 2.64 | 9.0 | 0.087 | 0.1597 | 0.0 |
| 59 | 2.66 | 9.0 | 0.090 | 0.1591 | 0.0 |
| 60 | 2.69 | 9.0 | 0.073 | 0.1986 | 0.0 |
| 61 | 2.71 | 9.0 | 0.066 | 0.1407 | 0.0 |
| 62 | 2.74 | 9.0 | 0.048 | 0.1751 | 0.0 |
| 63 | 2.78 | 9.0 | 0.027 | 0.1359 | 0.0 |
| 64 | 2.87 | 8.9 | 0.106 | 0.0984 | 0.1 |
| 65 | 2.88 | 8.9 | 0.112 | 0.1090 | 0.1 |
| 66 | 2.92 | 8.9 | 0.038 | 0.1118 | 0.0 |
| 67 | 2.98 | 8.9 | 0.066 | 0.0861 | 0.0 |
| 68 | 3.01 | 8.9 | 0.064 | 0.0732 | 0.0 |
| 69 | 3.08 | 8.9 | 0.129 | 0.0739 | 0.1 |
| 70 | 3.14 | 8.9 | 0.063 | 0.1118 | 0.0 |
| 71 | 3.20 | 8.9 | 0.061 | 0.1299 | 0.0 |
| 72 | 3.23 | 8.9 | 0.035 | 0.1310 | 0.0 |
| 73 | 3.26 | 8.9 | 0.048 | 0.1121 | 0.0 |
| 74 | 3.30 | 8.9 | 0.045 | 0.1888 | 0.0 |
| 75 | 3.38 | 8.9 | 0.131 | 0.1147 | 0.1 |
| 76 | 3.42 | 8.9 | 0.073 | 0.2066 | 0.0 |
| 77 | 3.45 | 8.9 | 0.062 | 0.1928 | 0.0 |
| 78 | 3.49 | 8.9 | 0.049 | 0.1874 | 0.0 |
| 79 | 3.52 | 8.9 | 0.128 | 0.1566 | 0.1 |
| 80 | 3.58 | 8.9 | 0.042 | 0.2325 | 0.0 |
| 81 | 3.71 | 8.8 | 0.061 | 0.1055 | 0.0 |
| 82 | 3.79 | 8.8 | 0.081 | 0.1234 | 0.0 |
| 83 | 3.86 | 8.8 | 0.130 | 0.1634 | 0.1 |
| 84 | 3.90 | 8.8 | 0.101 | 0.1395 | 0.0 |
| 85 | 3.94 | 8.8 | 0.068 | 0.1246 | 0.0 |
| 86 | 3.97 | 8.8 | 0.070 | 0.1278 | 0.0 |
| 87 | 4.14 | 8.8 | 0.085 | 0.1034 | 0.0 |
| 88 | 4.19 | 8.8 | 0.075 | 0.1232 | 0.0 |
| 89 | 4.23 | 8.8 | 0.066 | 0.1165 | 0.0 |
| 90 | 4.27 | 8.8 | 0.076 | 0.1380 | 0.0 |
| 91 | 4.35 | 8.7 | 0.054 | 0.1180 | 0.0 |
| 92 | 4.44 | 8.7 | 0.079 | 0.1162 | 0.0 |
| 93 | 4.47 | 8.7 | 0.077 | 0.1108 | 0.0 |
| 94 | 4.54 | 8.7 | 0.067 | 0.1217 | 0.0 |
| 95 | 4.65 | 8.7 | 0.110 | 0.1008 | 0.1 |
| 96 | 4.69 | 8.7 | 0.052 | 0.1042 | 0.0 |
| 97 | 4.94 | 8.6 | 0.050 | 0.1328 | 0.0 |
| 98 | 4.96 | 8.6 | 0.052 | 0.1371 | 0.0 |
| 99 | 4.98 | 8.6 | 0.055 | 0.1535 | 0.0 |
| 100 | 4.99 | 8.6 | 0.040 | 0.1323 | 0.0 |
| 101 | 5.25 | 8.6 | 0.027 | 0.3187 | 0.0 |
| 102 | 5.28 | 8.6 | 0.031 | 0.2711 | 0.0 |
| 103 | 5.41 | 8.6 | 0.091 | 0.1778 | 0.0 |
| 104 | 5.45 | 8.5 | 0.096 | 0.1569 | 0.0 |
| 105 | 5.65 | 8.5 | 0.019 | 0.1550 | 0.0 |
| 106 | 5.77 | 8.5 | 0.047 | 0.1998 | 0.0 |
| 107 | 5.79 | 8.5 | 0.047 | 0.1801 | 0.0 |
| 108 | 5.82 | 8.5 | 0.016 | 0.2704 | 0.0 |
| 109 | 5.94 | 8.4 | 0.020 | 0.1772 | 0.0 |
| 110 | 6.10 | 8.4 | 0.030 | 0.2308 | 0.0 |
| 111 | 6.12 | 8.4 | 0.033 | 0.1926 | 0.0 |
| 112 | 6.79 | 8.3 | 0.034 | 0.1555 | 0.0 |
| 113 | 7.05 | 8.2 | 0.038 | 0.4850 | 0.0 |
| 114 | 7.21 | 8.2 | 0.060 | 0.1222 | 0.0 |
| 115 | 7.28 | 8.1 | 0.171 | 0.1094 | 0.2 |
| 116 | 7.33 | 8.1 | 0.135 | 0.0938 | 0.1 |
| 117 | 7.39 | 8.1 | 0.049 | 0.1647 | 0.0 |
| 118 | 7.70 | 8.0 | 0.035 | 0.1403 | 0.0 |
| 119 | 7.72 | 8.0 | 0.040 | 0.1290 | 0.0 |
| 120 | 7.78 | 8.0 | 0.072 | 0.1193 | 0.0 |
| 121 | 7.82 | 8.0 | 0.072 | 0.0846 | 0.0 |
| 122 | 7.92 | 8.0 | 0.110 | 0.0985 | 0.1 |
| 123 | 8.00 | 8.0 | 0.133 | 0.1596 | 0.1 |
| 124 | 8.17 | 7.9 | 0.110 | 0.1011 | 0.1 |
| 125 | 8.32 | 7.9 | 0.062 | 0.0907 | 0.0 |
| 126 | 8.42 | 7.8 | 0.106 | 0.2020 | 0.0 |
| 127 | 8.47 | 7.8 | 0.095 | 0.2420 | 0.0 |
| 128 | 8.72 | 7.8 | 0.059 | 0.2063 | 0.0 |
| 129 | 8.95 | 7.7 | 0.071 | 0.1994 | 0.0 |
| 130 | 9.16 | 7.6 | 0.157 | 0.1462 | 0.1 |
| 131 | 9.21 | 7.6 | 0.146 | 0.1401 | 0.1 |
| 132 | 9.25 | 7.6 | 0.124 | 0.1284 | 0.1 |
| 133 | 9.43 | 7.6 | 0.089 | 0.1740 | 0.0 |
| 134 | 9.77 | 7.5 | 0.150 | 0.1427 | 0.1 |
| 135 | 9.86 | 7.4 | 0.264 | 0.1095 | 0.3 |
| 136 | 9.97 | 7.4 | 0.264 | 0.1199 | 0.3 |
| 137 | 10.40 | 7.3 | 0.044 | 0.4193 | 0.0 |
| 138 | 10.95 | 7.1 | 0.106 | 0.1095 | 0.0 |
| 139 | 11.01 | 7.1 | 0.114 | 0.1218 | 0.0 |
| 140 | 11.17 | 7.0 | 0.072 | 0.1104 | 0.0 |
| 141 | 12.06 | 6.7 | 0.019 | 0.1313 | 0.0 |
| 142 | 12.79 | 6.5 | 0.517 | 0.1250 | 1.2 |
| 143 | 12.93 | 6.4 | 0.109 | 0.1229 | 0.1 |
| 144 | 13.04 | 6.4 | 0.308 | 0.0721 | 0.7 |
| 145 | 13.33 | 6.3 | 0.048 | 0.1116 | 0.0 |
| 146 | 13.35 | 6.3 | 0.046 | 0.1408 | 0.0 |
| 147 | 13.94 | 6.1 | 0.275 | 0.1870 | 0.2 |
| 148 | 14.47 | 5.9 | 0.063 | 0.1374 | 0.0 |
| 149 | 16.55 | 5.2 | 0.216 | 0.1626 | 0.1 |
| 150 | 16.69 | 5.2 | 0.616 | 0.1716 | 1.0 |
| 151 | 17.04 | 5.1 | 0.138 | 0.2283 | 0.0 |
| 152 | 17.41 | 5.0 | 0.402 | 0.3474 | 0.4 |
| 153 | 22.61 | 3.4 | 0.103 | the rule fails | 0.0 |
| 154 | 24.96 | 2.8 | 0.274 | 0.2262 | 0.1 |
| 155 | 25.08 | 2.7 | 0.256 | 0.2068 | 0.1 |
| 156 | 26.39 | 2.5 | 0.121 | 0.4538 | 0.0 |

The heat capacity comes to 1.30 MJ/(m³ K), and the last column to 0.0951 W/(m K). The mean mode moves at 0.14 km/s and has a width of 0.13 THz, against a mean spacing between branches of 26.42/156 = 0.17 THz. Weighted by the particle conductivity, the median speed is 0.94 km/s, the median lifetime 9.7 ps and the median mean free path 9.0 nm.

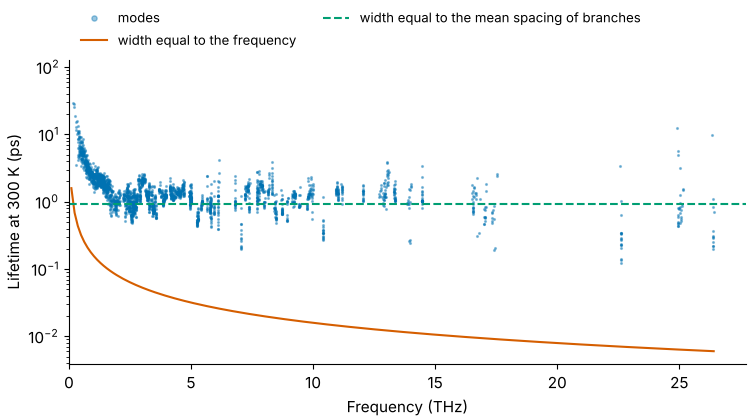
The lifetimes at 300 K of 2,500 modes of ordering F3-4, picked at random from the mesh's distinct wave vectors. Modes below the dashed line overlap their neighbours, as do some above it where branches crowd. Below the solid line a mode would hardly oscillate, and none of those drawn lies there. The short lifetimes in flat branches from 22.6 THz up are probably artefacts of the rule for isotopes, which fails there.

#### The conductivity

Conductivities are in W/(m K). x, y and z are the Cartesian axes in which the conventional cell's unit vectors are a = (1.000, −0.001, 0.001), b = (0.119, 0.993, 0.001), c = (0.115, 0.310, 0.944).

| T (K) | xx | yy | zz | yz | xz | xy | Mean as particles | Mean between branches | Mean in total | Width ÷ frequency, capped at 100%, mean by heat capacity |
| --- | --- | --- | --- | --- | --- | --- | --- | --- | --- | --- |
| 50 | 0.595 | 0.663 | 0.595 | −0.010 | −0.013 | −0.050 | 0.570 | 0.047 | 0.617 | 0.9% |
| 100 | 0.329 | 0.363 | 0.338 | −0.002 | −0.015 | −0.036 | 0.274 | 0.069 | 0.344 | 1.6% |
| 150 | 0.255 | 0.277 | 0.265 | 0.002 | −0.017 | −0.033 | 0.184 | 0.082 | 0.266 | 2.2% |
| 200 | 0.223 | 0.238 | 0.232 | 0.004 | −0.019 | −0.033 | 0.140 | 0.091 | 0.231 | 2.9% |
| 300 | 0.195 | 0.201 | 0.204 | 0.006 | −0.021 | −0.032 | 0.095 | 0.105 | 0.200 | 4.1% |
| 400 | 0.185 | 0.185 | 0.193 | 0.008 | −0.023 | −0.031 | 0.072 | 0.116 | 0.188 | 5.3% |
| 500 | 0.182 | 0.178 | 0.189 | 0.008 | −0.024 | −0.031 | 0.058 | 0.125 | 0.183 | 6.6% |
| 600 | 0.182 | 0.174 | 0.189 | 0.009 | −0.025 | −0.031 | 0.049 | 0.133 | 0.182 | 7.9% |
| 750 | 0.185 | 0.173 | 0.191 | 0.010 | −0.026 | −0.031 | 0.039 | 0.144 | 0.183 | 9.8% |
| 900 | 0.189 | 0.175 | 0.194 | 0.010 | −0.026 | −0.031 | 0.033 | 0.153 | 0.186 | 11.7% |

At 300 K the principal values are 0.162, 0.197 and 0.240, and the terms between branches give 52% of the mean. From 300 to 600 K the mean goes as T to the power −0.14, where particles with a classical heat capacity would give −1. The value at 50 K hangs on few modes, and is the least sure.

With the heat capacity C, the mean conductivity gives the diffusivity κ/C, which sets how fast a change of temperature spreads, and the effusivity √(κC), which sets how much heat a surface takes up.

| T (K) | κ (W/(m K)) | C (MJ/(m³ K)) | Diffusivity (mm²/s) | Effusivity (W √s/(m² K)) |
| --- | --- | --- | --- | --- |
| 100 | 0.344 | 0.936 | 0.367 | 570 |
| 300 | 0.200 | 1.30 | 0.154 | 510 |
| 600 | 0.182 | 1.38 | 0.131 | 500 |

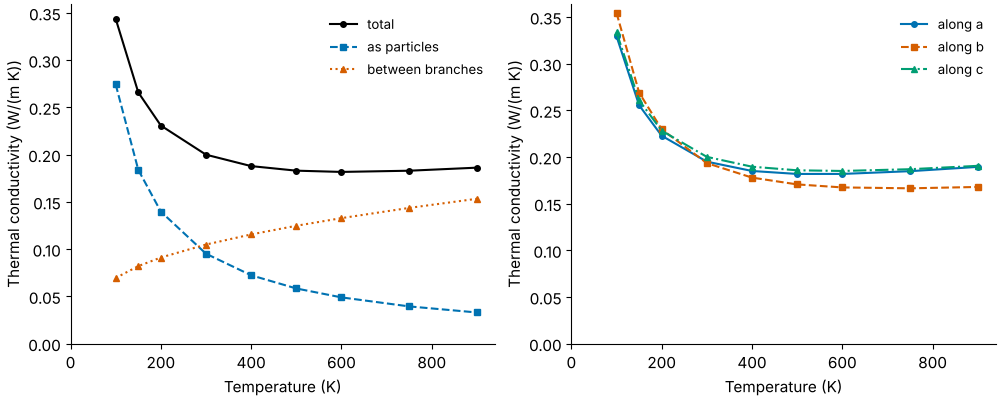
The lattice's thermal conductivity of ordering F3-4, from the first run (on a mesh, with Lorentzian lines), as the mean over directions with its two parts (left), and in total along the conventional cell's axes (right).

#### Which phonons carry it

| Frequency (THz) | Particle conductivity at 300 K (mW/(m K)) |
| --- | --- |
| 0.00 to 1.32 | 83.2 |
| 1.32 to 2.64 | 5.0 |
| 2.64 to 3.96 | 0.9 |
| 3.96 to 5.28 | 0.4 |
| 5.28 to 6.60 | 0.1 |
| 6.60 to 7.92 | 0.4 |
| 7.92 to 9.25 | 0.4 |
| 9.25 to 10.57 | 0.8 |
| 10.57 to 11.89 | 0.1 |
| 11.89 to 13.21 | 2.0 |
| 13.21 to 14.53 | 0.2 |
| 14.53 to 15.85 | 0.0 |
| 15.85 to 17.17 | 1.1 |
| 17.17 to 18.49 | 0.4 |
| 18.49 to 19.81 | 0.0 |
| 19.81 to 21.13 | 0.0 |
| 21.13 to 22.45 | 0.0 |
| 22.45 to 23.77 | 0.0 |
| 23.77 to 25.09 | 0.1 |
| 25.09 to 26.41 | 0.0 |

| Mean free path up to (nm) | Share of the particle conductivity |
| --- | --- |
| 0.12 | 0.8% |
| 0.24 | 2.8% |
| 0.48 | 7.7% |
| 0.96 | 16.1% |
| 1.9 | 26.0% |
| 3.9 | 36.9% |
| 7.7 | 47.1% |
| 15 | 62.0% |
| 31 | 95.9% |

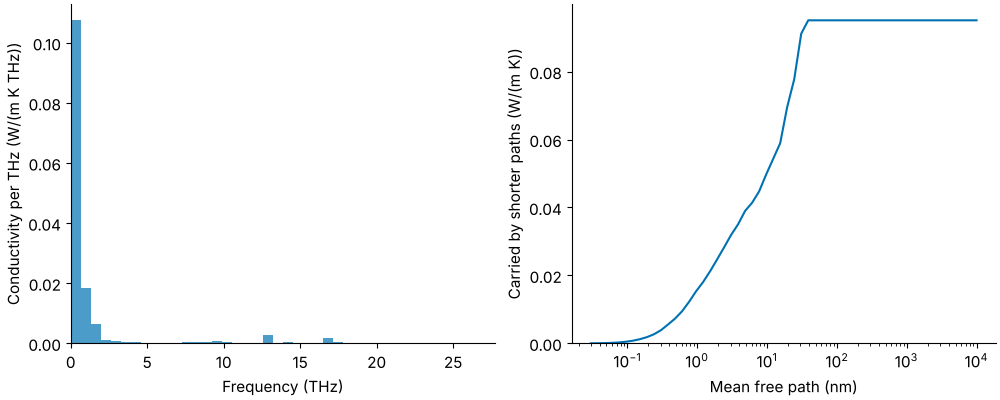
Which phonons of ordering F3-4 carry the particle part of the conductivity at 300 K, by frequency (left) and accumulated over mean free path (right). Half of it comes from under 0.4 THz, and half from paths shorter than 9.0 nm.

Walls a distance L apart add a rate of about v/L to each mode. This is the mean conductivity with them, taking the terms between branches as unchanged, beside that of an isotopically pure crystal.

| T (K) | Large crystal | L = 10 nm | L = 30 nm | L = 100 nm | L = 1,000 nm | No isotopes |
| --- | --- | --- | --- | --- | --- | --- |
| 100 | 0.344 | 0.169 | 0.220 | 0.278 | 0.334 | 0.346 |
| 300 | 0.200 | 0.160 | 0.177 | 0.190 | 0.199 | 0.202 |
| 600 | 0.182 | 0.167 | 0.175 | 0.179 | 0.181 | 0.183 |

#### Convergence

At 300 K, as means over directions in W/(m K):

| Run | Wave vectors | Range of the constants (Å) | As particles | Between branches | Total |
| --- | --- | --- | --- | --- | --- |
| Main | 80 | 7.04 | 0.095 | 0.105 | 0.200 |
| Coarser mesh | 36 | 7.04 | 0.082 | 0.103 | 0.185 |
| Coarser mesh and shorter range | 36 | 5.77 | 0.071 | 0.105 | 0.176 |

The runs' differences give an error bar on the mean at 300 K. Where the finer mesh gives more, what a mesh misses is taken to go as its spacing.

| Source | Arithmetic | Change (W/(m K)) |
| --- | --- | --- |
| Mesh, carried on to an endless one | (0.200 − 0.185)/(∛(80/36) − 1) | 0.049 |
| Range of the constants | 0.176 − 0.185 | −0.009 |

The root of the sum of their squares is 0.050 W/(m K).

A finite mesh misses the longest sound waves, and relaxation times treat collisions that keep the crystal momentum as if they resisted the flow. Both tend to make the value too low, and leaving out four-phonon scattering and defects makes it too high.

### Ordering F3-6

The structure (26 atoms in the primitive cell) is at rest in the potential, and its harmonic constants come from a supercell of 1586 atoms.

#### How anharmonic it is

Six supercells were drawn at each temperature from the harmonic phonons' own distribution of displacements, with zero-point motion and without modes under 0.3 THz. The measure is the rms of the force that the harmonic constants miss, over the rms of the whole force. The test's supercell is smaller than the phonons', and has harmonic constants of its own. Perturbation theory is taken here to be rough where that passes 0.4.

| T (K) | All atoms | O | Al | Cr | Ga | Br | Ag |
| --- | --- | --- | --- | --- | --- | --- | --- |
| 100 | 0.191 | 0.165 | 0.212 | 0.160 | 0.196 | 0.198 | 0.334 |
| 300 | 0.304 | 0.234 | 0.294 | 0.223 | 0.264 | 0.346 | 0.603 |
| 600 | 0.427 | 0.328 | 0.364 | 0.303 | 0.390 | 0.486 | 0.741 |

#### Third-order force constants

Each atom of the primitive cell was moved by ±0.03 Å along each axis, together with each atom within 6.85 Å of it, in a supercell of 104 atoms. That took 41,688 supercells. From the force F on a third atom, Φ = −[F(+,+) − F(+,−) − F(−,+) + F(−,−)]/(4h²), where h is the step. The constants were kept for the 27,470 ordered sets of three atoms, the first in the primitive cell, that all lie within that range of one another. They should not depend on the order of the three, and averaging over the orders changed them by 0.37%. They should also sum to zero over any one atom, since moving the whole crystal costs nothing. The cut-off breaks that rule slightly, and restoring it changed them by 0.30%.

#### Widths

A mode decays into two others, or merges with one, at a rate given by the golden rule, and its width is that rate over 2π. The sum runs over a mesh of 224 wave vectors, of which 114 are distinct, with tetrahedra for the conservation of energy. Natural isotopes add a width that doesn't depend on temperature. Widths here are full widths in THz, and a lifetime is τ = 1/(2π × width). These are the optical modes at Γ. The rule fails for a mode that is wider than its frequency, and overstates the isotopes' width in a flat branch. No separate long-range electric term is added to the phonons, so the splitting of longitudinal from transverse optical modes is missing at Γ and rough near it.

| Mode | THz | Width at 100 K | 300 K | 600 K | From isotopes | Lifetime at 300 K (ps) |
| --- | --- | --- | --- | --- | --- | --- |
| 4 | 0.61 | 0.0144 | 0.0442 | 0.0886 | 0.0000 | 3.60 |
| 5 | 0.68 | 0.0170 | 0.0535 | 0.1074 | 0.0001 | 2.97 |
| 6 | 0.80 | 0.0161 | 0.0507 | 0.1019 | 0.0000 | 3.14 |
| 7 | 0.87 | 0.0208 | 0.0646 | 0.1297 | 0.0001 | 2.46 |
| 8 | 0.89 | 0.0223 | 0.0691 | 0.1387 | 0.0001 | 2.30 |
| 9 | 0.96 | 0.0125 | 0.0395 | 0.0794 | 0.0001 | 4.02 |
| 10 | 1.07 | 0.0357 | 0.1117 | 0.2244 | 0.0001 | 1.42 |
| 11 | 1.13 | 0.0362 | 0.1130 | 0.2269 | 0.0002 | 1.41 |
| 12 | 1.20 | 0.0279 | 0.0860 | 0.1725 | 0.0002 | 1.85 |
| 13 | 1.27 | 0.0190 | 0.0585 | 0.1173 | 0.0004 | 2.70 |
| 14 | 1.31 | 0.0271 | 0.0834 | 0.1673 | 0.0007 | 1.89 |
| 15 | 1.33 | 0.0235 | 0.0729 | 0.1463 | 0.0005 | 2.17 |
| 16 | 1.35 | 0.0287 | 0.0881 | 0.1766 | 0.0003 | 1.80 |
| 17 | 1.44 | 0.0273 | 0.0858 | 0.1725 | 0.0005 | 1.84 |
| 18 | 1.56 | 0.0211 | 0.0654 | 0.1313 | 0.0004 | 2.42 |
| 19 | 1.63 | 0.0347 | 0.1067 | 0.2140 | 0.0002 | 1.49 |
| 20 | 1.66 | 0.0339 | 0.1034 | 0.2072 | 0.0009 | 1.53 |
| 21 | 1.79 | 0.0363 | 0.1135 | 0.2281 | 0.0003 | 1.40 |
| 22 | 1.92 | 0.0605 | 0.1848 | 0.3705 | 0.0009 | 0.857 |
| 23 | 2.03 | 0.0344 | 0.1059 | 0.2126 | 0.0008 | 1.49 |
| 24 | 2.28 | 0.0777 | 0.2335 | 0.4673 | 0.0005 | 0.680 |
| 25 | 2.34 | 0.1241 | 0.3722 | 0.7446 | 0.0007 | 0.427 |
| 26 | 2.41 | 0.0325 | 0.0985 | 0.1973 | 0.0033 | 1.56 |
| 27 | 2.44 | 0.0591 | 0.1788 | 0.3580 | 0.0004 | 0.889 |
| 28 | 2.51 | 0.1041 | 0.3113 | 0.6227 | 0.0003 | 0.511 |
| 29 | 2.57 | 0.0277 | 0.0853 | 0.1712 | 0.0010 | 1.84 |
| 30 | 2.63 | 0.0420 | 0.1275 | 0.2554 | 0.0006 | 1.24 |
| 31 | 2.73 | 0.0266 | 0.0817 | 0.1640 | 0.0000 | 1.95 |
| 32 | 2.75 | 0.0396 | 0.1229 | 0.2470 | 0.0021 | 1.27 |
| 33 | 2.95 | 0.0213 | 0.0664 | 0.1335 | 0.0023 | 2.32 |
| 34 | 3.01 | 0.0239 | 0.0818 | 0.1669 | 0.0014 | 1.91 |
| 35 | 3.16 | 0.0427 | 0.1316 | 0.2643 | 0.0069 | 1.15 |
| 36 | 3.23 | 0.0277 | 0.0837 | 0.1676 | 0.0023 | 1.85 |
| 37 | 3.29 | 0.0353 | 0.1076 | 0.2159 | 0.0032 | 1.44 |
| 38 | 3.37 | 0.0535 | 0.1637 | 0.3283 | 0.0002 | 0.971 |
| 39 | 3.45 | 0.0564 | 0.1707 | 0.3419 | 0.0300 | 0.793 |
| 40 | 3.56 | 0.0549 | 0.1634 | 0.3267 | 0.0031 | 0.956 |
| 41 | 3.72 | 0.0308 | 0.0944 | 0.1896 | 0.0069 | 1.57 |
| 42 | 3.91 | 0.0371 | 0.1155 | 0.2323 | 0.0004 | 1.37 |
| 43 | 3.98 | 0.0388 | 0.1160 | 0.2322 | 0.0082 | 1.28 |
| 44 | 4.16 | 0.0471 | 0.1422 | 0.2849 | 0.0068 | 1.07 |
| 45 | 4.21 | 0.0214 | 0.0693 | 0.1402 | 0.0107 | 1.99 |
| 46 | 4.33 | 0.0285 | 0.0970 | 0.1971 | 0.0087 | 1.51 |
| 47 | 4.62 | 0.0345 | 0.1017 | 0.2033 | 0.0044 | 1.50 |
| 48 | 4.68 | 0.0313 | 0.0938 | 0.1879 | 0.0099 | 1.53 |
| 49 | 4.95 | 0.0528 | 0.1583 | 0.3172 | 0.0367 | 0.816 |
| 50 | 5.01 | 0.0293 | 0.0983 | 0.2012 | 0.0563 | 1.03 |
| 51 | 5.27 | 0.0812 | 0.2266 | 0.4500 | 0.0598 | 0.556 |
| 52 | 5.46 | 0.0457 | 0.1293 | 0.2574 | 0.0258 | 1.03 |
| 53 | 5.68 | 0.0196 | 0.0587 | 0.1180 | 0.0082 | 2.38 |
| 54 | 5.80 | 0.0241 | 0.0781 | 0.1581 | 0.1599 | 0.669 |
| 55 | 5.97 | 0.0162 | 0.0515 | 0.1054 | 0.0054 | 2.80 |
| 56 | 6.79 | 0.0258 | 0.0861 | 0.1781 | 0.0315 | 1.35 |
| 57 | 7.03 | 0.0376 | 0.1169 | 0.2367 | 0.0000 | 1.36 |
| 58 | 7.17 | 0.0246 | 0.0749 | 0.1506 | 0.0000 | 2.13 |
| 59 | 7.36 | 0.0293 | 0.0849 | 0.1700 | 0.0112 | 1.66 |
| 60 | 7.84 | 0.0251 | 0.0792 | 0.1598 | 0.0074 | 1.84 |
| 61 | 7.95 | 0.0343 | 0.1131 | 0.2370 | 0.0354 | 1.07 |
| 62 | 8.09 | 0.0390 | 0.1219 | 0.2512 | 0.0115 | 1.19 |
| 63 | 8.26 | 0.0220 | 0.0625 | 0.1250 | 0.0000 | 2.55 |
| 64 | 8.65 | 0.0344 | 0.0971 | 0.1931 | 0.0000 | 1.64 |
| 65 | 8.97 | 0.0265 | 0.0772 | 0.1550 | 0.0557 | 1.20 |
| 66 | 9.05 | 0.0359 | 0.0998 | 0.1993 | 0.0000 | 1.60 |
| 67 | 9.26 | 0.0319 | 0.1195 | 0.2570 | 0.0011 | 1.32 |
| 68 | 9.72 | 0.0340 | 0.0914 | 0.1820 | 0.0000 | 1.74 |
| 69 | 10.40 | 0.0433 | 0.1252 | 0.2543 | 0.3408 | 0.342 |
| 70 | 11.27 | 0.0450 | 0.1388 | 0.2804 | 0.0003 | 1.14 |
| 71 | 12.01 | 0.0373 | 0.1481 | 0.3595 | 0.0000 | 1.07 |
| 72 | 12.80 | 0.0712 | 0.1997 | 0.3972 | 0.0000 | 0.797 |
| 73 | 13.75 | 0.0398 | 0.1051 | 0.2080 | 0.0000 | 1.51 |
| 74 | 14.43 | 0.0222 | 0.1127 | 0.2861 | 0.0000 | 1.41 |
| 75 | 16.99 | 0.0121 | 0.0304 | 0.0605 | 0.0621 | 1.72 |
| 76 | 17.67 | 0.0438 | 0.0956 | 0.1822 | 0.0015 | 1.64 |
| 77 | 22.47 | 0.0084 | 0.0123 | 0.0211 | 0.0000 | 13.0 |
| 78 | 26.32 | 0.0019 | 0.0025 | 0.0042 | 0.0000 | 62.9 |

Over the whole mesh at 300 K, with the branches numbered by frequency and the means weighted by heat capacity:

| Branch | Mean THz | Heat capacity (kJ/(m³ K)) | Mean speed (km/s) | Mean width (THz) | Particle conductivity (mW/(m K)) |
| --- | --- | --- | --- | --- | --- |
| 1 | 0.38 | 18.1 | 0.574 | 0.0219 | 33.1 |
| 2 | 0.47 | 18.1 | 0.545 | 0.0252 | 29.8 |
| 3 | 0.56 | 18.1 | 0.445 | 0.0307 | 20.5 |
| 4 | 0.64 | 18.2 | 0.337 | 0.0377 | 4.9 |
| 5 | 0.71 | 18.2 | 0.303 | 0.0468 | 2.7 |
| 6 | 0.79 | 18.2 | 0.374 | 0.0570 | 3.0 |
| 7 | 0.87 | 18.2 | 0.336 | 0.0614 | 2.4 |
| 8 | 0.94 | 18.2 | 0.319 | 0.0708 | 1.8 |
| 9 | 1.02 | 18.2 | 0.283 | 0.0755 | 1.4 |
| 10 | 1.10 | 18.1 | 0.258 | 0.0799 | 1.0 |
| 11 | 1.17 | 18.1 | 0.229 | 0.0770 | 1.0 |
| 12 | 1.22 | 18.1 | 0.170 | 0.0787 | 0.5 |
| 13 | 1.27 | 18.1 | 0.182 | 0.0759 | 0.5 |
| 14 | 1.31 | 18.1 | 0.188 | 0.0855 | 0.5 |
| 15 | 1.36 | 18.1 | 0.194 | 0.0804 | 0.5 |
| 16 | 1.40 | 18.1 | 0.232 | 0.0863 | 0.8 |
| 17 | 1.46 | 18.1 | 0.239 | 0.0987 | 0.7 |
| 18 | 1.53 | 18.1 | 0.289 | 0.1044 | 1.0 |
| 19 | 1.59 | 18.1 | 0.255 | 0.1015 | 0.8 |
| 20 | 1.66 | 18.1 | 0.236 | 0.1284 | 0.6 |
| 21 | 1.76 | 18.1 | 0.300 | 0.1506 | 0.7 |
| 22 | 1.90 | 18.1 | 0.177 | 0.1862 | 0.2 |
| 23 | 2.01 | 18.0 | 0.236 | 0.1502 | 0.4 |
| 24 | 2.29 | 18.0 | 0.198 | 0.1874 | 0.3 |
| 25 | 2.37 | 18.0 | 0.117 | 0.1777 | 0.1 |
| 26 | 2.43 | 18.0 | 0.117 | 0.1119 | 0.2 |
| 27 | 2.50 | 18.0 | 0.138 | 0.1967 | 0.1 |
| 28 | 2.57 | 17.9 | 0.165 | 0.2597 | 0.1 |
| 29 | 2.62 | 17.9 | 0.138 | 0.1548 | 0.1 |
| 30 | 2.67 | 17.9 | 0.092 | 0.1750 | 0.1 |
| 31 | 2.70 | 17.9 | 0.106 | 0.1451 | 0.1 |
| 32 | 2.75 | 17.9 | 0.073 | 0.1157 | 0.1 |
| 33 | 2.93 | 17.9 | 0.131 | 0.0705 | 0.3 |
| 34 | 3.00 | 17.9 | 0.112 | 0.0765 | 0.2 |
| 35 | 3.15 | 17.8 | 0.046 | 0.1234 | 0.0 |
| 36 | 3.25 | 17.8 | 0.103 | 0.0907 | 0.1 |
| 37 | 3.29 | 17.8 | 0.082 | 0.1472 | 0.1 |
| 38 | 3.43 | 17.7 | 0.140 | 0.1316 | 0.2 |
| 39 | 3.50 | 17.7 | 0.160 | 0.1706 | 0.2 |
| 40 | 3.58 | 17.7 | 0.045 | 0.2070 | 0.0 |
| 41 | 3.74 | 17.7 | 0.117 | 0.0923 | 0.2 |
| 42 | 3.86 | 17.6 | 0.131 | 0.1525 | 0.1 |
| 43 | 3.96 | 17.6 | 0.078 | 0.1453 | 0.1 |
| 44 | 4.15 | 17.5 | 0.110 | 0.0976 | 0.1 |
| 45 | 4.23 | 17.5 | 0.102 | 0.1179 | 0.1 |
| 46 | 4.34 | 17.5 | 0.092 | 0.1081 | 0.1 |
| 47 | 4.58 | 17.4 | 0.152 | 0.1167 | 0.2 |
| 48 | 4.68 | 17.4 | 0.077 | 0.1062 | 0.1 |
| 49 | 4.95 | 17.3 | 0.046 | 0.1606 | 0.0 |
| 50 | 5.00 | 17.3 | 0.066 | 0.1462 | 0.0 |
| 51 | 5.27 | 17.2 | 0.039 | 0.2853 | 0.0 |
| 52 | 5.43 | 17.1 | 0.100 | 0.1632 | 0.1 |
| 53 | 5.65 | 17.0 | 0.067 | 0.0783 | 0.1 |
| 54 | 5.79 | 16.9 | 0.033 | 0.1683 | 0.0 |
| 55 | 5.94 | 16.9 | 0.071 | 0.0805 | 0.1 |
| 56 | 6.77 | 16.5 | 0.094 | 0.1101 | 0.1 |
| 57 | 7.05 | 16.4 | 0.059 | 0.2593 | 0.0 |
| 58 | 7.23 | 16.3 | 0.176 | 0.0757 | 0.5 |
| 59 | 7.39 | 16.2 | 0.068 | 0.1235 | 0.0 |
| 60 | 7.77 | 16.0 | 0.229 | 0.1162 | 0.5 |
| 61 | 7.96 | 15.9 | 0.130 | 0.1396 | 0.1 |
| 62 | 8.12 | 15.8 | 0.118 | 0.1319 | 0.2 |
| 63 | 8.34 | 15.7 | 0.235 | 0.0749 | 0.8 |
| 64 | 8.72 | 15.5 | 0.181 | 0.1479 | 0.2 |
| 65 | 8.99 | 15.4 | 0.110 | 0.1402 | 0.1 |
| 66 | 9.22 | 15.2 | 0.354 | 0.1224 | 1.1 |
| 67 | 9.35 | 15.2 | 0.209 | 0.1304 | 0.3 |
| 68 | 9.87 | 14.8 | 0.430 | 0.1541 | 1.4 |
| 69 | 10.40 | 14.5 | 0.052 | 0.3633 | 0.0 |
| 70 | 11.17 | 14.0 | 0.377 | 0.1215 | 1.0 |
| 71 | 12.06 | 13.5 | 0.137 | 0.2432 | 0.1 |
| 72 | 12.93 | 12.9 | 0.391 | 0.1649 | 0.9 |
| 73 | 13.93 | 12.2 | 0.595 | 0.1801 | 1.6 |
| 74 | 14.47 | 11.9 | 0.087 | 0.1322 | 0.1 |
| 75 | 17.02 | 10.1 | 0.471 | 0.2332 | 1.6 |
| 76 | 17.41 | 9.9 | 0.527 | 0.2660 | 1.3 |
| 77 | 22.56 | 6.8 | 0.296 | 0.1226 | 0.4 |
| 78 | 26.41 | 4.9 | 0.316 | 0.3874 | 0.2 |

The heat capacity comes to 1.30 MJ/(m³ K), and the last column to 0.125 W/(m K). The mean mode moves at 0.19 km/s and has a width of 0.13 THz, against a mean spacing between branches of 26.55/78 = 0.34 THz. Weighted by the particle conductivity, the median speed is 0.91 km/s, the median lifetime 8.7 ps and the median mean free path 8.2 nm.

#### The conductivity

Conductivities are in W/(m K). x, y and z are the Cartesian axes in which the conventional cell's unit vectors are a = (0.511, −0.860, −0.001), b = (−0.639, −0.769, 0.000), c = (−0.116, −0.311, −0.943).

| T (K) | xx | yy | zz | yz | xz | xy | Mean as particles | Mean between branches | Mean in total | Width ÷ frequency, capped at 100%, mean by heat capacity |
| --- | --- | --- | --- | --- | --- | --- | --- | --- | --- | --- |
| 50 | 0.784 | 0.710 | 0.719 | −0.048 | −0.052 | −0.053 | 0.714 | 0.024 | 0.738 | 0.9% |
| 100 | 0.415 | 0.381 | 0.383 | −0.020 | −0.033 | −0.037 | 0.347 | 0.046 | 0.393 | 1.6% |
| 150 | 0.313 | 0.289 | 0.288 | −0.011 | −0.029 | −0.034 | 0.235 | 0.061 | 0.297 | 2.3% |
| 200 | 0.267 | 0.247 | 0.246 | −0.006 | −0.028 | −0.032 | 0.181 | 0.073 | 0.253 | 2.9% |
| 300 | 0.226 | 0.208 | 0.211 | 0.000 | −0.027 | −0.031 | 0.125 | 0.090 | 0.215 | 4.2% |
| 400 | 0.209 | 0.191 | 0.198 | 0.003 | −0.028 | −0.029 | 0.096 | 0.103 | 0.199 | 5.4% |
| 500 | 0.202 | 0.183 | 0.192 | 0.005 | −0.028 | −0.029 | 0.078 | 0.114 | 0.192 | 6.7% |
| 600 | 0.200 | 0.179 | 0.191 | 0.006 | −0.028 | −0.028 | 0.066 | 0.124 | 0.190 | 8.0% |
| 750 | 0.200 | 0.178 | 0.192 | 0.007 | −0.029 | −0.028 | 0.053 | 0.137 | 0.190 | 10.0% |
| 900 | 0.203 | 0.179 | 0.195 | 0.008 | −0.029 | −0.028 | 0.045 | 0.148 | 0.193 | 11.9% |

At 300 K the principal values are 0.175, 0.210 and 0.259, and the terms between branches give 42% of the mean. From 300 to 600 K the mean goes as T to the power −0.18, where particles with a classical heat capacity would give −1. The value at 50 K hangs on few modes, and is the least sure.

With the heat capacity C, the mean conductivity gives the diffusivity κ/C, which sets how fast a change of temperature spreads, and the effusivity √(κC), which sets how much heat a surface takes up.

| T (K) | κ (W/(m K)) | C (MJ/(m³ K)) | Diffusivity (mm²/s) | Effusivity (W √s/(m² K)) |
| --- | --- | --- | --- | --- |
| 100 | 0.393 | 0.936 | 0.420 | 610 |
| 300 | 0.215 | 1.30 | 0.166 | 530 |
| 600 | 0.190 | 1.38 | 0.137 | 510 |

#### Which phonons carry it

| Frequency (THz) | Particle conductivity at 300 K (mW/(m K)) |
| --- | --- |
| 0.00 to 1.33 | 103.0 |
| 1.33 to 2.65 | 6.8 |
| 2.65 to 3.98 | 1.7 |
| 3.98 to 5.31 | 0.7 |
| 5.31 to 6.64 | 0.2 |
| 6.64 to 7.96 | 1.2 |
| 7.96 to 9.29 | 2.4 |
| 9.29 to 10.62 | 1.8 |
| 10.62 to 11.95 | 1.0 |
| 11.95 to 13.27 | 0.9 |
| 13.27 to 14.60 | 1.6 |
| 14.60 to 15.93 | 0.0 |
| 15.93 to 17.25 | 1.5 |
| 17.25 to 18.58 | 1.4 |
| 18.58 to 19.91 | 0.0 |
| 19.91 to 21.24 | 0.0 |
| 21.24 to 22.56 | 0.2 |
| 22.56 to 23.89 | 0.2 |
| 23.89 to 25.22 | 0.0 |
| 25.22 to 26.55 | 0.2 |

| Mean free path up to (nm) | Share of the particle conductivity |
| --- | --- |
| 0.12 | 0.6% |
| 0.24 | 2.5% |
| 0.48 | 8.7% |
| 0.96 | 19.5% |
| 1.9 | 28.6% |
| 3.9 | 38.3% |
| 7.7 | 48.7% |
| 15 | 63.3% |
| 31 | 84.5% |

Walls a distance L apart add a rate of about v/L to each mode. This is the mean conductivity with them, taking the terms between branches as unchanged, beside that of an isotopically pure crystal.

| T (K) | Large crystal | L = 10 nm | L = 30 nm | L = 100 nm | L = 1,000 nm | No isotopes |
| --- | --- | --- | --- | --- | --- | --- |
| 100 | 0.393 | 0.169 | 0.232 | 0.303 | 0.378 | 0.397 |
| 300 | 0.215 | 0.162 | 0.184 | 0.201 | 0.213 | unbounded in this theory |
| 600 | 0.190 | 0.170 | 0.180 | 0.186 | 0.189 | unbounded in this theory |

#### Convergence

At 300 K, as means over directions in W/(m K):

| Run | Wave vectors | Range of the constants (Å) | As particles | Between branches | Total |
| --- | --- | --- | --- | --- | --- |
| Main | 224 | 6.85 | 0.125 | 0.090 | 0.215 |
| Coarser mesh | 90 | 6.85 | 0.109 | 0.090 | 0.199 |
| Coarser mesh and shorter range | 90 | 5.62 | 0.088 | 0.093 | 0.182 |

The runs' differences give an error bar on the mean at 300 K. Where the finer mesh gives more, what a mesh misses is taken to go as its spacing.

| Source | Arithmetic | Change (W/(m K)) |
| --- | --- | --- |
| Mesh, carried on to an endless one | (0.215 − 0.199)/(∛(224/90) − 1) | 0.045 |
| Range of the constants | 0.182 − 0.199 | −0.017 |

The root of the sum of their squares is 0.048 W/(m K).

A finite mesh misses the longest sound waves, and relaxation times treat collisions that keep the crystal momentum as if they resisted the flow. Both tend to make the value too low, and leaving out four-phonon scattering and defects makes it too high.

### Ordering F3-21

The structure (52 atoms in the primitive cell) is at rest in the potential, and its harmonic constants come from a supercell of 1560 atoms.

#### How anharmonic it is

Six supercells were drawn at each temperature from the harmonic phonons' own distribution of displacements, with zero-point motion and without modes under 0.3 THz. The measure is the rms of the force that the harmonic constants miss, over the rms of the whole force. The test's supercell is smaller than the phonons', and has harmonic constants of its own. Perturbation theory is taken here to be rough where that passes 0.4.

| T (K) | All atoms | O | Ag | Cr | Al | Ga | Br |
| --- | --- | --- | --- | --- | --- | --- | --- |
| 100 | 0.180 | 0.163 | 0.333 | 0.155 | 0.185 | 0.173 | 0.191 |
| 300 | 0.313 | 0.222 | 0.568 | 0.230 | 0.280 | 0.303 | 0.360 |
| 600 | 0.417 | 0.312 | 0.602 | 0.330 | 0.361 | 0.376 | 0.476 |

#### Third-order force constants

Each atom of the primitive cell was moved by ±0.03 Å along each axis, together with each atom within 6.57 Å of it, in a supercell of 104 atoms. That took 74,088 supercells. From the force F on a third atom, Φ = −[F(+,+) − F(+,−) − F(−,+) + F(−,−)]/(4h²), where h is the step. The constants were kept for the 41,704 ordered sets of three atoms, the first in the primitive cell, that all lie within that range of one another. They should not depend on the order of the three, and averaging over the orders changed them by 0.32%. They should also sum to zero over any one atom, since moving the whole crystal costs nothing. The cut-off breaks that rule slightly, and restoring it changed them by 0.35%.

#### Widths

A mode decays into two others, or merges with one, at a rate given by the golden rule, and its width is that rate over 2π. The sum runs over a mesh of 80 wave vectors, of which 42 are distinct, with tetrahedra for the conservation of energy. Natural isotopes add a width that doesn't depend on temperature. Widths here are full widths in THz, and a lifetime is τ = 1/(2π × width). These are the optical modes at Γ. The rule fails for a mode that is wider than its frequency, and overstates the isotopes' width in a flat branch. No separate long-range electric term is added to the phonons, so the splitting of longitudinal from transverse optical modes is missing at Γ and rough near it.

| Mode | THz | Width at 100 K | 300 K | 600 K | From isotopes | Lifetime at 300 K (ps) |
| --- | --- | --- | --- | --- | --- | --- |
| 4 | 0.39 | 0.0055 | 0.0171 | 0.0343 | 0.0000 | 9.32 |
| 5 | 0.48 | 0.0134 | 0.0412 | 0.0826 | 0.0000 | 3.86 |
| 6 | 0.54 | 0.0091 | 0.0283 | 0.0568 | 0.0000 | 5.62 |
| 7 | 0.60 | 0.0150 | 0.0460 | 0.0921 | 0.0000 | 3.46 |
| 8 | 0.66 | 0.0153 | 0.0483 | 0.0971 | 0.0001 | 3.29 |
| 9 | 0.67 | 0.0180 | 0.0563 | 0.1132 | 0.0001 | 2.82 |
| 10 | 0.79 | 0.0191 | 0.0598 | 0.1202 | 0.0000 | 2.66 |
| 11 | 0.79 | 0.0182 | 0.0567 | 0.1139 | 0.0000 | 2.80 |
| 12 | 0.82 | 0.0248 | 0.0774 | 0.1553 | 0.0001 | 2.06 |
| 13 | 0.86 | 0.0190 | 0.0586 | 0.1175 | 0.0001 | 2.71 |
| 14 | 0.87 | 0.0196 | 0.0607 | 0.1217 | 0.0001 | 2.62 |
| 15 | 0.89 | 0.0246 | 0.0760 | 0.1524 | 0.0001 | 2.09 |
| 16 | 0.95 | 0.0220 | 0.0677 | 0.1358 | 0.0001 | 2.35 |
| 17 | 0.97 | 0.0158 | 0.0498 | 0.1000 | 0.0001 | 3.19 |
| 18 | 0.98 | 0.0273 | 0.0853 | 0.1713 | 0.0001 | 1.86 |
| 19 | 1.06 | 0.0452 | 0.1407 | 0.2824 | 0.0001 | 1.13 |
| 20 | 1.13 | 0.0385 | 0.1199 | 0.2407 | 0.0001 | 1.33 |
| 21 | 1.16 | 0.0170 | 0.0525 | 0.1054 | 0.0002 | 3.02 |
| 22 | 1.19 | 0.0274 | 0.0839 | 0.1683 | 0.0003 | 1.89 |
| 23 | 1.21 | 0.0232 | 0.0712 | 0.1427 | 0.0005 | 2.22 |
| 24 | 1.26 | 0.0292 | 0.0895 | 0.1795 | 0.0003 | 1.77 |
| 25 | 1.27 | 0.0169 | 0.0518 | 0.1040 | 0.0003 | 3.05 |
| 26 | 1.28 | 0.0230 | 0.0711 | 0.1427 | 0.0005 | 2.22 |
| 27 | 1.29 | 0.0290 | 0.0892 | 0.1789 | 0.0003 | 1.78 |
| 28 | 1.31 | 0.0250 | 0.0762 | 0.1528 | 0.0006 | 2.07 |
| 29 | 1.33 | 0.0310 | 0.0958 | 0.1923 | 0.0005 | 1.65 |
| 30 | 1.35 | 0.0283 | 0.0872 | 0.1750 | 0.0004 | 1.82 |
| 31 | 1.40 | 0.0341 | 0.1047 | 0.2099 | 0.0007 | 1.51 |
| 32 | 1.43 | 0.0270 | 0.0834 | 0.1672 | 0.0003 | 1.90 |
| 33 | 1.48 | 0.0169 | 0.0521 | 0.1046 | 0.0002 | 3.04 |
| 34 | 1.55 | 0.0280 | 0.0859 | 0.1721 | 0.0003 | 1.85 |
| 35 | 1.57 | 0.0334 | 0.1028 | 0.2062 | 0.0004 | 1.54 |
| 36 | 1.58 | 0.0260 | 0.0799 | 0.1603 | 0.0004 | 1.98 |
| 37 | 1.61 | 0.0382 | 0.1171 | 0.2348 | 0.0003 | 1.36 |
| 38 | 1.62 | 0.0499 | 0.1527 | 0.3061 | 0.0004 | 1.04 |
| 39 | 1.65 | 0.0638 | 0.1969 | 0.3950 | 0.0004 | 0.807 |
| 40 | 1.65 | 0.0378 | 0.1156 | 0.2316 | 0.0005 | 1.37 |
| 41 | 1.67 | 0.0652 | 0.2032 | 0.4080 | 0.0004 | 0.782 |
| 42 | 1.80 | 0.0373 | 0.1155 | 0.2319 | 0.0003 | 1.37 |
| 43 | 1.90 | 0.0593 | 0.1816 | 0.3640 | 0.0008 | 0.873 |
| 44 | 1.93 | 0.0540 | 0.1656 | 0.3321 | 0.0002 | 0.959 |
| 45 | 1.96 | 0.0721 | 0.2211 | 0.4432 | 0.0000 | 0.720 |
| 46 | 2.04 | 0.0371 | 0.1147 | 0.2302 | 0.0009 | 1.38 |
| 47 | 2.24 | 0.0904 | 0.2708 | 0.5416 | 0.0011 | 0.585 |
| 48 | 2.28 | 0.0625 | 0.1892 | 0.3788 | 0.0004 | 0.840 |
| 49 | 2.30 | 0.1217 | 0.3665 | 0.7335 | 0.0008 | 0.433 |
| 50 | 2.37 | 0.0721 | 0.2167 | 0.4336 | 0.0003 | 0.733 |
| 51 | 2.39 | 0.0349 | 0.1048 | 0.2096 | 0.0017 | 1.50 |
| 52 | 2.42 | 0.0866 | 0.2583 | 0.5165 | 0.0002 | 0.616 |
| 53 | 2.46 | 0.0337 | 0.1015 | 0.2032 | 0.0035 | 1.51 |
| 54 | 2.52 | 0.1054 | 0.3154 | 0.6308 | 0.0000 | 0.505 |
| 55 | 2.55 | 0.0593 | 0.1778 | 0.3557 | 0.0029 | 0.881 |
| 56 | 2.56 | 0.0502 | 0.1514 | 0.3031 | 0.0008 | 1.05 |
| 57 | 2.60 | 0.0257 | 0.0800 | 0.1608 | 0.0012 | 1.96 |
| 58 | 2.64 | 0.0701 | 0.2128 | 0.4265 | 0.0072 | 0.723 |
| 59 | 2.68 | 0.0295 | 0.0901 | 0.1807 | 0.0000 | 1.77 |
| 60 | 2.69 | 0.0214 | 0.0655 | 0.1314 | 0.0046 | 2.27 |
| 61 | 2.71 | 0.0702 | 0.2098 | 0.4195 | 0.0093 | 0.726 |
| 62 | 2.78 | 0.0319 | 0.0970 | 0.1944 | 0.0000 | 1.64 |
| 63 | 2.84 | 0.0332 | 0.1072 | 0.2165 | 0.0019 | 1.46 |
| 64 | 2.88 | 0.0435 | 0.1485 | 0.3012 | 0.0012 | 1.06 |
| 65 | 2.90 | 0.0375 | 0.1201 | 0.2421 | 0.0034 | 1.29 |
| 66 | 2.93 | 0.0258 | 0.0810 | 0.1630 | 0.0041 | 1.87 |
| 67 | 2.95 | 0.0182 | 0.0577 | 0.1163 | 0.0000 | 2.76 |
| 68 | 3.05 | 0.0354 | 0.1077 | 0.2159 | 0.0005 | 1.47 |
| 69 | 3.07 | 0.0345 | 0.1064 | 0.2137 | 0.0028 | 1.46 |
| 70 | 3.11 | 0.0261 | 0.0824 | 0.1660 | 0.0000 | 1.93 |
| 71 | 3.17 | 0.0408 | 0.1231 | 0.2465 | 0.0032 | 1.26 |
| 72 | 3.17 | 0.0402 | 0.1209 | 0.2419 | 0.0012 | 1.30 |
| 73 | 3.20 | 0.0500 | 0.1511 | 0.3025 | 0.0068 | 1.01 |
| 74 | 3.25 | 0.0294 | 0.0891 | 0.1786 | 0.0018 | 1.75 |
| 75 | 3.33 | 0.0358 | 0.1099 | 0.2207 | 0.0000 | 1.45 |
| 76 | 3.44 | 0.0495 | 0.1494 | 0.2994 | 0.0397 | 0.842 |
| 77 | 3.51 | 0.0331 | 0.1007 | 0.2024 | 0.0030 | 1.53 |
| 78 | 3.57 | 0.0596 | 0.1814 | 0.3639 | 0.0574 | 0.666 |
| 79 | 3.60 | 0.0549 | 0.1670 | 0.3349 | 0.0379 | 0.777 |
| 80 | 3.62 | 0.0543 | 0.1654 | 0.3316 | 0.0714 | 0.672 |
| 81 | 3.75 | 0.0334 | 0.1068 | 0.2179 | 0.0082 | 1.38 |
| 82 | 3.81 | 0.0321 | 0.1069 | 0.2203 | 0.0048 | 1.42 |
| 83 | 3.88 | 0.0398 | 0.1209 | 0.2424 | 0.0084 | 1.23 |
| 84 | 3.89 | 0.0483 | 0.1486 | 0.2992 | 0.0017 | 1.06 |
| 85 | 3.94 | 0.0309 | 0.0979 | 0.1982 | 0.0057 | 1.54 |
| 86 | 3.96 | 0.0326 | 0.0977 | 0.1957 | 0.0155 | 1.41 |
| 87 | 4.15 | 0.0233 | 0.0826 | 0.1688 | 0.0071 | 1.78 |
| 88 | 4.20 | 0.0325 | 0.1094 | 0.2221 | 0.0057 | 1.38 |
| 89 | 4.25 | 0.0376 | 0.1233 | 0.2498 | 0.0021 | 1.27 |
| 90 | 4.32 | 0.0287 | 0.0952 | 0.1932 | 0.0094 | 1.52 |
| 91 | 4.39 | 0.0367 | 0.1093 | 0.2187 | 0.0031 | 1.42 |
| 92 | 4.41 | 0.0403 | 0.1305 | 0.2648 | 0.0002 | 1.22 |
| 93 | 4.45 | 0.0401 | 0.1632 | 0.3417 | 0.0116 | 0.911 |
| 94 | 4.46 | 0.0420 | 0.1635 | 0.3404 | 0.0060 | 0.939 |
| 95 | 4.58 | 0.0184 | 0.0547 | 0.1095 | 0.0050 | 2.67 |
| 96 | 4.67 | 0.0228 | 0.0708 | 0.1426 | 0.0000 | 2.25 |
| 97 | 4.93 | 0.0533 | 0.1612 | 0.3241 | 0.0194 | 0.882 |
| 98 | 4.94 | 0.0433 | 0.1288 | 0.2581 | 0.0153 | 1.10 |
| 99 | 4.96 | 0.0286 | 0.0903 | 0.1826 | 0.0174 | 1.48 |
| 100 | 5.00 | 0.0223 | 0.0694 | 0.1399 | 0.0000 | 2.29 |
| 101 | 5.27 | 0.0705 | 0.1967 | 0.3908 | 0.0431 | 0.664 |
| 102 | 5.28 | 0.0796 | 0.2226 | 0.4422 | 0.0090 | 0.687 |
| 103 | 5.42 | 0.0522 | 0.1456 | 0.2892 | 0.0315 | 0.899 |
| 104 | 5.46 | 0.0399 | 0.1119 | 0.2224 | 0.0242 | 1.17 |
| 105 | 5.74 | 0.0277 | 0.0986 | 0.2047 | 0.0043 | 1.55 |
| 106 | 5.78 | 0.0563 | 0.1650 | 0.3323 | 0.0306 | 0.814 |
| 107 | 5.80 | 0.0393 | 0.1161 | 0.2353 | 0.0172 | 1.19 |
| 108 | 5.82 | 0.0241 | 0.0743 | 0.1508 | 0.0000 | 2.14 |
| 109 | 6.09 | 0.0148 | 0.0451 | 0.0908 | the rule fails | none |
| 110 | 6.24 | 0.0344 | 0.1505 | 0.3163 | 0.0262 | 0.900 |
| 111 | 6.25 | 0.0313 | 0.1286 | 0.2685 | 0.2975 | 0.373 |
| 112 | 6.25 | 0.0340 | 0.1597 | 0.3377 | 0.0000 | 0.997 |
| 113 | 7.25 | 0.0400 | 0.1197 | 0.2411 | 0.0005 | 1.32 |
| 114 | 7.28 | 0.0270 | 0.0781 | 0.1561 | 0.0000 | 2.04 |
| 115 | 7.34 | 0.0397 | 0.1107 | 0.2204 | 0.0263 | 1.16 |
| 116 | 7.39 | 0.0202 | 0.0592 | 0.1185 | 0.0000 | 2.69 |
| 117 | 7.69 | 0.0264 | 0.0792 | 0.1597 | 0.0170 | 1.65 |
| 118 | 7.71 | 0.0252 | 0.0729 | 0.1458 | 0.0047 | 2.05 |
| 119 | 7.74 | 0.0222 | 0.0688 | 0.1392 | 0.0009 | 2.28 |
| 120 | 7.78 | 0.0247 | 0.0754 | 0.1523 | 0.0132 | 1.80 |
| 121 | 7.83 | 0.0311 | 0.0876 | 0.1774 | 0.0448 | 1.20 |
| 122 | 7.84 | 0.0209 | 0.0609 | 0.1234 | 0.0000 | 2.61 |
| 123 | 8.03 | 0.0335 | 0.0905 | 0.1801 | 0.0396 | 1.22 |
| 124 | 8.12 | 0.0394 | 0.1060 | 0.2118 | 0.0270 | 1.20 |
| 125 | 8.40 | 0.0846 | 0.2520 | 0.5118 | 0.0000 | 0.632 |
| 126 | 8.60 | 0.0425 | 0.1127 | 0.2231 | 0.0000 | 1.41 |
| 127 | 8.65 | 0.0366 | 0.0974 | 0.1929 | 0.0000 | 1.63 |
| 128 | 8.77 | 0.0303 | 0.0812 | 0.1612 | 0.0000 | 1.96 |
| 129 | 9.00 | 0.0285 | 0.0795 | 0.1584 | 0.0617 | 1.13 |
| 130 | 9.04 | 0.0216 | 0.0635 | 0.1275 | 0.0010 | 2.47 |
| 131 | 9.09 | 0.0223 | 0.0624 | 0.1245 | 0.0812 | 1.11 |
| 132 | 9.18 | 0.0521 | 0.1368 | 0.2713 | 0.0020 | 1.15 |
| 133 | 9.26 | 0.0337 | 0.0962 | 0.1934 | 0.0000 | 1.65 |
| 134 | 9.40 | 0.0473 | 0.1288 | 0.2558 | 0.0225 | 1.05 |
| 135 | 9.53 | 0.0279 | 0.0801 | 0.1598 | 0.0179 | 1.62 |
| 136 | 9.88 | 0.0248 | 0.0655 | 0.1293 | 0.0000 | 2.43 |
| 137 | 10.67 | 0.1917 | 0.4270 | 0.8248 | 0.0332 | 0.346 |
| 138 | 10.70 | 0.1960 | 0.4496 | 0.8740 | 0.0120 | 0.345 |
| 139 | 10.71 | 0.1653 | 0.3768 | 0.7318 | 0.0334 | 0.388 |
| 140 | 10.98 | 0.0226 | 0.0991 | 0.2129 | 0.0000 | 1.61 |
| 141 | 12.77 | 0.0518 | 0.1975 | 0.4140 | 0.0057 | 0.783 |
| 142 | 12.86 | 0.0283 | 0.0962 | 0.1991 | 0.0198 | 1.37 |
| 143 | 12.96 | 0.0232 | 0.0731 | 0.1492 | 0.0001 | 2.17 |
| 144 | 12.98 | 0.0568 | 0.2109 | 0.4425 | 0.0000 | 0.755 |
| 145 | 13.33 | 0.0265 | 0.0780 | 0.1574 | 0.0010 | 2.01 |
| 146 | 13.92 | 0.0291 | 0.0685 | 0.1330 | 0.0000 | 2.32 |
| 147 | 14.00 | 0.0153 | 0.0411 | 0.0817 | 0.0017 | 3.72 |
| 148 | 14.08 | 0.0354 | 0.0828 | 0.1609 | 0.0020 | 1.88 |
| 149 | 16.52 | 0.1188 | 0.2207 | 0.4093 | 0.0592 | 0.568 |
| 150 | 16.56 | 0.1949 | 0.3987 | 0.7534 | 0.0146 | 0.385 |
| 151 | 16.71 | 0.1118 | 0.2250 | 0.4247 | 0.0210 | 0.647 |
| 152 | 17.14 | 0.1699 | 0.3323 | 0.6223 | 0.0010 | 0.478 |
| 153 | 24.69 | 0.0194 | 0.0297 | 0.0515 | 0.1276 | 1.01 |
| 154 | 24.71 | 0.0327 | 0.0469 | 0.0797 | 0.0948 | 1.12 |
| 155 | 24.79 | 0.0197 | 0.0284 | 0.0483 | 0.0000 | 5.59 |
| 156 | 24.97 | 0.0301 | 0.0425 | 0.0718 | 0.0000 | 3.74 |

Over the whole mesh at 300 K, with the branches numbered by frequency and the means weighted by heat capacity:

| Branch | Mean THz | Heat capacity (kJ/(m³ K)) | Mean speed (km/s) | Mean width (THz) | Particle conductivity (mW/(m K)) |
| --- | --- | --- | --- | --- | --- |
| 1 | 0.34 | 9.0 | 0.647 | 0.0184 | 25.5 |
| 2 | 0.40 | 9.0 | 0.580 | 0.0226 | 20.3 |
| 3 | 0.46 | 9.0 | 0.473 | 0.0250 | 8.1 |
| 4 | 0.49 | 9.1 | 0.425 | 0.0290 | 9.6 |
| 5 | 0.54 | 9.1 | 0.405 | 0.0311 | 3.6 |
| 6 | 0.58 | 9.1 | 0.283 | 0.0370 | 1.8 |
| 7 | 0.62 | 9.1 | 0.341 | 0.0376 | 2.4 |
| 8 | 0.66 | 9.1 | 0.244 | 0.0433 | 0.9 |
| 9 | 0.69 | 9.1 | 0.229 | 0.0498 | 0.8 |
| 10 | 0.73 | 9.1 | 0.301 | 0.0497 | 1.2 |
| 11 | 0.77 | 9.1 | 0.348 | 0.0580 | 1.4 |
| 12 | 0.81 | 9.1 | 0.309 | 0.0600 | 1.0 |
| 13 | 0.85 | 9.1 | 0.342 | 0.0630 | 1.2 |
| 14 | 0.88 | 9.1 | 0.278 | 0.0643 | 0.8 |
| 15 | 0.92 | 9.1 | 0.285 | 0.0713 | 0.7 |
| 16 | 0.96 | 9.1 | 0.269 | 0.0792 | 0.6 |
| 17 | 0.99 | 9.1 | 0.237 | 0.0802 | 0.4 |
| 18 | 1.03 | 9.1 | 0.281 | 0.0795 | 0.7 |
| 19 | 1.08 | 9.1 | 0.213 | 0.0933 | 0.3 |
| 20 | 1.12 | 9.1 | 0.240 | 0.0822 | 0.4 |
| 21 | 1.15 | 9.1 | 0.252 | 0.0788 | 0.7 |
| 22 | 1.18 | 9.1 | 0.182 | 0.0741 | 0.3 |
| 23 | 1.21 | 9.1 | 0.168 | 0.0812 | 0.2 |
| 24 | 1.23 | 9.1 | 0.149 | 0.0784 | 0.2 |
| 25 | 1.25 | 9.1 | 0.195 | 0.0730 | 0.3 |
| 26 | 1.27 | 9.1 | 0.173 | 0.0781 | 0.2 |
| 27 | 1.30 | 9.1 | 0.179 | 0.0855 | 0.2 |
| 28 | 1.32 | 9.1 | 0.177 | 0.0919 | 0.2 |
| 29 | 1.35 | 9.1 | 0.219 | 0.0924 | 0.3 |
| 30 | 1.37 | 9.1 | 0.189 | 0.0793 | 0.3 |
| 31 | 1.39 | 9.1 | 0.181 | 0.0927 | 0.2 |
| 32 | 1.42 | 9.1 | 0.195 | 0.0902 | 0.3 |
| 33 | 1.45 | 9.1 | 0.206 | 0.0982 | 0.3 |
| 34 | 1.48 | 9.1 | 0.254 | 0.0973 | 0.4 |
| 35 | 1.51 | 9.1 | 0.262 | 0.1096 | 0.4 |
| 36 | 1.55 | 9.0 | 0.276 | 0.1065 | 0.4 |
| 37 | 1.58 | 9.0 | 0.244 | 0.1048 | 0.3 |
| 38 | 1.61 | 9.0 | 0.220 | 0.1090 | 0.3 |
| 39 | 1.65 | 9.0 | 0.214 | 0.1288 | 0.2 |
| 40 | 1.67 | 9.0 | 0.232 | 0.1376 | 0.3 |
| 41 | 1.72 | 9.0 | 0.280 | 0.1599 | 0.3 |
| 42 | 1.79 | 9.0 | 0.268 | 0.1667 | 0.3 |
| 43 | 1.88 | 9.0 | 0.146 | 0.2007 | 0.1 |
| 44 | 1.90 | 9.0 | 0.151 | 0.1941 | 0.1 |
| 45 | 2.01 | 9.0 | 0.236 | 0.1533 | 0.2 |
| 46 | 2.05 | 9.0 | 0.202 | 0.1338 | 0.2 |
| 47 | 2.22 | 9.0 | 0.168 | 0.1682 | 0.1 |
| 48 | 2.26 | 9.0 | 0.169 | 0.2606 | 0.1 |
| 49 | 2.32 | 9.0 | 0.223 | 0.2493 | 0.1 |
| 50 | 2.37 | 9.0 | 0.062 | 0.2541 | 0.0 |
| 51 | 2.40 | 9.0 | 0.098 | 0.1720 | 0.0 |
| 52 | 2.43 | 9.0 | 0.068 | 0.1942 | 0.0 |
| 53 | 2.45 | 9.0 | 0.046 | 0.1801 | 0.0 |
| 54 | 2.50 | 9.0 | 0.066 | 0.2543 | 0.0 |
| 55 | 2.55 | 9.0 | 0.036 | 0.2528 | 0.0 |
| 56 | 2.58 | 9.0 | 0.092 | 0.1297 | 0.0 |
| 57 | 2.62 | 9.0 | 0.090 | 0.1311 | 0.0 |
| 58 | 2.64 | 9.0 | 0.071 | 0.1686 | 0.0 |
| 59 | 2.67 | 9.0 | 0.067 | 0.0982 | 0.0 |
| 60 | 2.69 | 9.0 | 0.080 | 0.0929 | 0.0 |
| 61 | 2.71 | 9.0 | 0.051 | 0.1607 | 0.0 |
| 62 | 2.74 | 9.0 | 0.075 | 0.1180 | 0.0 |
| 63 | 2.82 | 8.9 | 0.139 | 0.0964 | 0.1 |
| 64 | 2.85 | 8.9 | 0.142 | 0.0943 | 0.1 |
| 65 | 2.91 | 8.9 | 0.031 | 0.1171 | 0.0 |
| 66 | 2.94 | 8.9 | 0.045 | 0.0986 | 0.0 |
| 67 | 2.98 | 8.9 | 0.093 | 0.0761 | 0.1 |
| 68 | 3.02 | 8.9 | 0.094 | 0.1005 | 0.1 |
| 69 | 3.06 | 8.9 | 0.114 | 0.0985 | 0.1 |
| 70 | 3.09 | 8.9 | 0.087 | 0.1027 | 0.1 |
| 71 | 3.17 | 8.9 | 0.138 | 0.1136 | 0.1 |
| 72 | 3.20 | 8.9 | 0.077 | 0.1359 | 0.0 |
| 73 | 3.22 | 8.9 | 0.073 | 0.1322 | 0.0 |
| 74 | 3.24 | 8.9 | 0.075 | 0.1243 | 0.0 |
| 75 | 3.39 | 8.9 | 0.185 | 0.1122 | 0.2 |
| 76 | 3.43 | 8.9 | 0.093 | 0.1670 | 0.1 |
| 77 | 3.49 | 8.9 | 0.161 | 0.1077 | 0.2 |
| 78 | 3.58 | 8.9 | 0.041 | 0.2073 | 0.0 |
| 79 | 3.60 | 8.8 | 0.061 | 0.2084 | 0.0 |
| 80 | 3.62 | 8.8 | 0.044 | 0.2226 | 0.0 |
| 81 | 3.75 | 8.8 | 0.066 | 0.1086 | 0.0 |
| 82 | 3.80 | 8.8 | 0.123 | 0.0963 | 0.1 |
| 83 | 3.87 | 8.8 | 0.150 | 0.1520 | 0.1 |
| 84 | 3.90 | 8.8 | 0.116 | 0.1243 | 0.1 |
| 85 | 3.94 | 8.8 | 0.103 | 0.1143 | 0.1 |
| 86 | 3.96 | 8.8 | 0.074 | 0.1119 | 0.0 |
| 87 | 4.14 | 8.8 | 0.119 | 0.0911 | 0.1 |
| 88 | 4.20 | 8.8 | 0.174 | 0.1090 | 0.1 |
| 89 | 4.26 | 8.8 | 0.107 | 0.1316 | 0.0 |
| 90 | 4.32 | 8.7 | 0.104 | 0.0971 | 0.1 |
| 91 | 4.39 | 8.7 | 0.058 | 0.1117 | 0.0 |
| 92 | 4.43 | 8.7 | 0.071 | 0.1431 | 0.0 |
| 93 | 4.46 | 8.7 | 0.097 | 0.1602 | 0.0 |
| 94 | 4.49 | 8.7 | 0.098 | 0.1484 | 0.0 |
| 95 | 4.59 | 8.7 | 0.071 | 0.0898 | 0.0 |
| 96 | 4.64 | 8.7 | 0.108 | 0.0809 | 0.1 |
| 97 | 4.94 | 8.6 | 0.043 | 0.1773 | 0.0 |
| 98 | 4.95 | 8.6 | 0.049 | 0.1427 | 0.0 |
| 99 | 4.97 | 8.6 | 0.044 | 0.1270 | 0.0 |
| 100 | 4.99 | 8.6 | 0.049 | 0.1111 | 0.0 |
| 101 | 5.26 | 8.6 | 0.028 | 0.2791 | 0.0 |
| 102 | 5.27 | 8.6 | 0.041 | 0.2689 | 0.0 |
| 103 | 5.42 | 8.5 | 0.071 | 0.1614 | 0.0 |
| 104 | 5.46 | 8.5 | 0.087 | 0.1493 | 0.0 |
| 105 | 5.75 | 8.5 | 0.073 | 0.1093 | 0.0 |
| 106 | 5.78 | 8.5 | 0.063 | 0.1397 | 0.0 |
| 107 | 5.79 | 8.5 | 0.051 | 0.1490 | 0.0 |
| 108 | 5.81 | 8.5 | 0.043 | 0.1296 | 0.0 |
| 109 | 6.09 | 8.4 | 0.008 | the rule fails | 0.0 |
| 110 | 6.24 | 8.4 | 0.015 | 0.2916 | 0.0 |
| 111 | 6.25 | 8.4 | 0.016 | 0.3401 | 0.0 |
| 112 | 6.26 | 8.4 | 0.029 | 0.2018 | 0.0 |
| 113 | 7.26 | 8.1 | 0.061 | 0.1391 | 0.0 |
| 114 | 7.30 | 8.1 | 0.102 | 0.1129 | 0.1 |
| 115 | 7.34 | 8.1 | 0.159 | 0.1130 | 0.1 |
| 116 | 7.43 | 8.1 | 0.196 | 0.0711 | 0.3 |
| 117 | 7.70 | 8.0 | 0.065 | 0.0999 | 0.0 |
| 118 | 7.73 | 8.0 | 0.060 | 0.1000 | 0.0 |
| 119 | 7.75 | 8.0 | 0.051 | 0.1002 | 0.0 |
| 120 | 7.77 | 8.0 | 0.062 | 0.1039 | 0.0 |
| 121 | 7.83 | 8.0 | 0.037 | 0.1335 | 0.0 |
| 122 | 7.85 | 8.0 | 0.051 | 0.1254 | 0.0 |
| 123 | 8.04 | 7.9 | 0.089 | 0.1228 | 0.0 |
| 124 | 8.12 | 7.9 | 0.163 | 0.1150 | 0.1 |
| 125 | 8.42 | 7.8 | 0.043 | 0.3297 | 0.0 |
| 126 | 8.62 | 7.8 | 0.103 | 0.1400 | 0.0 |
| 127 | 8.67 | 7.8 | 0.124 | 0.1778 | 0.1 |
| 128 | 8.74 | 7.7 | 0.133 | 0.1472 | 0.1 |
| 129 | 8.98 | 7.7 | 0.110 | 0.1076 | 0.1 |
| 130 | 9.02 | 7.7 | 0.077 | 0.1283 | 0.0 |
| 131 | 9.08 | 7.7 | 0.067 | 0.1212 | 0.0 |
| 132 | 9.22 | 7.6 | 0.146 | 0.1485 | 0.1 |
| 133 | 9.35 | 7.6 | 0.358 | 0.1383 | 0.5 |
| 134 | 9.43 | 7.5 | 0.267 | 0.1466 | 0.3 |
| 135 | 9.55 | 7.5 | 0.293 | 0.1039 | 0.4 |
| 136 | 9.92 | 7.4 | 0.128 | 0.2471 | 0.0 |
| 137 | 10.67 | 7.2 | 0.053 | 0.4042 | 0.0 |
| 138 | 10.70 | 7.2 | 0.042 | 0.4488 | 0.0 |
| 139 | 10.73 | 7.2 | 0.124 | 0.4147 | 0.0 |
| 140 | 11.00 | 7.1 | 0.048 | 0.1437 | 0.0 |
| 141 | 12.79 | 6.5 | 0.180 | 0.1786 | 0.1 |
| 142 | 12.87 | 6.5 | 0.111 | 0.1293 | 0.0 |
| 143 | 12.92 | 6.4 | 0.159 | 0.1266 | 0.1 |
| 144 | 13.05 | 6.4 | 0.303 | 0.1310 | 0.3 |
| 145 | 13.34 | 6.3 | 0.038 | 0.1764 | 0.0 |
| 146 | 13.97 | 6.1 | 0.147 | 0.0499 | 0.2 |
| 147 | 14.03 | 6.1 | 0.135 | 0.0551 | 0.1 |
| 148 | 14.15 | 6.0 | 0.321 | 0.0998 | 0.5 |
| 149 | 16.51 | 5.2 | 0.337 | 0.3042 | 0.2 |
| 150 | 16.65 | 5.2 | 0.638 | 0.3318 | 0.6 |
| 151 | 16.77 | 5.2 | 0.450 | 0.2987 | 0.3 |
| 152 | 16.94 | 5.1 | 0.687 | 0.2456 | 0.9 |
| 153 | 24.70 | 2.8 | 0.129 | 0.2657 | 0.0 |
| 154 | 24.74 | 2.8 | 0.142 | 0.2038 | 0.0 |
| 155 | 24.84 | 2.8 | 0.208 | 0.1092 | 0.1 |
| 156 | 25.04 | 2.8 | 0.285 | 0.1515 | 0.1 |

The heat capacity comes to 1.30 MJ/(m³ K), and the last column to 0.0977 W/(m K). The mean mode moves at 0.16 km/s and has a width of 0.14 THz, against a mean spacing between branches of 25.13/156 = 0.16 THz. Weighted by the particle conductivity, the median speed is 0.90 km/s, the median lifetime 9.6 ps and the median mean free path 10 nm.

#### The conductivity

Conductivities are in W/(m K). x, y and z are the Cartesian axes in which the conventional cell's unit vectors are a = (1.000, −0.001, 0.001), b = (0.119, 0.993, 0.001), c = (0.115, 0.312, 0.943).

| T (K) | xx | yy | zz | yz | xz | xy | Mean as particles | Mean between branches | Mean in total | Width ÷ frequency, capped at 100%, mean by heat capacity |
| --- | --- | --- | --- | --- | --- | --- | --- | --- | --- | --- |
| 50 | 0.603 | 0.688 | 0.594 | −0.002 | −0.023 | −0.063 | 0.580 | 0.049 | 0.628 | 0.9% |
| 100 | 0.337 | 0.376 | 0.339 | 0.001 | −0.022 | −0.042 | 0.281 | 0.070 | 0.350 | 1.7% |
| 150 | 0.262 | 0.284 | 0.266 | 0.003 | −0.023 | −0.036 | 0.189 | 0.082 | 0.271 | 2.4% |
| 200 | 0.228 | 0.242 | 0.234 | 0.004 | −0.024 | −0.034 | 0.143 | 0.092 | 0.235 | 3.0% |
| 300 | 0.200 | 0.204 | 0.207 | 0.006 | −0.026 | −0.032 | 0.098 | 0.106 | 0.204 | 4.3% |
| 400 | 0.190 | 0.188 | 0.197 | 0.007 | −0.027 | −0.031 | 0.074 | 0.117 | 0.192 | 5.7% |
| 500 | 0.187 | 0.180 | 0.194 | 0.008 | −0.028 | −0.030 | 0.060 | 0.127 | 0.187 | 7.0% |
| 600 | 0.186 | 0.177 | 0.193 | 0.008 | −0.029 | −0.030 | 0.050 | 0.135 | 0.186 | 8.3% |
| 750 | 0.189 | 0.176 | 0.196 | 0.008 | −0.029 | −0.030 | 0.041 | 0.146 | 0.187 | 10.4% |
| 900 | 0.194 | 0.178 | 0.200 | 0.009 | −0.030 | −0.029 | 0.034 | 0.156 | 0.190 | 12.4% |

At 300 K the principal values are 0.164, 0.200 and 0.247, and the terms between branches give 52% of the mean. From 300 to 600 K the mean goes as T to the power −0.13, where particles with a classical heat capacity would give −1. The value at 50 K hangs on few modes, and is the least sure.

With the heat capacity C, the mean conductivity gives the diffusivity κ/C, which sets how fast a change of temperature spreads, and the effusivity √(κC), which sets how much heat a surface takes up.

| T (K) | κ (W/(m K)) | C (MJ/(m³ K)) | Diffusivity (mm²/s) | Effusivity (W √s/(m² K)) |
| --- | --- | --- | --- | --- |
| 100 | 0.350 | 0.935 | 0.375 | 570 |
| 300 | 0.204 | 1.30 | 0.157 | 510 |
| 600 | 0.186 | 1.38 | 0.134 | 510 |

#### Which phonons carry it

| Frequency (THz) | Particle conductivity at 300 K (mW/(m K)) |
| --- | --- |
| 0.00 to 1.26 | 83.3 |
| 1.26 to 2.51 | 6.0 |
| 2.51 to 3.77 | 1.4 |
| 3.77 to 5.03 | 1.0 |
| 5.03 to 6.28 | 0.1 |
| 6.28 to 7.54 | 0.5 |
| 7.54 to 8.80 | 0.4 |
| 8.80 to 10.05 | 1.4 |
| 10.05 to 11.31 | 0.0 |
| 11.31 to 12.57 | 0.0 |
| 12.57 to 13.82 | 0.5 |
| 13.82 to 15.08 | 0.8 |
| 15.08 to 16.34 | 0.0 |
| 16.34 to 17.59 | 1.9 |
| 17.59 to 18.85 | 0.0 |
| 18.85 to 20.11 | 0.0 |
| 20.11 to 21.36 | 0.0 |
| 21.36 to 22.62 | 0.0 |
| 22.62 to 23.87 | 0.0 |
| 23.87 to 25.13 | 0.3 |

| Mean free path up to (nm) | Share of the particle conductivity |
| --- | --- |
| 0.12 | 0.7% |
| 0.24 | 3.0% |
| 0.48 | 9.3% |
| 0.96 | 18.9% |
| 1.9 | 27.8% |
| 3.9 | 38.3% |
| 7.7 | 46.7% |
| 15 | 61.7% |
| 31 | 87.0% |

Walls a distance L apart add a rate of about v/L to each mode. This is the mean conductivity with them, taking the terms between branches as unchanged, beside that of an isotopically pure crystal.

| T (K) | Large crystal | L = 10 nm | L = 30 nm | L = 100 nm | L = 1,000 nm | No isotopes |
| --- | --- | --- | --- | --- | --- | --- |
| 100 | 0.350 | 0.171 | 0.222 | 0.280 | 0.339 | 0.353 |
| 300 | 0.204 | 0.162 | 0.179 | 0.193 | 0.202 | 0.205 |
| 600 | 0.186 | 0.170 | 0.178 | 0.183 | 0.185 | 0.187 |

#### Convergence

At 300 K, as means over directions in W/(m K):

| Run | Wave vectors | Range of the constants (Å) | As particles | Between branches | Total |
| --- | --- | --- | --- | --- | --- |
| Main | 80 | 6.57 | 0.098 | 0.106 | 0.204 |
| Coarser mesh | 36 | 6.57 | 0.086 | 0.103 | 0.189 |
| Coarser mesh and shorter range | 36 | 5.38 | 0.070 | 0.105 | 0.175 |

The runs' differences give an error bar on the mean at 300 K. Where the finer mesh gives more, what a mesh misses is taken to go as its spacing.

| Source | Arithmetic | Change (W/(m K)) |
| --- | --- | --- |
| Mesh, carried on to an endless one | (0.204 − 0.189)/(∛(80/36) − 1) | 0.049 |
| Range of the constants | 0.175 − 0.189 | −0.014 |

The root of the sum of their squares is 0.051 W/(m K).

A finite mesh misses the longest sound waves, and relaxation times treat collisions that keep the crystal momentum as if they resisted the flow. Both tend to make the value too low, and leaving out four-phonon scattering and defects makes it too high.

### Ordering F3-1

The structure (26 atoms in the primitive cell) is at rest in the potential, and its harmonic constants come from a supercell of 1378 atoms.

#### How anharmonic it is

Six supercells were drawn at each temperature from the harmonic phonons' own distribution of displacements, with zero-point motion and without modes under 0.3 THz. The measure is the rms of the force that the harmonic constants miss, over the rms of the whole force. The test's supercell is smaller than the phonons', and has harmonic constants of its own. Perturbation theory is taken here to be rough where that passes 0.4.

| T (K) | All atoms | O | Al | Cr | Ga | Br | Ag |
| --- | --- | --- | --- | --- | --- | --- | --- |
| 100 | 0.191 | 0.177 | 0.186 | 0.153 | 0.191 | 0.208 | 0.399 |
| 300 | 0.300 | 0.226 | 0.244 | 0.243 | 0.292 | 0.346 | 0.561 |
| 600 | 0.437 | 0.290 | 0.393 | 0.309 | 0.386 | 0.516 | 0.676 |

#### Third-order force constants

Each atom of the primitive cell was moved by ±0.03 Å along each axis, together with each atom within 6.93 Å of it, in a supercell of 104 atoms. That took 43,128 supercells. From the force F on a third atom, Φ = −[F(+,+) − F(+,−) − F(−,+) + F(−,−)]/(4h²), where h is the step. The constants were kept for the 30,182 ordered sets of three atoms, the first in the primitive cell, that all lie within that range of one another. They should not depend on the order of the three, and averaging over the orders changed them by 0.37%. They should also sum to zero over any one atom, since moving the whole crystal costs nothing. The cut-off breaks that rule slightly, and restoring it changed them by 0.30%.

#### Widths

A mode decays into two others, or merges with one, at a rate given by the golden rule, and its width is that rate over 2π. The sum runs over a mesh of 224 wave vectors, of which 114 are distinct, with tetrahedra for the conservation of energy. Natural isotopes add a width that doesn't depend on temperature. Widths here are full widths in THz, and a lifetime is τ = 1/(2π × width). These are the optical modes at Γ. The rule fails for a mode that is wider than its frequency, and overstates the isotopes' width in a flat branch. No separate long-range electric term is added to the phonons, so the splitting of longitudinal from transverse optical modes is missing at Γ and rough near it.

| Mode | THz | Width at 100 K | 300 K | 600 K | From isotopes | Lifetime at 300 K (ps) |
| --- | --- | --- | --- | --- | --- | --- |
| 4 | 0.61 | 0.0144 | 0.0443 | 0.0888 | 0.0000 | 3.59 |
| 5 | 0.70 | 0.0132 | 0.0417 | 0.0838 | 0.0001 | 3.81 |
| 6 | 0.82 | 0.0133 | 0.0419 | 0.0842 | 0.0001 | 3.79 |
| 7 | 0.88 | 0.0191 | 0.0594 | 0.1192 | 0.0001 | 2.68 |
| 8 | 0.89 | 0.0195 | 0.0605 | 0.1214 | 0.0001 | 2.63 |
| 9 | 0.95 | 0.0124 | 0.0396 | 0.0797 | 0.0001 | 4.01 |
| 10 | 1.08 | 0.0310 | 0.0968 | 0.1944 | 0.0001 | 1.64 |
| 11 | 1.14 | 0.0293 | 0.0927 | 0.1864 | 0.0002 | 1.71 |
| 12 | 1.22 | 0.0293 | 0.0903 | 0.1810 | 0.0004 | 1.76 |
| 13 | 1.30 | 0.0195 | 0.0615 | 0.1237 | 0.0006 | 2.56 |
| 14 | 1.30 | 0.0279 | 0.0854 | 0.1711 | 0.0007 | 1.85 |
| 15 | 1.33 | 0.0220 | 0.0690 | 0.1387 | 0.0005 | 2.29 |
| 16 | 1.33 | 0.0270 | 0.0832 | 0.1668 | 0.0004 | 1.90 |
| 17 | 1.44 | 0.0271 | 0.0836 | 0.1677 | 0.0005 | 1.89 |
| 18 | 1.53 | 0.0221 | 0.0695 | 0.1397 | 0.0002 | 2.28 |
| 19 | 1.62 | 0.0280 | 0.0861 | 0.1727 | 0.0004 | 1.84 |
| 20 | 1.65 | 0.0363 | 0.1103 | 0.2209 | 0.0004 | 1.44 |
| 21 | 1.79 | 0.0332 | 0.1072 | 0.2164 | 0.0004 | 1.48 |
| 22 | 1.92 | 0.0524 | 0.1623 | 0.3260 | 0.0007 | 0.976 |
| 23 | 2.03 | 0.0323 | 0.1004 | 0.2017 | 0.0008 | 1.57 |
| 24 | 2.32 | 0.0428 | 0.1314 | 0.2636 | 0.0007 | 1.20 |
| 25 | 2.34 | 0.0448 | 0.1384 | 0.2782 | 0.0004 | 1.15 |
| 26 | 2.49 | 0.0955 | 0.2849 | 0.5697 | 0.0012 | 0.556 |
| 27 | 2.51 | 0.0160 | 0.0488 | 0.0979 | 0.0009 | 3.20 |
| 28 | 2.52 | 0.0986 | 0.2952 | 0.5906 | 0.0013 | 0.537 |
| 29 | 2.58 | 0.0648 | 0.1949 | 0.3902 | 0.0014 | 0.811 |
| 30 | 2.63 | 0.0397 | 0.1241 | 0.2495 | 0.0015 | 1.27 |
| 31 | 2.81 | 0.0433 | 0.1311 | 0.2625 | 0.0010 | 1.21 |
| 32 | 2.85 | 0.0355 | 0.1164 | 0.2351 | 0.0012 | 1.35 |
| 33 | 2.93 | 0.0210 | 0.0681 | 0.1374 | 0.0019 | 2.28 |
| 34 | 2.95 | 0.0237 | 0.0731 | 0.1468 | 0.0010 | 2.15 |
| 35 | 3.04 | 0.0170 | 0.0534 | 0.1075 | 0.0032 | 2.81 |
| 36 | 3.22 | 0.0286 | 0.0880 | 0.1767 | 0.0044 | 1.72 |
| 37 | 3.24 | 0.0546 | 0.1632 | 0.3265 | 0.0044 | 0.949 |
| 38 | 3.34 | 0.0672 | 0.2088 | 0.4196 | 0.0000 | 0.762 |
| 39 | 3.43 | 0.0419 | 0.1262 | 0.2528 | 0.0142 | 1.13 |
| 40 | 3.44 | 0.0580 | 0.1741 | 0.3485 | 0.0077 | 0.875 |
| 41 | 3.73 | 0.0445 | 0.1378 | 0.2778 | 0.0056 | 1.11 |
| 42 | 3.96 | 0.0273 | 0.0852 | 0.1713 | 0.0086 | 1.70 |
| 43 | 3.96 | 0.0317 | 0.0953 | 0.1909 | 0.0128 | 1.47 |
| 44 | 4.22 | 0.0290 | 0.0993 | 0.2020 | 0.0045 | 1.53 |
| 45 | 4.28 | 0.0419 | 0.1344 | 0.2716 | 0.0070 | 1.13 |
| 46 | 4.38 | 0.0396 | 0.1191 | 0.2387 | 0.0023 | 1.31 |
| 47 | 4.45 | 0.0355 | 0.1079 | 0.2163 | 0.0002 | 1.47 |
| 48 | 4.70 | 0.0235 | 0.0761 | 0.1540 | 0.0000 | 2.09 |
| 49 | 4.95 | 0.0550 | 0.1583 | 0.3158 | 0.0349 | 0.824 |
| 50 | 5.00 | 0.0233 | 0.0763 | 0.1549 | 0.0085 | 1.88 |
| 51 | 5.27 | 0.0712 | 0.1997 | 0.3968 | 0.0009 | 0.793 |
| 52 | 5.45 | 0.0425 | 0.1198 | 0.2383 | 0.0204 | 1.14 |
| 53 | 5.80 | 0.0365 | 0.1093 | 0.2212 | 0.0202 | 1.23 |
| 54 | 5.81 | 0.0414 | 0.1180 | 0.2361 | 0.0162 | 1.19 |
| 55 | 6.12 | 0.0118 | 0.0391 | 0.0794 | 0.0664 | 1.51 |
| 56 | 6.14 | 0.0179 | 0.0554 | 0.1115 | 0.0178 | 2.17 |
| 57 | 7.24 | 0.0353 | 0.1027 | 0.2057 | 0.0241 | 1.25 |
| 58 | 7.26 | 0.0468 | 0.1295 | 0.2576 | 0.0147 | 1.10 |
| 59 | 7.69 | 0.0266 | 0.0807 | 0.1622 | 0.0093 | 1.77 |
| 60 | 7.69 | 0.0328 | 0.0978 | 0.1962 | 0.0257 | 1.29 |
| 61 | 7.80 | 0.0175 | 0.0488 | 0.0971 | 0.0000 | 3.26 |
| 62 | 7.99 | 0.0329 | 0.0901 | 0.1791 | 0.0133 | 1.54 |
| 63 | 8.43 | 0.0347 | 0.1116 | 0.2308 | 0.0313 | 1.11 |
| 64 | 8.50 | 0.0290 | 0.0841 | 0.1689 | 0.0332 | 1.36 |
| 65 | 9.05 | 0.0356 | 0.1015 | 0.2032 | 0.0073 | 1.46 |
| 66 | 9.25 | 0.0270 | 0.0714 | 0.1413 | 0.0114 | 1.92 |
| 67 | 9.79 | 0.0252 | 0.0686 | 0.1360 | 0.0608 | 1.23 |
| 68 | 9.81 | 0.0180 | 0.0503 | 0.0999 | 0.0396 | 1.77 |
| 69 | 10.96 | 0.0346 | 0.1137 | 0.2337 | 0.0056 | 1.33 |
| 70 | 11.00 | 0.0426 | 0.1476 | 0.3063 | 0.0079 | 1.02 |
| 71 | 12.68 | 0.0732 | 0.2186 | 0.4379 | 0.0000 | 0.728 |
| 72 | 12.70 | 0.0610 | 0.1709 | 0.3396 | 0.0014 | 0.924 |
| 73 | 13.34 | 0.0356 | 0.0990 | 0.1981 | 0.0007 | 1.60 |
| 74 | 13.36 | 0.0414 | 0.1002 | 0.1953 | 0.0008 | 1.58 |
| 75 | 16.46 | 0.0388 | 0.0912 | 0.1831 | 0.0400 | 1.21 |
| 76 | 17.07 | 0.0615 | 0.1347 | 0.2576 | 0.0016 | 1.17 |
| 77 | 24.94 | 0.0631 | 0.0885 | 0.1491 | 0.0675 | 1.02 |
| 78 | 24.96 | 0.0246 | 0.0347 | 0.0586 | 0.1113 | 1.09 |

Over the whole mesh at 300 K, with the branches numbered by frequency and the means weighted by heat capacity:

| Branch | Mean THz | Heat capacity (kJ/(m³ K)) | Mean speed (km/s) | Mean width (THz) | Particle conductivity (mW/(m K)) |
| --- | --- | --- | --- | --- | --- |
| 1 | 0.39 | 18.1 | 0.567 | 0.0227 | 30.5 |
| 2 | 0.48 | 18.1 | 0.530 | 0.0259 | 29.2 |
| 3 | 0.56 | 18.1 | 0.459 | 0.0303 | 21.2 |
| 4 | 0.65 | 18.2 | 0.376 | 0.0339 | 6.5 |
| 5 | 0.72 | 18.2 | 0.304 | 0.0424 | 2.8 |
| 6 | 0.80 | 18.2 | 0.368 | 0.0521 | 3.3 |
| 7 | 0.87 | 18.2 | 0.333 | 0.0569 | 2.5 |
| 8 | 0.94 | 18.2 | 0.332 | 0.0654 | 2.1 |
| 9 | 1.02 | 18.2 | 0.276 | 0.0665 | 1.6 |
| 10 | 1.10 | 18.2 | 0.242 | 0.0720 | 1.0 |
| 11 | 1.17 | 18.2 | 0.266 | 0.0684 | 1.5 |
| 12 | 1.22 | 18.2 | 0.192 | 0.0711 | 0.7 |
| 13 | 1.27 | 18.2 | 0.197 | 0.0715 | 0.7 |
| 14 | 1.31 | 18.2 | 0.211 | 0.0796 | 0.7 |
| 15 | 1.36 | 18.1 | 0.220 | 0.0775 | 0.7 |
| 16 | 1.40 | 18.1 | 0.258 | 0.0789 | 1.0 |
| 17 | 1.46 | 18.1 | 0.263 | 0.0904 | 0.9 |
| 18 | 1.53 | 18.1 | 0.305 | 0.1008 | 1.1 |
| 19 | 1.59 | 18.1 | 0.279 | 0.0946 | 1.0 |
| 20 | 1.65 | 18.1 | 0.300 | 0.1104 | 1.0 |
| 21 | 1.76 | 18.1 | 0.327 | 0.1424 | 1.0 |
| 22 | 1.90 | 18.1 | 0.189 | 0.1635 | 0.3 |
| 23 | 2.02 | 18.1 | 0.257 | 0.1554 | 0.5 |
| 24 | 2.30 | 18.0 | 0.224 | 0.1306 | 0.5 |
| 25 | 2.36 | 18.0 | 0.091 | 0.1169 | 0.1 |
| 26 | 2.49 | 18.0 | 0.125 | 0.1123 | 0.2 |
| 27 | 2.57 | 18.0 | 0.203 | 0.1810 | 0.3 |
| 28 | 2.60 | 18.0 | 0.193 | 0.1948 | 0.3 |
| 29 | 2.63 | 18.0 | 0.165 | 0.2036 | 0.2 |
| 30 | 2.66 | 17.9 | 0.165 | 0.1874 | 0.2 |
| 31 | 2.78 | 17.9 | 0.086 | 0.1823 | 0.1 |
| 32 | 2.85 | 17.9 | 0.163 | 0.1075 | 0.3 |
| 33 | 2.92 | 17.9 | 0.086 | 0.0839 | 0.1 |
| 34 | 2.97 | 17.9 | 0.097 | 0.0942 | 0.1 |
| 35 | 3.06 | 17.9 | 0.129 | 0.0604 | 0.3 |
| 36 | 3.20 | 17.8 | 0.116 | 0.1091 | 0.1 |
| 37 | 3.24 | 17.8 | 0.120 | 0.1470 | 0.1 |
| 38 | 3.40 | 17.8 | 0.130 | 0.1511 | 0.1 |
| 39 | 3.44 | 17.8 | 0.140 | 0.1829 | 0.1 |
| 40 | 3.49 | 17.8 | 0.140 | 0.1886 | 0.2 |
| 41 | 3.76 | 17.7 | 0.136 | 0.1216 | 0.2 |
| 42 | 3.90 | 17.6 | 0.166 | 0.1340 | 0.2 |
| 43 | 3.95 | 17.6 | 0.136 | 0.1214 | 0.2 |
| 44 | 4.18 | 17.6 | 0.139 | 0.1124 | 0.2 |
| 45 | 4.29 | 17.5 | 0.072 | 0.1238 | 0.1 |
| 46 | 4.41 | 17.5 | 0.129 | 0.1195 | 0.1 |
| 47 | 4.50 | 17.5 | 0.145 | 0.1240 | 0.2 |
| 48 | 4.61 | 17.4 | 0.210 | 0.0883 | 0.6 |
| 49 | 4.95 | 17.3 | 0.073 | 0.1433 | 0.0 |
| 50 | 4.98 | 17.3 | 0.068 | 0.1402 | 0.0 |
| 51 | 5.26 | 17.2 | 0.035 | 0.2793 | 0.0 |
| 52 | 5.43 | 17.1 | 0.111 | 0.1510 | 0.1 |
| 53 | 5.77 | 17.0 | 0.088 | 0.1273 | 0.1 |
| 54 | 5.80 | 17.0 | 0.063 | 0.1644 | 0.0 |
| 55 | 6.11 | 16.8 | 0.046 | 0.1090 | 0.0 |
| 56 | 6.13 | 16.8 | 0.058 | 0.1053 | 0.0 |
| 57 | 7.26 | 16.3 | 0.145 | 0.1132 | 0.2 |
| 58 | 7.34 | 16.3 | 0.309 | 0.0847 | 1.3 |
| 59 | 7.69 | 16.1 | 0.084 | 0.1033 | 0.1 |
| 60 | 7.73 | 16.1 | 0.098 | 0.0950 | 0.1 |
| 61 | 7.82 | 16.0 | 0.079 | 0.0695 | 0.1 |
| 62 | 8.02 | 15.9 | 0.283 | 0.0986 | 1.0 |
| 63 | 8.41 | 15.7 | 0.156 | 0.1508 | 0.2 |
| 64 | 8.48 | 15.7 | 0.162 | 0.2245 | 0.1 |
| 65 | 9.12 | 15.3 | 0.218 | 0.1255 | 0.4 |
| 66 | 9.32 | 15.2 | 0.238 | 0.1184 | 0.5 |
| 67 | 9.83 | 14.9 | 0.217 | 0.1127 | 0.4 |
| 68 | 9.94 | 14.8 | 0.397 | 0.1017 | 1.6 |
| 69 | 10.96 | 14.2 | 0.148 | 0.1108 | 0.2 |
| 70 | 11.04 | 14.1 | 0.169 | 0.1590 | 0.2 |
| 71 | 12.85 | 13.0 | 0.481 | 0.1107 | 2.0 |
| 72 | 12.94 | 12.9 | 0.690 | 0.0842 | 5.6 |
| 73 | 13.30 | 12.7 | 0.140 | 0.0858 | 0.2 |
| 74 | 13.39 | 12.6 | 0.134 | 0.1249 | 0.1 |
| 75 | 16.51 | 10.5 | 0.629 | 0.1261 | 2.7 |
| 76 | 16.76 | 10.3 | 0.616 | 0.2360 | 1.3 |
| 77 | 24.99 | 5.5 | 0.208 | 0.1623 | 0.1 |
| 78 | 25.10 | 5.5 | 0.501 | 0.1143 | 1.0 |

The heat capacity comes to 1.30 MJ/(m³ K), and the last column to 0.136 W/(m K). The mean mode moves at 0.21 km/s and has a width of 0.12 THz, against a mean spacing between branches of 25.33/78 = 0.32 THz. Weighted by the particle conductivity, the median speed is 0.90 km/s, the median lifetime 7.1 ps and the median mean free path 5.9 nm.

#### The conductivity

Conductivities are in W/(m K). x, y and z are the Cartesian axes in which the conventional cell's unit vectors are a = (1.000, 0.000, 0.000), b = (0.333, 0.943, 0.000), c = (0.206, 0.259, 0.944).

| T (K) | xx | yy | zz | yz | xz | xy | Mean as particles | Mean between branches | Mean in total | Width ÷ frequency, capped at 100%, mean by heat capacity |
| --- | --- | --- | --- | --- | --- | --- | --- | --- | --- | --- |
| 50 | 0.789 | 0.695 | 0.789 | −0.063 | 0.023 | −0.027 | 0.734 | 0.024 | 0.757 | 0.8% |
| 100 | 0.434 | 0.362 | 0.424 | −0.036 | 0.017 | −0.019 | 0.362 | 0.045 | 0.407 | 1.5% |
| 150 | 0.339 | 0.267 | 0.321 | −0.028 | 0.017 | −0.018 | 0.249 | 0.060 | 0.309 | 2.1% |
| 200 | 0.296 | 0.224 | 0.274 | −0.026 | 0.018 | −0.018 | 0.194 | 0.071 | 0.265 | 2.7% |
| 300 | 0.253 | 0.185 | 0.233 | −0.024 | 0.020 | −0.018 | 0.136 | 0.088 | 0.224 | 3.9% |
| 400 | 0.233 | 0.170 | 0.215 | −0.023 | 0.022 | −0.019 | 0.105 | 0.100 | 0.206 | 5.1% |
| 500 | 0.222 | 0.162 | 0.207 | −0.022 | 0.022 | −0.020 | 0.086 | 0.111 | 0.197 | 6.3% |
| 600 | 0.216 | 0.159 | 0.203 | −0.022 | 0.023 | −0.021 | 0.073 | 0.120 | 0.193 | 7.6% |
| 750 | 0.212 | 0.159 | 0.202 | −0.021 | 0.024 | −0.022 | 0.059 | 0.132 | 0.191 | 9.4% |
| 900 | 0.212 | 0.161 | 0.203 | −0.021 | 0.024 | −0.023 | 0.050 | 0.142 | 0.192 | 11.2% |

At 300 K the principal values are 0.174, 0.222 and 0.275, and the terms between branches give 39% of the mean. From 300 to 600 K the mean goes as T to the power −0.22, where particles with a classical heat capacity would give −1. The value at 50 K hangs on few modes, and is the least sure.

With the heat capacity C, the mean conductivity gives the diffusivity κ/C, which sets how fast a change of temperature spreads, and the effusivity √(κC), which sets how much heat a surface takes up.

| T (K) | κ (W/(m K)) | C (MJ/(m³ K)) | Diffusivity (mm²/s) | Effusivity (W √s/(m² K)) |
| --- | --- | --- | --- | --- |
| 100 | 0.407 | 0.937 | 0.434 | 620 |
| 300 | 0.224 | 1.30 | 0.172 | 540 |
| 600 | 0.193 | 1.38 | 0.139 | 520 |

#### Which phonons carry it

| Frequency (THz) | Particle conductivity at 300 K (mW/(m K)) |
| --- | --- |
| 0.00 to 1.27 | 103.2 |
| 1.27 to 2.53 | 9.4 |
| 2.53 to 3.80 | 2.6 |
| 3.80 to 5.06 | 1.7 |
| 5.06 to 6.33 | 0.2 |
| 6.33 to 7.60 | 1.5 |
| 7.60 to 8.86 | 1.5 |
| 8.86 to 10.13 | 2.8 |
| 10.13 to 11.39 | 0.3 |
| 11.39 to 12.66 | 0.0 |
| 12.66 to 13.93 | 7.9 |
| 13.93 to 15.19 | 0.0 |
| 15.19 to 16.46 | 0.3 |
| 16.46 to 17.72 | 3.6 |
| 17.72 to 18.99 | 0.0 |
| 18.99 to 20.26 | 0.0 |
| 20.26 to 21.52 | 0.0 |
| 21.52 to 22.79 | 0.0 |
| 22.79 to 24.05 | 0.0 |
| 24.05 to 25.32 | 1.1 |

| Mean free path up to (nm) | Share of the particle conductivity |
| --- | --- |
| 0.12 | 0.4% |
| 0.24 | 2.6% |
| 0.48 | 8.1% |
| 0.96 | 18.8% |
| 1.9 | 32.2% |
| 3.9 | 45.3% |
| 7.7 | 55.2% |
| 15 | 68.4% |
| 31 | 87.7% |

Walls a distance L apart add a rate of about v/L to each mode. This is the mean conductivity with them, taking the terms between branches as unchanged, beside that of an isotopically pure crystal.

| T (K) | Large crystal | L = 10 nm | L = 30 nm | L = 100 nm | L = 1,000 nm | No isotopes |
| --- | --- | --- | --- | --- | --- | --- |
| 100 | 0.407 | 0.182 | 0.247 | 0.319 | 0.393 | 0.412 |
| 300 | 0.224 | 0.170 | 0.193 | 0.211 | 0.222 | 0.228 |
| 600 | 0.193 | 0.173 | 0.183 | 0.189 | 0.192 | 0.195 |

#### Convergence

At 300 K, as means over directions in W/(m K):

| Run | Wave vectors | Range of the constants (Å) | As particles | Between branches | Total |
| --- | --- | --- | --- | --- | --- |
| Main | 224 | 6.93 | 0.136 | 0.088 | 0.224 |
| Coarser mesh | 90 | 6.93 | 0.124 | 0.086 | 0.211 |
| Coarser mesh and shorter range | 90 | 5.68 | 0.107 | 0.089 | 0.196 |

The runs' differences give an error bar on the mean at 300 K. Where the finer mesh gives more, what a mesh misses is taken to go as its spacing.

| Source | Arithmetic | Change (W/(m K)) |
| --- | --- | --- |
| Mesh, carried on to an endless one | (0.224 − 0.211)/(∛(224/90) − 1) | 0.037 |
| Range of the constants | 0.196 − 0.211 | −0.015 |

The root of the sum of their squares is 0.040 W/(m K).

A finite mesh misses the longest sound waves, and relaxation times treat collisions that keep the crystal momentum as if they resisted the flow. Both tend to make the value too low, and leaving out four-phonon scattering and defects makes it too high.

### The polymorph's values

| T (K) | Mean over directions (W/(m K)) | Share from coherence between branches | Spread among orderings |
| --- | --- | --- | --- |
| 100 | 0.368 | 16% | 0.025 |
| 200 | 0.242 | 34% | 0.012 |
| 300 | 0.208 | 47% | 0.0079 |
| 600 | 0.186 | 69% | 0.0041 |
| 900 | 0.190 | 79% | 0.0031 |

At 300 K the mean is 0.21 ± 0.05 W/(m K). That bar is the mean's alone, and covers the mesh and the range of the third-order constants, but those constants weren't tested against DFT for ordering F3-4, ordering F3-6, ordering F3-21 or ordering F3-1. It doesn't cover the harmonic supercell's size, four-phonon scattering, the shift of frequencies with temperature or defects, which may matter more.

At 300 K ordering F3-4 conducts 0.195, 0.193 and 0.200 W/(m K) along its conventional axes a, b and c. Half of its particle part comes from mean free paths under 9.0 nm, and grains of 30 nm would bring the average over the orderings down to 0.181 W/(m K).

The error bar is the weighted mean of the orderings' own, which are 0.050 for ordering F3-4, 0.048 for ordering F3-6, 0.051 for ordering F3-21 and 0.040 for ordering F3-1. The formula for the coherence counts beating within one layer, chain or molecular unit as flow, even where no force joins that unit to the next. So it can overstate the conductivity across weak bonds, and with it the mean, which the bar doesn't cover. The potential has no spins, so magnetic order, its heat capacity and its coupling to the lattice are left out. In ordering F3-4 44% of the rms force at 600 K isn't harmonic, so its values at that temperature and above are rough. For Ag in ordering F3-4 60% of the rms force isn't harmonic at 300 K, so that element's motion is rough from there. In ordering F3-6 43% of the rms force at 600 K isn't harmonic, so its values at that temperature and above are rough. For Ag in ordering F3-6 60% of the rms force isn't harmonic at 300 K, so that element's motion is rough from there. In ordering F3-21 42% of the rms force at 600 K isn't harmonic, so its values at that temperature and above are rough. For Ag in ordering F3-21 57% of the rms force isn't harmonic at 300 K, so that element's motion is rough from there. In ordering F3-1 44% of the rms force at 600 K isn't harmonic, so its values at that temperature and above are rough. For Ag in ordering F3-1 56% of the rms force isn't harmonic at 300 K, so that element's motion is rough from there. No separate long-range electric term is added to the phonons, so the splitting of longitudinal from transverse optical modes is missing at Γ and rough near it. The values are for a perfect crystal, and assume that the phase survives at each temperature.

The terms between branches here have Lorentzian lines, which overstate the pairs of modes that lie far apart in frequency. A rough test took the modes as damped oscillators instead, with 16 wave vectors, a small supercell and the widths found before. At 300 K it lowers the mean conductivity of ordering F3-4 by 7%, or 8% in the worst direction; and the mean conductivity of ordering F3-6 by 6%, or 7% in the worst direction; and the mean conductivity of ordering F3-21 by 7%, or 9% in the worst direction; and the mean conductivity of ordering F3-1 by 5%, or 6% in the worst direction. So the values with Lorentzians are probably too high by about that much, which their bars don't cover.

Further known sources of error: the Lorentzian lines, which overstate the terms between branches; the mesh of k-points or wave vectors.

## Powder patterns and thermal motion of polymorph F3

DFT here is VASP in r²SCAN+rVV10.

The phonons here are calculated in the learned interatomic potential that was used for the structure search.

A powder pattern is how a laboratory would recognise the phase. The lines' places follow from the cell by Bragg's law, λ = 2d sin θ, and their strengths from the structure factor F = Σ f·exp(−2π² g·U·g)·exp(2πi g·r), summed over the atoms. Here g is the reciprocal vector of length 1/d, r an atom's place, U its tensor of mean square displacements, and f its scattering strength. For X-rays f starts at the atomic number and falls with sin θ/λ, and for neutrons it's a fixed length, which doesn't grow with the atomic number. Both come from standard tables for neutral, natural atoms. The wavelength is set to λ = 1.5406 Å (copper Kα₁) throughout.

Polymorph F3 is an ensemble of orderings. Patterns were simulated for ordering F3-4 (P1, 52 atoms), ordering F3-6 (P1, 52 atoms), ordering F3-21 (P1, 52 atoms) and ordering F3-1 (P-1, 26 atoms), which stand for 44%, 42%, 9% and 6% of its weight at 300 K, each for itself and for any uncalculated orderings that are assigned to it. The drawn pattern is their sum with those weights. Each is a periodic ordering, so disorder within a crystal isn't included.

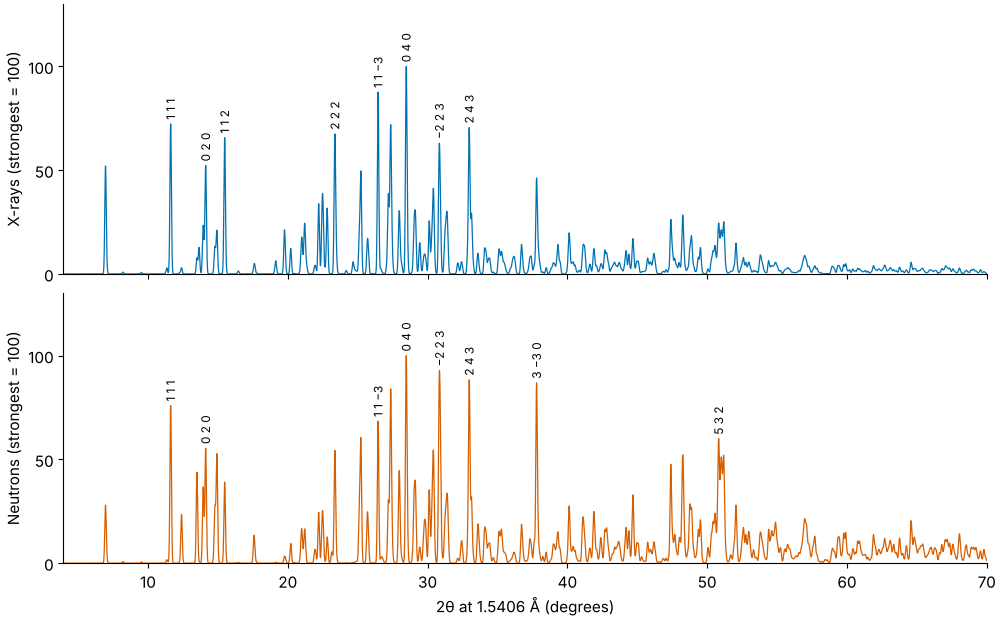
The calculated powder pattern of ordering F3-4, ordering F3-6, ordering F3-21 and ordering F3-1, added by their weights as separate crystallites, for X-rays (top) and neutrons (bottom). Lines are given a full width of 0.12°, and some strong peaks are labelled, in the conventional cell of ordering F3-4, by the reflection that adds the most at their top.

### Ordering F3-4

DFT's static cell, in P1, has a = 9.331, b = 13.126 and c = 13.287 Å, with α = 71.3°, β = 83.4° and γ = 83.1°. The thermal strain comes from the learned potential's phonons in twelve strained cells. To first order it is the elastic compliance times Σ E·γ/V, where E is a mode's energy with its zero-point part, γ its Grüneisen tensor and V the volume. At 300 K that gives 0.59%, 1.39% and 1.10% along a, b and c. The cell then has a = 9.386, b = 13.308 and c = 13.433 Å, with α = 71.2°, β = 83.3° and γ = 82.6°, which is 2.9% larger in volume. The fractional coordinates are left as DFT's.

#### Thermal motion

An atom of mass m has U = Σ E·e·e*/(m·ω²), averaged over the mesh's wave vectors and summed over the branches, where E is a mode's energy with its zero-point part and e the atom's part of its eigenvector. These come from the learned potential's harmonic phonons, on a mesh of 8×6×6. A finite mesh misses a little of the longest waves' motion. At 300 K the distinct sites have the following, in Å², with B = 8π²U for the mean.

| Element and Wyckoff letter | x | y | z | Least U | Middle | Greatest | Mean U | B |
| --- | --- | --- | --- | --- | --- | --- | --- | --- |
| O a | 0.9643 | 0.8120 | 0.2592 | 0.0220 | 0.0243 | 0.0314 | 0.0259 | 2.05 |
| O a | 0.0366 | 0.1872 | 0.7426 | 0.0219 | 0.0242 | 0.0303 | 0.0255 | 2.01 |
| O a | 0.4636 | 0.3122 | 0.2592 | 0.0219 | 0.0242 | 0.0315 | 0.0259 | 2.04 |
| O a | 0.5371 | 0.6903 | 0.7397 | 0.0218 | 0.0241 | 0.0340 | 0.0266 | 2.10 |
| Al a | 0.1119 | 0.2495 | 0.8208 | 0.0222 | 0.0299 | 0.0320 | 0.0280 | 2.21 |
| Al a | 0.0752 | 0.9119 | 0.2531 | 0.0204 | 0.0253 | 0.0391 | 0.0283 | 2.23 |
| Al a | 0.9246 | 0.0881 | 0.7467 | 0.0204 | 0.0254 | 0.0388 | 0.0282 | 2.23 |
| Al a | 0.5753 | 0.4118 | 0.2530 | 0.0203 | 0.0252 | 0.0392 | 0.0282 | 2.23 |
| Cr a | 0.0933 | 0.2624 | 0.5905 | 0.0213 | 0.0221 | 0.0258 | 0.0231 | 1.82 |
| Cr a | 0.9070 | 0.7371 | 0.4092 | 0.0215 | 0.0223 | 0.0257 | 0.0231 | 1.83 |
| Cr a | 0.5926 | 0.7630 | 0.5906 | 0.0214 | 0.0222 | 0.0260 | 0.0232 | 1.83 |
| Cr a | 0.4073 | 0.2369 | 0.4090 | 0.0214 | 0.0221 | 0.0259 | 0.0232 | 1.83 |
| Ga a | 0.8858 | 0.7473 | 0.1745 | 0.0223 | 0.0301 | 0.0331 | 0.0285 | 2.25 |
| Ga a | 0.6146 | 0.7534 | 0.8258 | 0.0222 | 0.0298 | 0.0331 | 0.0283 | 2.24 |
| Ga a | 0.3846 | 0.2477 | 0.1743 | 0.0222 | 0.0306 | 0.0328 | 0.0286 | 2.25 |
| Ga a | 0.4185 | 0.5847 | 0.7488 | 0.0204 | 0.0255 | 0.0407 | 0.0289 | 2.28 |
| Br a | 0.7989 | 0.6099 | 0.3333 | 0.0213 | 0.0339 | 0.0614 | 0.0389 | 3.07 |
| Br a | 0.9295 | 0.3288 | 0.9105 | 0.0266 | 0.0405 | 0.0806 | 0.0492 | 3.89 |
| Br a | 0.7927 | 0.6414 | 0.9183 | 0.0270 | 0.0429 | 0.0688 | 0.0462 | 3.65 |
| Br a | 0.8339 | 0.6514 | 0.6019 | 0.0219 | 0.0287 | 0.0456 | 0.0320 | 2.53 |
| Br a | 0.2066 | 0.3605 | 0.0828 | 0.0273 | 0.0436 | 0.0687 | 0.0465 | 3.67 |
| Br a | 0.2016 | 0.3877 | 0.6685 | 0.0211 | 0.0334 | 0.0613 | 0.0386 | 3.05 |
| Br a | 0.1659 | 0.3487 | 0.3986 | 0.0218 | 0.0285 | 0.0460 | 0.0321 | 2.53 |
| Br a | 0.0758 | 0.6679 | 0.0884 | 0.0267 | 0.0398 | 0.0827 | 0.0497 | 3.93 |
| Br a | 0.0020 | 0.9181 | 0.8512 | 0.0270 | 0.0303 | 0.0846 | 0.0473 | 3.73 |
| Br a | 0.9748 | 0.1084 | 0.5626 | 0.0210 | 0.0403 | 0.0554 | 0.0389 | 3.07 |
| Br a | 0.1365 | 0.6215 | 0.4353 | 0.0242 | 0.0397 | 0.0564 | 0.0401 | 3.17 |
| Br a | 0.9983 | 0.0820 | 0.1483 | 0.0271 | 0.0303 | 0.0872 | 0.0482 | 3.81 |
| Br a | 0.1793 | 0.6276 | 0.7966 | 0.0219 | 0.0461 | 0.0946 | 0.0542 | 4.28 |
| Br a | 0.8639 | 0.3779 | 0.5654 | 0.0243 | 0.0391 | 0.0557 | 0.0397 | 3.14 |
| Br a | 0.0250 | 0.8919 | 0.4373 | 0.0210 | 0.0405 | 0.0548 | 0.0388 | 3.06 |
| Br a | 0.8132 | 0.3734 | 0.2038 | 0.0217 | 0.0459 | 0.0965 | 0.0547 | 4.32 |
| Br a | 0.2986 | 0.1101 | 0.3332 | 0.0211 | 0.0336 | 0.0627 | 0.0391 | 3.09 |
| Br a | 0.4249 | 0.8324 | 0.9127 | 0.0268 | 0.0395 | 0.0837 | 0.0500 | 3.95 |
| Br a | 0.2881 | 0.1425 | 0.9160 | 0.0270 | 0.0436 | 0.0656 | 0.0454 | 3.58 |
| Br a | 0.3339 | 0.1503 | 0.6017 | 0.0219 | 0.0283 | 0.0460 | 0.0321 | 2.53 |
| Br a | 0.7083 | 0.8595 | 0.0819 | 0.0271 | 0.0439 | 0.0678 | 0.0463 | 3.65 |
| Br a | 0.7009 | 0.8907 | 0.6664 | 0.0211 | 0.0335 | 0.0611 | 0.0386 | 3.05 |
| Br a | 0.6662 | 0.8489 | 0.3974 | 0.0219 | 0.0281 | 0.0459 | 0.0320 | 2.52 |
| Br a | 0.5737 | 0.1683 | 0.0875 | 0.0267 | 0.0403 | 0.0817 | 0.0496 | 3.91 |
| Br a | 0.5029 | 0.4150 | 0.8553 | 0.0273 | 0.0309 | 0.0915 | 0.0499 | 3.94 |
| Br a | 0.4758 | 0.6081 | 0.5617 | 0.0210 | 0.0408 | 0.0550 | 0.0389 | 3.07 |
| Br a | 0.6366 | 0.1215 | 0.4346 | 0.0245 | 0.0393 | 0.0565 | 0.0401 | 3.17 |
| Br a | 0.4984 | 0.5820 | 0.1483 | 0.0271 | 0.0300 | 0.0871 | 0.0481 | 3.80 |
| Br a | 0.6870 | 0.1269 | 0.7955 | 0.0219 | 0.0454 | 0.0931 | 0.0535 | 4.22 |
| Br a | 0.3623 | 0.8776 | 0.5644 | 0.0246 | 0.0391 | 0.0560 | 0.0399 | 3.15 |
| Br a | 0.5255 | 0.3914 | 0.4373 | 0.0209 | 0.0408 | 0.0550 | 0.0389 | 3.07 |
| Br a | 0.3134 | 0.8743 | 0.2041 | 0.0218 | 0.0454 | 0.0956 | 0.0543 | 4.29 |
| Ag a | 0.2599 | 0.6514 | 0.2444 | 0.0312 | 0.0567 | 0.0931 | 0.0603 | 4.76 |
| Ag a | 0.7418 | 0.3509 | 0.7564 | 0.0310 | 0.0553 | 0.1013 | 0.0625 | 4.94 |
| Ag a | 0.7582 | 0.1501 | 0.2432 | 0.0311 | 0.0567 | 0.0987 | 0.0621 | 4.91 |
| Ag a | 0.2436 | 0.8511 | 0.7558 | 0.0316 | 0.0545 | 0.1012 | 0.0625 | 4.93 |

| T (K) | Mean U of O | Mean U of Al | Mean U of Cr | Mean U of Ga | Mean U of Br | Mean U of Ag |
| --- | --- | --- | --- | --- | --- | --- |
| 0 | 0.0037 | 0.0031 | 0.0022 | 0.0024 | 0.0034 | 0.0039 |
| 100 | 0.0100 | 0.0103 | 0.0083 | 0.0100 | 0.0149 | 0.0209 |
| 200 | 0.0178 | 0.0191 | 0.0156 | 0.0192 | 0.0291 | 0.0414 |
| 300 | 0.0260 | 0.0282 | 0.0231 | 0.0286 | 0.0435 | 0.0619 |
| 400 | 0.0342 | 0.0373 | 0.0307 | 0.0380 | 0.0579 | 0.0824 |
| 600 | 0.0508 | 0.0557 | 0.0459 | 0.0568 | 0.0867 | 0.1236 |
| 900 | 0.0759 | 0.0833 | 0.0688 | 0.0852 | 0.1300 | 0.1853 |

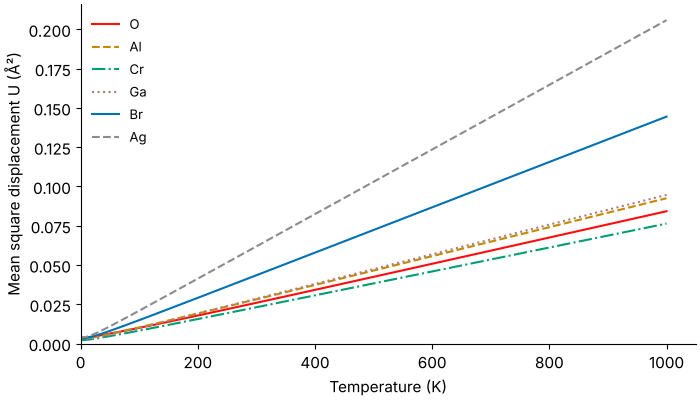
The harmonic mean square displacement along one direction in ordering F3-4, averaged over directions and over each element's atoms. What remains at 0 K is zero-point motion.

#### The strongest X-ray line, worked through

For 0 4 0, d = 3.1340 Å, so 2θ = 28.46° and sin θ/λ = 0.1595 per Å. Each element's sum is over its atoms in the calculated cell of 52, and holds their phases and thermal factors.

| Element | f (electrons) | Sum, real part | Imaginary part |
| --- | --- | --- | --- |
| O | 6.31 | 0.079 | 0.003 |
| Al | 9.86 | −0.775 | −0.770 |
| Cr | 19.68 | 3.619 | −0.015 |
| Ga | 26.40 | 2.298 | 0.768 |
| Br | 29.63 | −23.801 | 0.010 |
| Ag | 40.59 | −2.772 | −0.073 |

Adding f times each sum gives |F| = 693.1 electrons. The line's strength is |F|² times the number of equivalent reflections, 2, times the Lorentz and polarisation factor (1 + cos²2θ)/(sin²θ·cos θ) = 30.3. Neutrons have the same form without the factor 1 + cos²2θ.

#### Lines

From 2θ = 3.1° to 70°, 427 distinct reflections reach 1% of the strongest for X-rays or for neutrons. These are the 150 strongest. Reflections that overlap are listed apart.

| h k l | d (Å) | 2θ (°) | Equivalents | X-ray F (electrons) | X-ray strength (strongest = 100) | Neutron F (fm) | Neutron strength (strongest = 100) |
| --- | --- | --- | --- | --- | --- | --- | --- |
| 0 0 1 | 12.6723 | 6.97 | 2 | 102.1 | 38.6 | 16.1 | 18.1 |
| 1 1 1 | 7.6141 | 11.61 | 2 | 231.4 | 70.8 | 54.1 | 74.3 |
| 1 −1 0 | 7.1347 | 12.40 | 2 | 37.9 | 1.7 | 30.8 | 21.2 |
| −1 1 1 | 6.5525 | 13.50 | 2 | 84.8 | 7.0 | 47.0 | 41.6 |
| 0 2 1 | 6.4813 | 13.65 | 2 | 123.7 | 14.6 | 5.0 | 0.5 |
| 0 0 2 | 6.3362 | 13.97 | 2 | 153.8 | 21.5 | 44.3 | 34.6 |
| 0 2 0 | 6.2679 | 14.12 | 2 | 246.5 | 54.1 | 57.6 | 57.2 |
| 1 1 −1 | 5.9937 | 14.77 | 2 | 135.4 | 14.9 | 43.4 | 29.8 |
| 1 −1 1 | 5.9283 | 14.93 | 2 | 150.8 | 18.1 | 55.2 | 47.0 |
| 1 1 2 | 5.7132 | 15.50 | 2 | 275.8 | 56.0 | 47.4 | 32.2 |
| −1 1 2 | 5.0385 | 17.59 | 2 | 40.0 | 0.9 | 28.0 | 8.8 |
| 2 0 0 | 4.6390 | 19.12 | 2 | 124.2 | 7.4 | 7.2 | 0.5 |
| 1 −1 2 | 4.4849 | 19.78 | 2 | 209.0 | 19.5 | 15.8 | 2.2 |
| 1 1 −2 | 4.3933 | 20.20 | 2 | 159.3 | 10.8 | 31.1 | 8.3 |
| 0 0 3 | 4.2241 | 21.01 | 2 | 223.8 | 19.7 | 48.8 | 18.9 |
| 1 3 1 | 4.1903 | 21.19 | 2 | 260.9 | 26.3 | 48.0 | 17.9 |
| 2 2 1 | 4.0521 | 21.92 | 2 | 119.5 | 5.2 | 33.7 | 8.3 |
| 1 3 2 | 4.0011 | 22.20 | 2 | 302.5 | 32.1 | 57.1 | 23.2 |
| 1 3 0 | 3.9561 | 22.46 | 2 | 374.5 | 48.1 | 67.5 | 31.6 |
| 2 0 2 | 3.8939 | 22.82 | 2 | 292.5 | 28.4 | 39.2 | 10.4 |
| 2 2 2 | 3.8070 | 23.35 | 2 | 449.2 | 63.8 | 90.1 | 52.3 |
| −1 3 1 | 3.7891 | 23.46 | 2 | 161.4 | 8.2 | 22.0 | 3.1 |
| −2 2 1 | 3.5434 | 25.11 | 2 | 241.0 | 15.8 | 61.7 | 21.3 |
| 1 3 3 | 3.5260 | 25.24 | 2 | 411.1 | 45.4 | 99.9 | 55.4 |
| 1 3 −1 | 3.4650 | 25.69 | 2 | 287.2 | 21.3 | 64.7 | 22.5 |
| 1 −1 3 | 3.4620 | 25.71 | 2 | 54.9 | 0.8 | 38.0 | 7.7 |
| 1 1 −3 | 3.3664 | 26.46 | 2 | 572.1 | 79.5 | 110.5 | 61.9 |
| −2 2 2 | 3.2763 | 27.20 | 2 | 387.6 | 34.4 | 73.1 | 25.7 |
| 2 0 3 | 3.2551 | 27.38 | 2 | 529.6 | 63.4 | 126.0 | 75.5 |
| 1 1 4 | 3.2483 | 27.44 | 2 | 261.8 | 15.4 | 59.4 | 16.7 |
| −1 3 3 | 3.1854 | 27.99 | 2 | 402.6 | 35.0 | 105.9 | 51.1 |
| 0 0 4 | 3.1681 | 28.14 | 2 | 181.4 | 7.0 | 32.1 | 4.7 |
| 0 4 0 | 3.1340 | 28.46 | 2 | 693.1 | 100.0 | 150.5 | 100.0 |
| 3 1 0 | 3.0726 | 29.04 | 2 | 470.6 | 44.2 | 116.4 | 57.6 |
| −1 1 4 | 3.0296 | 29.46 | 2 | 303.8 | 17.8 | 48.1 | 9.6 |
| 2 0 −3 | 3.0063 | 29.69 | 2 | 156.0 | 4.6 | 42.6 | 7.4 |
| 2 2 −2 | 2.9968 | 29.79 | 2 | 263.4 | 13.1 | 85.5 | 29.6 |
| 2 −2 2 | 2.9642 | 30.12 | 2 | 357.3 | 23.5 | 91.0 | 32.8 |
| 3 1 2 | 2.9512 | 30.26 | 2 | 216.5 | 8.6 | 41.6 | 6.8 |
| 1 3 −2 | 2.9470 | 30.30 | 2 | 256.5 | 12.0 | 74.1 | 21.5 |
| 3 −1 0 | 2.9372 | 30.41 | 2 | 475.2 | 40.8 | 115.1 | 51.7 |
| −2 2 3 | 2.8972 | 30.84 | 2 | 550.0 | 53.0 | 139.1 | 73.4 |
| 1 −3 2 | 2.8903 | 30.91 | 2 | 362.4 | 22.9 | 107.5 | 43.6 |
| 3 −1 1 | 2.8629 | 31.22 | 2 | 277.2 | 13.1 | 63.0 | 14.7 |
| 2 4 1 | 2.8545 | 31.31 | 2 | 212.0 | 7.6 | 48.5 | 8.7 |
| 2 4 2 | 2.8519 | 31.34 | 2 | 415.4 | 29.2 | 90.5 | 30.2 |
| 0 4 −1 | 2.8422 | 31.45 | 2 | 101.6 | 1.7 | 48.2 | 8.5 |
| −1 3 4 | 2.7557 | 32.46 | 2 | 196.6 | 6.1 | 57.9 | 11.5 |
| 2 4 0 | 2.7220 | 32.88 | 2 | 273.7 | 11.4 | 66.7 | 15.0 |
| 2 4 3 | 2.7154 | 32.96 | 2 | 643.3 | 62.8 | 154.7 | 80.2 |
| 1 1 −4 | 2.7005 | 33.15 | 2 | 415.0 | 25.8 | 92.7 | 28.5 |
| 3 −1 2 | 2.6673 | 33.57 | 2 | 221.5 | 7.2 | 56.7 | 10.4 |
| −3 1 2 | 2.6624 | 33.64 | 2 | 189.3 | 5.2 | 56.6 | 10.3 |
| 1 1 5 | 2.6214 | 34.18 | 2 | 368.7 | 19.1 | 92.3 | 26.7 |
| 3 1 −2 | 2.6096 | 34.34 | 2 | 260.9 | 9.5 | 62.3 | 12.1 |
| 2 2 −3 | 2.5560 | 35.08 | 2 | 277.8 | 10.2 | 58.2 | 10.1 |
| 1 3 5 | 2.5505 | 35.16 | 2 | 195.1 | 5.0 | 58.6 | 10.2 |
| −2 4 1 | 2.5417 | 35.28 | 2 | 240.8 | 7.6 | 67.6 | 13.5 |
| 1 5 0 | 2.4816 | 36.17 | 2 | 294.1 | 10.7 | 49.0 | 6.8 |
| −1 5 2 | 2.4451 | 36.73 | 2 | 298.3 | 10.7 | 66.4 | 12.1 |
| 2 2 5 | 2.4397 | 36.81 | 2 | 208.5 | 5.2 | 54.4 | 8.1 |
| −3 1 3 | 2.4088 | 37.30 | 2 | 243.5 | 6.9 | 63.6 | 10.8 |
| 3 1 4 | 2.4005 | 37.43 | 2 | 240.2 | 6.6 | 48.6 | 6.3 |
| −3 3 1 | 2.3885 | 37.63 | 2 | 183.7 | 3.8 | 59.7 | 9.4 |
| 3 −3 0 | 2.3782 | 37.80 | 2 | 597.9 | 40.2 | 174.6 | 79.5 |
| −1 3 5 | 2.3751 | 37.85 | 2 | 251.4 | 7.1 | 60.3 | 9.5 |
| 0 4 5 | 2.3653 | 38.01 | 2 | 265.2 | 7.8 | 49.3 | 6.3 |
| 2 0 5 | 2.3027 | 39.09 | 2 | 270.4 | 7.6 | 72.3 | 12.8 |
| 1 5 −1 | 2.2963 | 39.20 | 2 | 215.2 | 4.8 | 60.6 | 8.9 |
| 3 −3 1 | 2.2895 | 39.32 | 2 | 263.7 | 7.2 | 46.1 | 5.2 |
| 4 2 1 | 2.2885 | 39.34 | 2 | 289.0 | 8.6 | 64.4 | 10.1 |
| 4 0 −1 | 2.2501 | 40.04 | 2 | 259.6 | 6.7 | 50.6 | 6.0 |
| 1 1 −5 | 2.2447 | 40.14 | 2 | 296.8 | 8.7 | 85.5 | 17.1 |
| 2 −2 4 | 2.2424 | 40.18 | 2 | 273.9 | 7.4 | 56.2 | 7.4 |
| 0 2 6 | 2.2229 | 40.55 | 2 | 293.5 | 8.3 | 72.1 | 11.9 |
| 2 2 −4 | 2.1966 | 41.06 | 2 | 182.7 | 3.1 | 66.6 | 10.0 |
| −2 2 5 | 2.1903 | 41.18 | 2 | 211.0 | 4.1 | 59.8 | 8.0 |
| 1 3 6 | 2.1871 | 41.24 | 2 | 293.2 | 8.0 | 52.2 | 6.1 |
| 1 5 5 | 2.1676 | 41.63 | 2 | 233.2 | 4.9 | 64.0 | 9.0 |
| 1 −3 4 | 2.1549 | 41.89 | 2 | 306.3 | 8.4 | 94.7 | 19.4 |
| 3 5 2 | 2.1513 | 41.96 | 2 | 225.3 | 4.5 | 66.7 | 9.6 |
| 0 2 −5 | 2.1295 | 42.41 | 2 | 211.8 | 3.9 | 75.8 | 12.2 |
| 0 0 6 | 2.1121 | 42.78 | 2 | 373.5 | 11.9 | 99.1 | 20.5 |
| 4 −2 0 | 2.1099 | 42.83 | 2 | 254.1 | 5.5 | 67.2 | 9.4 |
| 0 4 6 | 2.0784 | 43.51 | 2 | 288.7 | 6.9 | 78.8 | 12.6 |
| 2 6 3 | 2.0734 | 43.62 | 2 | 204.9 | 3.4 | 72.9 | 10.7 |
| 3 1 −4 | 2.0516 | 44.11 | 2 | 255.0 | 5.2 | 64.6 | 8.3 |
| 3 5 0 | 2.0469 | 44.21 | 2 | 472.8 | 17.7 | 117.0 | 27.0 |
| 3 5 4 | 2.0274 | 44.66 | 2 | 469.3 | 17.1 | 133.0 | 34.2 |
| 2 4 −3 | 2.0146 | 44.96 | 2 | 347.1 | 9.2 | 90.8 | 15.8 |
| 4 −2 2 | 1.9824 | 45.73 | 2 | 262.2 | 5.1 | 65.8 | 8.1 |
| 1 5 6 | 1.9601 | 46.28 | 2 | 313.3 | 7.0 | 58.0 | 6.1 |
| −3 1 5 | 1.9166 | 47.40 | 2 | 598.0 | 24.2 | 160.8 | 45.2 |
| −4 2 3 | 1.9127 | 47.50 | 2 | 361.3 | 8.8 | 64.3 | 7.2 |
| 3 3 6 | 1.9044 | 47.72 | 2 | 203.9 | 2.8 | 65.0 | 7.3 |
| 1 3 7 | 1.9006 | 47.82 | 2 | 295.0 | 5.8 | 66.4 | 7.6 |
| 1 5 −3 | 1.8846 | 48.25 | 2 | 398.4 | 10.3 | 114.9 | 22.4 |
| 1 −3 5 | 1.8836 | 48.28 | 2 | 575.7 | 21.5 | 146.4 | 36.3 |
| 4 2 5 | 1.8660 | 48.76 | 2 | 410.3 | 10.7 | 121.5 | 24.6 |
| −2 6 3 | 1.8607 | 48.91 | 2 | 462.1 | 13.5 | 117.6 | 22.9 |
| 4 2 −3 | 1.8444 | 49.37 | 2 | 466.8 | 13.5 | 133.6 | 29.1 |
| −1 3 7 | 1.8083 | 50.43 | 2 | 420.2 | 10.4 | 119.0 | 22.3 |
| −1 1 7 | 1.8057 | 50.50 | 2 | 332.1 | 6.5 | 76.1 | 9.1 |
| −1 7 2 | 1.8031 | 50.58 | 2 | 339.0 | 6.7 | 91.6 | 13.1 |
| −4 4 1 | 1.7954 | 50.81 | 2 | 320.6 | 5.9 | 107.2 | 17.9 |
| 5 3 2 | 1.7948 | 50.83 | 2 | 447.6 | 11.6 | 117.2 | 21.4 |
| 3 −5 1 | 1.7947 | 50.83 | 2 | 279.0 | 4.5 | 97.5 | 14.8 |
| 2 4 7 | 1.7936 | 50.87 | 2 | 330.8 | 6.3 | 77.3 | 9.3 |
| 0 6 6 | 1.7917 | 50.93 | 2 | 367.7 | 7.8 | 111.0 | 19.1 |
| 5 1 3 | 1.7893 | 51.00 | 2 | 375.0 | 8.1 | 107.3 | 17.8 |
| −1 7 3 | 1.7889 | 51.01 | 2 | 202.3 | 2.3 | 71.8 | 8.0 |
| 2 −4 4 | 1.7863 | 51.09 | 2 | 255.8 | 3.7 | 86.7 | 11.6 |
| −5 1 1 | 1.7841 | 51.16 | 2 | 280.0 | 4.5 | 70.8 | 7.7 |
| 4 −4 0 | 1.7837 | 51.17 | 2 | 364.0 | 7.5 | 107.7 | 17.8 |
| −4 2 4 | 1.7832 | 51.18 | 2 | 424.2 | 10.2 | 116.6 | 20.9 |
| −1 7 1 | 1.7815 | 51.24 | 2 | 305.5 | 5.3 | 67.0 | 6.9 |
| 5 3 3 | 1.7596 | 51.92 | 2 | 313.3 | 5.4 | 96.3 | 13.9 |
| 5 −1 2 | 1.7559 | 52.04 | 2 | 473.0 | 12.3 | 119.3 | 21.3 |
| −1 7 4 | 1.7411 | 52.52 | 2 | 302.0 | 4.9 | 85.9 | 10.9 |
| 2 0 7 | 1.7339 | 52.75 | 2 | 435.6 | 10.1 | 127.8 | 23.9 |
| 1 −7 0 | 1.7275 | 52.96 | 2 | 252.9 | 3.4 | 75.5 | 8.3 |
| −5 1 2 | 1.7259 | 53.01 | 2 | 187.1 | 1.8 | 73.6 | 7.9 |
| 3 −5 2 | 1.7031 | 53.78 | 2 | 352.5 | 6.3 | 81.2 | 9.3 |
| −2 6 5 | 1.6985 | 53.94 | 2 | 350.0 | 6.2 | 95.1 | 12.8 |
| 1 −5 4 | 1.6855 | 54.39 | 2 | 344.9 | 5.9 | 100.7 | 14.1 |
| −3 3 6 | 1.6795 | 54.60 | 2 | 219.3 | 2.4 | 80.8 | 9.0 |
| 0 6 −3 | 1.6760 | 54.72 | 2 | 226.6 | 2.5 | 75.5 | 7.9 |
| 1 3 8 | 1.6735 | 54.81 | 2 | 189.0 | 1.7 | 74.3 | 7.6 |
| 1 1 −7 | 1.6701 | 54.93 | 2 | 276.4 | 3.7 | 88.3 | 10.7 |
| 2 8 2 | 1.6146 | 56.99 | 2 | 337.7 | 5.1 | 118.7 | 18.2 |
| 5 3 −2 | 1.6120 | 57.09 | 2 | 294.3 | 3.8 | 76.9 | 7.6 |
| 4 −2 5 | 1.5960 | 57.72 | 2 | 209.0 | 1.9 | 81.1 | 8.3 |
| 4 2 7 | 1.5617 | 59.11 | 2 | 305.2 | 3.8 | 78.5 | 7.5 |
| 1 7 7 | 1.5533 | 59.46 | 2 | 347.5 | 4.9 | 112.8 | 15.4 |
| 3 −1 7 | 1.5428 | 59.91 | 2 | 375.6 | 5.6 | 122.6 | 18.0 |
| 2 8 0 | 1.5302 | 60.45 | 2 | 211.0 | 1.7 | 77.7 | 7.1 |
| 5 1 −4 | 1.5233 | 60.75 | 2 | 249.3 | 2.4 | 97.9 | 11.2 |
| 3 5 8 | 1.4954 | 62.01 | 2 | 261.9 | 2.5 | 89.8 | 9.2 |
| −2 4 8 | 1.4812 | 62.67 | 2 | 181.3 | 1.2 | 79.7 | 7.1 |
| 0 4 9 | 1.4673 | 63.33 | 2 | 241.5 | 2.1 | 87.5 | 8.4 |
| 3 −7 1 | 1.4418 | 64.59 | 2 | 276.4 | 2.6 | 91.3 | 8.9 |
| −4 6 4 | 1.4408 | 64.64 | 2 | 299.0 | 3.0 | 99.9 | 10.7 |
| 6 4 4 | 1.4372 | 64.82 | 2 | 223.8 | 1.7 | 82.4 | 7.2 |
| 4 2 8 | 1.4284 | 65.27 | 2 | 215.9 | 1.5 | 79.1 | 6.6 |
| 5 7 2 | 1.4139 | 66.02 | 2 | 231.2 | 1.7 | 92.7 | 8.9 |
| 6 4 −1 | 1.4000 | 66.76 | 2 | 342.1 | 3.7 | 105.7 | 11.4 |
| 4 −6 2 | 1.3918 | 67.21 | 2 | 222.5 | 1.5 | 83.0 | 7.0 |
| 4 6 −3 | 1.3892 | 67.35 | 2 | 246.6 | 1.9 | 88.5 | 7.9 |
| 5 5 7 | 1.3765 | 68.06 | 2 | 242.5 | 1.8 | 85.9 | 7.3 |
| 4 0 8 | 1.3596 | 69.02 | 2 | 268.2 | 2.1 | 90.6 | 8.0 |

### Ordering F3-6

DFT's static cell, in P1, has a = 7.587, b = 8.483 and c = 13.316 Å, with α = 71.8°, β = 77.9° and γ = 70.6°. The thermal strain comes from the learned potential's phonons in twelve strained cells. To first order it is the elastic compliance times Σ E·γ/V, where E is a mode's energy with its zero-point part, γ its Grüneisen tensor and V the volume. At 300 K that gives 0.68%, 1.35% and 1.19% along a, b and c. The cell then has a = 7.639, b = 8.598 and c = 13.474 Å, with α = 71.6°, β = 77.8° and γ = 70.2°, which is 2.9% larger in volume. The fractional coordinates are left as DFT's.

#### Thermal motion

An atom of mass m has U = Σ E·e·e*/(m·ω²), averaged over the mesh's wave vectors and summed over the branches, where E is a mode's energy with its zero-point part and e the atom's part of its eigenvector. These come from the learned potential's harmonic phonons, on a mesh of 10×10×6. A finite mesh misses a little of the longest waves' motion. At 300 K the distinct sites have the following, in Å², with B = 8π²U for the mean.

| Element and Wyckoff letter | x | y | z | Least U | Middle | Greatest | Mean U | B |
| --- | --- | --- | --- | --- | --- | --- | --- | --- |
| O a | 0.1500 | 0.2235 | 0.7432 | 0.0225 | 0.0243 | 0.0298 | 0.0255 | 2.02 |
| O a | 0.8466 | 0.7736 | 0.2613 | 0.0221 | 0.0239 | 0.0337 | 0.0266 | 2.10 |
| Al a | 0.1364 | 0.3619 | 0.8208 | 0.0224 | 0.0298 | 0.0323 | 0.0282 | 2.22 |
| Al a | 0.1627 | 0.0121 | 0.7476 | 0.0207 | 0.0249 | 0.0400 | 0.0285 | 2.25 |
| Cr a | 0.8287 | 0.6438 | 0.4098 | 0.0216 | 0.0225 | 0.0255 | 0.0232 | 1.83 |
| Cr a | 0.1676 | 0.3555 | 0.5910 | 0.0216 | 0.0226 | 0.0251 | 0.0231 | 1.82 |
| Ga a | 0.8636 | 0.6337 | 0.1743 | 0.0223 | 0.0301 | 0.0326 | 0.0283 | 2.24 |
| Ga a | 0.8335 | 0.9983 | 0.2529 | 0.0206 | 0.0250 | 0.0404 | 0.0287 | 2.26 |
| Br a | 0.1848 | 0.5897 | 0.6681 | 0.0213 | 0.0339 | 0.0611 | 0.0388 | 3.06 |
| Br a | 0.5949 | 0.7439 | 0.0877 | 0.0261 | 0.0407 | 0.0838 | 0.0502 | 3.96 |
| Br a | 0.1538 | 0.5689 | 0.0826 | 0.0276 | 0.0430 | 0.0666 | 0.0457 | 3.61 |
| Br a | 0.1815 | 0.5137 | 0.3993 | 0.0222 | 0.0283 | 0.0457 | 0.0321 | 2.53 |
| Br a | 0.8535 | 0.4316 | 0.9160 | 0.0271 | 0.0428 | 0.0683 | 0.0461 | 3.64 |
| Br a | 0.8121 | 0.4080 | 0.3331 | 0.0212 | 0.0336 | 0.0614 | 0.0387 | 3.06 |
| Br a | 0.8153 | 0.4833 | 0.6027 | 0.0223 | 0.0276 | 0.0462 | 0.0320 | 2.53 |
| Br a | 0.3981 | 0.2587 | 0.9103 | 0.0259 | 0.0405 | 0.0820 | 0.0495 | 3.91 |
| Br a | 0.0875 | 0.0838 | 0.1466 | 0.0278 | 0.0303 | 0.0867 | 0.0482 | 3.81 |
| Br a | 0.8660 | 0.9148 | 0.4399 | 0.0209 | 0.0406 | 0.0548 | 0.0388 | 3.06 |
| Br a | 0.5126 | 0.2410 | 0.5656 | 0.0241 | 0.0397 | 0.0561 | 0.0399 | 3.15 |
| Br a | 0.9154 | 0.9195 | 0.8524 | 0.0275 | 0.0298 | 0.0877 | 0.0483 | 3.81 |
| Br a | 0.5516 | 0.1949 | 0.2044 | 0.0218 | 0.0461 | 0.0970 | 0.0550 | 4.34 |
| Br a | 0.4836 | 0.7588 | 0.4355 | 0.0246 | 0.0390 | 0.0562 | 0.0399 | 3.15 |
| Br a | 0.1317 | 0.0824 | 0.5640 | 0.0210 | 0.0415 | 0.0553 | 0.0392 | 3.10 |
| Br a | 0.4393 | 0.8122 | 0.7962 | 0.0216 | 0.0462 | 0.0960 | 0.0546 | 4.31 |
| Ag a | 0.6079 | 0.0921 | 0.7565 | 0.0300 | 0.0564 | 0.1009 | 0.0624 | 4.93 |
| Ag a | 0.3934 | 0.9075 | 0.2442 | 0.0311 | 0.0553 | 0.1022 | 0.0629 | 4.96 |

| T (K) | Mean U of O | Mean U of Al | Mean U of Cr | Mean U of Ga | Mean U of Br | Mean U of Ag |
| --- | --- | --- | --- | --- | --- | --- |
| 0 | 0.0037 | 0.0031 | 0.0022 | 0.0023 | 0.0034 | 0.0039 |
| 100 | 0.0100 | 0.0104 | 0.0083 | 0.0099 | 0.0149 | 0.0212 |
| 200 | 0.0179 | 0.0192 | 0.0156 | 0.0192 | 0.0292 | 0.0419 |
| 300 | 0.0260 | 0.0283 | 0.0231 | 0.0285 | 0.0436 | 0.0626 |
| 400 | 0.0343 | 0.0375 | 0.0307 | 0.0379 | 0.0580 | 0.0835 |
| 600 | 0.0510 | 0.0560 | 0.0459 | 0.0567 | 0.0869 | 0.1251 |
| 900 | 0.0761 | 0.0838 | 0.0688 | 0.0850 | 0.1303 | 0.1876 |

#### The strongest X-ray line, worked through

For 2 2 0, d = 3.1310 Å, so 2θ = 28.48° and sin θ/λ = 0.1597 per Å. Each element's sum is over its atoms in the calculated cell of 52, and holds their phases and thermal factors.

| Element | f (electrons) | Sum, real part | Imaginary part |
| --- | --- | --- | --- |
| O | 6.31 | 0.081 | −0.008 |
| Al | 9.86 | 0.763 | 1.505 |
| Cr | 19.67 | 3.624 | −0.098 |
| Ga | 26.40 | 0.893 | −1.701 |
| Br | 29.63 | −23.831 | 0.276 |
| Ag | 40.58 | −2.739 | −0.010 |

Adding f times each sum gives |F| = 714.7 electrons. The line's strength is |F|² times the number of equivalent reflections, 2, times the Lorentz and polarisation factor (1 + cos²2θ)/(sin²θ·cos θ) = 30.2. Neutrons have the same form without the factor 1 + cos²2θ.

#### Lines

From 2θ = 3.1° to 70°, 432 distinct reflections reach 1% of the strongest for X-rays or for neutrons. These are the 150 strongest. Reflections that overlap are listed apart.

| h k l | d (Å) | 2θ (°) | Equivalents | X-ray F (electrons) | X-ray strength (strongest = 100) | Neutron F (fm) | Neutron strength (strongest = 100) |
| --- | --- | --- | --- | --- | --- | --- | --- |
| 0 0 1 | 12.7015 | 6.95 | 2 | 127.7 | 57.1 | 22.5 | 33.5 |
| 0 1 1 | 7.6038 | 11.63 | 2 | 221.5 | 61.0 | 52.0 | 64.2 |
| 1 0 0 | 7.1362 | 12.39 | 2 | 61.7 | 4.2 | 32.5 | 22.1 |
| 1 0 1 | 6.5559 | 13.50 | 2 | 85.6 | 6.7 | 46.7 | 38.5 |
| 1 1 1 | 6.4839 | 13.65 | 2 | 98.2 | 8.7 | 4.4 | 0.3 |
| 0 0 2 | 6.3508 | 13.93 | 2 | 164.6 | 23.3 | 46.5 | 35.9 |
| 1 1 0 | 6.2621 | 14.13 | 2 | 226.3 | 42.9 | 53.0 | 45.3 |
| 0 1 −1 | 5.9776 | 14.81 | 2 | 119.0 | 10.8 | 39.7 | 23.2 |
| 1 0 −1 | 5.9335 | 14.92 | 2 | 161.5 | 19.6 | 57.1 | 47.3 |
| 0 1 2 | 5.7216 | 15.47 | 2 | 306.0 | 65.2 | 54.0 | 39.4 |
| 1 0 2 | 5.0447 | 17.57 | 2 | 78.7 | 3.3 | 33.2 | 11.6 |
| 1 0 −2 | 4.4916 | 19.75 | 2 | 221.3 | 20.6 | 18.9 | 3.0 |
| 0 1 −2 | 4.3884 | 20.22 | 2 | 170.2 | 11.6 | 33.6 | 9.0 |
| 0 0 3 | 4.2338 | 20.97 | 2 | 211.5 | 16.7 | 46.0 | 15.8 |
| 1 2 1 | 4.1816 | 21.23 | 2 | 256.5 | 23.9 | 47.5 | 16.4 |
| 0 2 1 | 4.0397 | 21.99 | 2 | 115.2 | 4.5 | 32.7 | 7.3 |
| 1 2 2 | 3.9991 | 22.21 | 2 | 303.0 | 30.4 | 57.5 | 22.0 |
| 1 2 0 | 3.9451 | 22.52 | 2 | 364.6 | 42.7 | 65.4 | 27.8 |
| −1 1 2 | 3.8955 | 22.81 | 2 | 275.5 | 23.7 | 35.3 | 7.9 |
| 0 2 2 | 3.8019 | 23.38 | 2 | 449.5 | 60.0 | 90.1 | 49.0 |
| 2 1 1 | 3.7918 | 23.44 | 2 | 189.0 | 10.6 | 28.3 | 4.8 |
| 2 0 1 | 3.5442 | 25.11 | 2 | 242.1 | 15.0 | 62.0 | 20.2 |
| 1 2 3 | 3.5298 | 25.21 | 2 | 414.3 | 43.5 | 100.2 | 52.5 |
| 1 0 −3 | 3.4684 | 25.66 | 2 | 86.7 | 1.8 | 44.0 | 9.7 |
| 1 2 −1 | 3.4563 | 25.75 | 2 | 257.4 | 16.1 | 58.2 | 17.0 |
| 0 1 −3 | 3.3659 | 26.46 | 2 | 584.0 | 78.1 | 113.3 | 61.1 |
| 2 0 2 | 3.2779 | 27.18 | 2 | 406.0 | 35.7 | 77.2 | 27.0 |
| −1 1 3 | 3.2597 | 27.34 | 2 | 512.5 | 56.1 | 122.2 | 66.8 |
| 0 1 4 | 3.2575 | 27.36 | 2 | 284.0 | 17.2 | 64.4 | 18.5 |
| 2 1 3 | 3.1915 | 27.93 | 2 | 372.8 | 28.4 | 99.2 | 42.2 |
| 2 2 0 | 3.1310 | 28.48 | 2 | 714.7 | 100.0 | 155.5 | 100.0 |
| 1 −2 0 | 3.0634 | 29.13 | 2 | 494.6 | 45.7 | 121.8 | 58.8 |
| 1 0 4 | 3.0353 | 29.40 | 2 | 281.1 | 14.5 | 42.8 | 7.1 |
| 1 −1 3 | 3.0046 | 29.71 | 2 | 149.4 | 4.0 | 40.7 | 6.3 |
| 0 2 −2 | 2.9888 | 29.87 | 2 | 238.0 | 10.0 | 79.6 | 24.0 |
| 2 0 −2 | 2.9668 | 30.10 | 2 | 376.6 | 24.7 | 95.5 | 34.0 |
| −1 2 2 | 2.9474 | 30.30 | 2 | 210.3 | 7.6 | 41.0 | 6.2 |
| 1 2 −2 | 2.9417 | 30.36 | 2 | 246.3 | 10.4 | 71.6 | 18.8 |
| 2 −1 0 | 2.9343 | 30.44 | 2 | 448.3 | 34.1 | 108.6 | 43.1 |
| 2 0 3 | 2.8998 | 30.81 | 2 | 570.2 | 53.8 | 143.9 | 73.9 |
| 2 1 −2 | 2.8917 | 30.90 | 2 | 355.3 | 20.8 | 105.8 | 39.7 |
| −2 1 1 | 2.8614 | 31.23 | 2 | 308.2 | 15.3 | 70.4 | 17.2 |
| 1 3 2 | 2.8459 | 31.41 | 2 | 435.6 | 30.1 | 95.9 | 31.7 |
| 1 3 1 | 2.8458 | 31.41 | 2 | 206.2 | 6.8 | 47.1 | 7.6 |
| 2 2 −1 | 2.8395 | 31.48 | 2 | 78.6 | 1.0 | 42.9 | 6.3 |
| 1 0 −4 | 2.7833 | 32.13 | 2 | 201.8 | 6.2 | 28.0 | 2.6 |
| 2 1 4 | 2.7620 | 32.39 | 2 | 224.9 | 7.5 | 64.8 | 13.6 |
| 1 3 3 | 2.7130 | 32.99 | 2 | 633.9 | 57.4 | 152.3 | 72.8 |
| 1 3 0 | 2.7128 | 32.99 | 2 | 286.9 | 11.8 | 70.5 | 15.6 |
| 0 1 −4 | 2.7017 | 33.13 | 2 | 417.4 | 24.6 | 93.2 | 27.1 |
| −2 1 2 | 2.6676 | 33.57 | 2 | 213.4 | 6.3 | 54.6 | 9.1 |
| 2 −1 2 | 2.6598 | 33.67 | 2 | 165.2 | 3.7 | 50.3 | 7.6 |
| 0 1 5 | 2.6290 | 34.08 | 2 | 379.6 | 19.2 | 94.9 | 26.6 |
| 1 −2 2 | 2.6029 | 34.43 | 2 | 237.9 | 7.4 | 57.1 | 9.4 |
| 1 2 5 | 2.5572 | 35.06 | 2 | 195.6 | 4.8 | 58.5 | 9.6 |
| 0 2 −3 | 2.5513 | 35.15 | 2 | 282.0 | 9.9 | 59.0 | 9.7 |
| 3 1 1 | 2.5434 | 35.26 | 2 | 228.0 | 6.4 | 64.4 | 11.5 |
| 2 3 0 | 2.4764 | 36.25 | 2 | 290.5 | 9.8 | 48.6 | 6.2 |
| 3 2 2 | 2.4468 | 36.70 | 2 | 288.7 | 9.4 | 64.4 | 10.7 |
| 0 2 5 | 2.4450 | 36.73 | 2 | 200.5 | 4.5 | 51.9 | 6.9 |
| 2 −1 3 | 2.4073 | 37.32 | 2 | 242.3 | 6.4 | 63.3 | 10.0 |
| −1 2 4 | 2.4025 | 37.40 | 2 | 247.3 | 6.6 | 50.8 | 6.4 |
| 3 0 1 | 2.3889 | 37.62 | 2 | 205.5 | 4.5 | 64.3 | 10.2 |
| 2 1 5 | 2.3810 | 37.75 | 2 | 258.0 | 7.1 | 61.6 | 9.3 |
| 3 0 0 | 2.3787 | 37.79 | 2 | 602.7 | 38.5 | 175.6 | 75.4 |
| 2 2 5 | 2.3713 | 37.91 | 2 | 274.5 | 7.9 | 52.1 | 6.6 |
| −1 1 5 | 2.3079 | 38.99 | 2 | 269.1 | 7.2 | 71.6 | 11.9 |
| 2 3 −1 | 2.2916 | 39.28 | 2 | 224.3 | 4.9 | 62.9 | 9.0 |
| 3 0 −1 | 2.2903 | 39.31 | 2 | 280.4 | 7.6 | 50.4 | 5.8 |
| −1 3 1 | 2.2817 | 39.46 | 2 | 317.9 | 9.7 | 72.2 | 11.8 |
| 0 1 −5 | 2.2466 | 40.10 | 2 | 302.1 | 8.5 | 86.5 | 16.5 |
| 2 0 −4 | 2.2458 | 40.12 | 2 | 256.3 | 6.1 | 51.5 | 5.8 |
| 2 −2 1 | 2.2452 | 40.13 | 2 | 284.0 | 7.5 | 57.2 | 7.2 |
| 1 1 6 | 2.2296 | 40.42 | 2 | 299.7 | 8.2 | 73.6 | 11.7 |
| 0 1 6 | 2.1952 | 41.09 | 2 | 182.5 | 2.9 | 54.6 | 6.3 |
| 0 2 −4 | 2.1942 | 41.10 | 2 | 153.1 | 2.1 | 58.9 | 7.3 |
| 2 0 5 | 2.1936 | 41.12 | 2 | 243.1 | 5.2 | 68.0 | 9.7 |
| 1 2 6 | 2.1935 | 41.12 | 2 | 312.2 | 8.6 | 57.8 | 7.0 |
| 2 3 5 | 2.1710 | 41.56 | 2 | 201.5 | 3.5 | 55.8 | 6.4 |
| 2 1 −4 | 2.1570 | 41.85 | 2 | 301.9 | 7.7 | 93.2 | 17.7 |
| 1 4 2 | 2.1452 | 42.09 | 2 | 217.0 | 3.9 | 64.8 | 8.5 |
| 1 1 −5 | 2.1319 | 42.36 | 2 | 216.4 | 3.9 | 76.8 | 11.7 |
| 0 0 6 | 2.1169 | 42.68 | 2 | 401.2 | 13.0 | 106.2 | 22.2 |
| 3 −1 0 | 2.1086 | 42.85 | 2 | 223.3 | 4.0 | 59.5 | 6.9 |
| 2 2 6 | 2.0843 | 43.38 | 2 | 276.3 | 6.0 | 75.3 | 10.8 |
| 2 4 3 | 2.0706 | 43.68 | 2 | 217.1 | 3.6 | 75.9 | 10.9 |
| 1 −2 4 | 2.0488 | 44.17 | 2 | 242.7 | 4.4 | 61.8 | 7.1 |
| 1 4 0 | 2.0395 | 44.38 | 2 | 460.9 | 15.7 | 113.8 | 23.8 |
| 1 4 4 | 2.0253 | 44.71 | 2 | 464.5 | 15.7 | 132.0 | 31.6 |
| 1 3 −3 | 2.0101 | 45.06 | 2 | 335.6 | 8.1 | 88.2 | 13.9 |
| −3 1 2 | 1.9825 | 45.73 | 2 | 292.0 | 5.9 | 73.5 | 9.4 |
| 2 3 6 | 1.9643 | 46.18 | 2 | 326.7 | 7.2 | 61.4 | 6.5 |
| 2 −1 5 | 1.9169 | 47.39 | 2 | 599.8 | 23.0 | 161.4 | 42.7 |
| 3 −1 3 | 1.9118 | 47.52 | 2 | 371.0 | 8.7 | 67.0 | 7.3 |
| 1 2 7 | 1.9063 | 47.67 | 2 | 297.5 | 5.6 | 66.9 | 7.3 |
| 2 1 −5 | 1.8858 | 48.22 | 2 | 572.6 | 20.1 | 145.6 | 33.8 |
| 2 3 −3 | 1.8819 | 48.32 | 2 | 399.6 | 9.8 | 115.3 | 21.1 |
| −1 3 5 | 1.8667 | 48.74 | 2 | 387.6 | 9.0 | 115.4 | 20.8 |
| 4 2 3 | 1.8626 | 48.86 | 2 | 466.7 | 13.0 | 118.6 | 21.9 |
| 1 −3 3 | 1.8395 | 49.51 | 2 | 464.5 | 12.5 | 133.3 | 27.1 |
| 2 1 7 | 1.8131 | 50.28 | 2 | 418.8 | 9.8 | 118.2 | 20.8 |
| 1 0 7 | 1.8096 | 50.39 | 2 | 312.3 | 5.4 | 70.4 | 7.3 |
| 4 3 2 | 1.8036 | 50.57 | 2 | 366.9 | 7.4 | 99.5 | 14.6 |
| 1 3 7 | 1.7978 | 50.74 | 2 | 352.6 | 6.8 | 83.1 | 10.1 |
| 4 0 1 | 1.7957 | 50.80 | 2 | 317.9 | 5.5 | 106.6 | 16.6 |
| 4 1 −1 | 1.7957 | 50.81 | 2 | 272.7 | 4.1 | 96.0 | 13.5 |
| 3 3 6 | 1.7954 | 50.81 | 2 | 342.1 | 6.4 | 103.8 | 15.7 |
| 4 3 3 | 1.7900 | 50.98 | 2 | 195.0 | 2.1 | 69.6 | 7.0 |
| −1 4 2 | 1.7897 | 50.99 | 2 | 461.3 | 11.5 | 120.9 | 21.2 |
| 3 1 −4 | 1.7879 | 51.04 | 2 | 256.2 | 3.5 | 86.6 | 10.9 |
| −2 3 3 | 1.7872 | 51.06 | 2 | 359.2 | 7.0 | 102.8 | 15.3 |
| 4 0 0 | 1.7840 | 51.16 | 2 | 364.1 | 7.1 | 107.8 | 16.8 |
| 3 −1 4 | 1.7828 | 51.20 | 2 | 430.6 | 9.9 | 118.1 | 20.1 |
| 3 −2 1 | 1.7813 | 51.24 | 2 | 270.0 | 3.9 | 68.6 | 6.8 |
| −1 4 3 | 1.7558 | 52.04 | 2 | 321.2 | 5.3 | 98.7 | 13.7 |
| −3 2 2 | 1.7547 | 52.08 | 2 | 470.9 | 11.4 | 118.7 | 19.7 |
| 4 3 4 | 1.7430 | 52.46 | 2 | 285.4 | 4.1 | 81.1 | 9.1 |
| −1 1 7 | 1.7383 | 52.61 | 2 | 432.8 | 9.4 | 126.7 | 22.1 |
| 4 3 0 | 1.7271 | 52.97 | 2 | 259.1 | 3.3 | 77.5 | 8.2 |
| 3 −2 2 | 1.7233 | 53.10 | 2 | 176.0 | 1.5 | 70.6 | 6.8 |
| 4 1 −2 | 1.7041 | 53.75 | 2 | 362.4 | 6.3 | 84.1 | 9.4 |
| 4 2 5 | 1.7013 | 53.84 | 2 | 356.0 | 6.1 | 96.6 | 12.4 |
| 3 2 −4 | 1.6860 | 54.37 | 2 | 331.5 | 5.1 | 96.9 | 12.3 |
| 3 0 6 | 1.6816 | 54.53 | 2 | 234.6 | 2.6 | 85.2 | 9.5 |
| 1 2 8 | 1.6786 | 54.63 | 2 | 166.7 | 1.3 | 67.6 | 5.9 |
| 3 3 −3 | 1.6748 | 54.77 | 2 | 219.7 | 2.2 | 74.1 | 7.1 |
| 0 1 −7 | 1.6723 | 54.86 | 2 | 287.9 | 3.8 | 91.2 | 10.7 |
| 3 5 2 | 1.6115 | 57.11 | 2 | 337.2 | 4.8 | 118.5 | 17.0 |
| 1 −4 2 | 1.6066 | 57.30 | 2 | 299.3 | 3.7 | 78.7 | 7.4 |
| −3 1 5 | 1.5979 | 57.64 | 2 | 219.0 | 2.0 | 83.7 | 8.3 |
| 2 4 −3 | 1.5965 | 57.70 | 2 | 191.6 | 1.5 | 74.2 | 6.5 |
| −1 3 7 | 1.5640 | 59.01 | 2 | 307.8 | 3.7 | 79.0 | 7.2 |
| 3 4 7 | 1.5560 | 59.34 | 2 | 358.9 | 4.9 | 116.8 | 15.6 |
| −2 1 7 | 1.5460 | 59.77 | 2 | 378.3 | 5.4 | 123.1 | 17.1 |
| 3 5 0 | 1.5265 | 60.61 | 2 | 215.1 | 1.7 | 78.7 | 6.8 |
| 2 −3 4 | 1.5201 | 60.89 | 2 | 242.8 | 2.1 | 96.2 | 10.1 |
| 1 4 8 | 1.4982 | 61.88 | 2 | 268.2 | 2.5 | 92.1 | 9.1 |
| 3 1 8 | 1.4845 | 62.51 | 2 | 187.8 | 1.2 | 81.4 | 7.0 |
| 2 2 9 | 1.4718 | 63.12 | 2 | 226.1 | 1.7 | 82.6 | 7.1 |
| 5 2 −1 | 1.4424 | 64.56 | 2 | 264.9 | 2.2 | 88.0 | 7.8 |
| 5 1 4 | 1.4420 | 64.58 | 2 | 309.5 | 3.0 | 103.2 | 10.7 |
| −1 5 4 | 1.4342 | 64.97 | 2 | 209.3 | 1.4 | 77.6 | 6.0 |
| 1 6 2 | 1.4091 | 66.27 | 2 | 212.9 | 1.4 | 86.4 | 7.2 |
| 1 −5 1 | 1.3949 | 67.04 | 2 | 334.8 | 3.3 | 104.0 | 10.3 |
| 5 1 −2 | 1.3926 | 67.17 | 2 | 221.3 | 1.4 | 82.3 | 6.4 |
| 1 5 −3 | 1.3848 | 67.59 | 2 | 264.8 | 2.0 | 94.0 | 8.3 |
| 5 4 5 | 1.3784 | 67.95 | 2 | 206.1 | 1.2 | 79.5 | 5.9 |
| 0 5 7 | 1.3766 | 68.05 | 2 | 237.6 | 1.6 | 84.2 | 6.6 |
| −2 2 8 | 1.3622 | 68.87 | 2 | 255.3 | 1.8 | 86.3 | 6.9 |
| 1 2 10 | 1.3465 | 69.79 | 2 | 216.4 | 1.3 | 87.6 | 6.9 |

### Ordering F3-21

DFT's static cell, in P1, has a = 9.292, b = 13.104 and c = 13.316 Å, with α = 71.2°, β = 83.5° and γ = 83.1°. The thermal strain comes from the learned potential's phonons in twelve strained cells. To first order it is the elastic compliance times Σ E·γ/V, where E is a mode's energy with its zero-point part, γ its Grüneisen tensor and V the volume. At 300 K that gives 0.62%, 1.23% and 1.22% along a, b and c. The cell then has a = 9.350, b = 13.266 and c = 13.479 Å, with α = 71.1°, β = 83.2° and γ = 82.7°, which is 2.9% larger in volume. The fractional coordinates are left as DFT's.

#### Thermal motion

An atom of mass m has U = Σ E·e·e*/(m·ω²), averaged over the mesh's wave vectors and summed over the branches, where E is a mode's energy with its zero-point part and e the atom's part of its eigenvector. These come from the learned potential's harmonic phonons, on a mesh of 8×6×6. A finite mesh misses a little of the longest waves' motion. At 300 K the distinct sites have the following, in Å², with B = 8π²U for the mean.

| Element and Wyckoff letter | x | y | z | Least U | Middle | Greatest | Mean U | B |
| --- | --- | --- | --- | --- | --- | --- | --- | --- |
| O a | 0.9641 | 0.8122 | 0.2592 | 0.0221 | 0.0245 | 0.0317 | 0.0261 | 2.06 |
| O a | 0.0378 | 0.1895 | 0.7414 | 0.0220 | 0.0242 | 0.0320 | 0.0261 | 2.06 |
| Ag a | 0.2596 | 0.6512 | 0.2432 | 0.0315 | 0.0568 | 0.0979 | 0.0621 | 4.90 |
| Ag a | 0.7450 | 0.3541 | 0.7567 | 0.0318 | 0.0552 | 0.1096 | 0.0655 | 5.18 |
| Cr a | 0.0931 | 0.2623 | 0.5910 | 0.0212 | 0.0225 | 0.0261 | 0.0233 | 1.84 |
| Al a | 0.1131 | 0.2498 | 0.8211 | 0.0222 | 0.0301 | 0.0323 | 0.0282 | 2.23 |
| Cr a | 0.9074 | 0.7370 | 0.4088 | 0.0215 | 0.0225 | 0.0262 | 0.0234 | 1.85 |
| Ga a | 0.8840 | 0.7484 | 0.1744 | 0.0224 | 0.0310 | 0.0331 | 0.0288 | 2.28 |
| Al a | 0.0762 | 0.9120 | 0.2528 | 0.0205 | 0.0257 | 0.0397 | 0.0286 | 2.26 |
| Ga a | 0.9170 | 0.0846 | 0.7488 | 0.0205 | 0.0260 | 0.0409 | 0.0292 | 2.30 |
| Br a | 0.7972 | 0.6103 | 0.3330 | 0.0213 | 0.0338 | 0.0632 | 0.0394 | 3.11 |
| Br a | 0.9310 | 0.3293 | 0.9112 | 0.0271 | 0.0413 | 0.0838 | 0.0507 | 4.00 |
| Br a | 0.7900 | 0.6425 | 0.9158 | 0.0270 | 0.0428 | 0.0676 | 0.0458 | 3.62 |
| Br a | 0.8349 | 0.6506 | 0.6013 | 0.0220 | 0.0289 | 0.0462 | 0.0324 | 2.56 |
| Br a | 0.2104 | 0.3584 | 0.0846 | 0.0269 | 0.0431 | 0.0683 | 0.0461 | 3.64 |
| Br a | 0.2029 | 0.3884 | 0.6683 | 0.0212 | 0.0334 | 0.0616 | 0.0387 | 3.06 |
| Br a | 0.1653 | 0.3490 | 0.3987 | 0.0218 | 0.0287 | 0.0460 | 0.0322 | 2.54 |
| Br a | 0.0737 | 0.6682 | 0.0884 | 0.0271 | 0.0409 | 0.0835 | 0.0505 | 3.99 |
| Br a | 0.0025 | 0.9150 | 0.8555 | 0.0276 | 0.0314 | 0.0876 | 0.0489 | 3.86 |
| Br a | 0.9757 | 0.1078 | 0.5624 | 0.0210 | 0.0416 | 0.0553 | 0.0393 | 3.10 |
| Br a | 0.1373 | 0.6209 | 0.4342 | 0.0244 | 0.0400 | 0.0569 | 0.0404 | 3.19 |
| Br a | 0.9986 | 0.0820 | 0.1476 | 0.0274 | 0.0311 | 0.0862 | 0.0482 | 3.81 |
| Br a | 0.1780 | 0.6292 | 0.7958 | 0.0222 | 0.0466 | 0.0971 | 0.0553 | 4.37 |
| Br a | 0.8621 | 0.3775 | 0.5656 | 0.0244 | 0.0395 | 0.0563 | 0.0401 | 3.16 |
| Br a | 0.0263 | 0.8916 | 0.4367 | 0.0210 | 0.0417 | 0.0556 | 0.0394 | 3.11 |
| Br a | 0.8226 | 0.3705 | 0.2047 | 0.0222 | 0.0467 | 0.0977 | 0.0555 | 4.38 |
| O a | 0.4624 | 0.3106 | 0.2590 | 0.0222 | 0.0241 | 0.0319 | 0.0261 | 2.06 |
| O a | 0.5382 | 0.6896 | 0.7410 | 0.0220 | 0.0242 | 0.0320 | 0.0261 | 2.06 |
| Ag a | 0.7558 | 0.1454 | 0.2437 | 0.0316 | 0.0560 | 0.1072 | 0.0649 | 5.13 |
| Ag a | 0.2439 | 0.8537 | 0.7562 | 0.0317 | 0.0549 | 0.1074 | 0.0647 | 5.11 |
| Cr a | 0.5931 | 0.7627 | 0.5905 | 0.0213 | 0.0224 | 0.0262 | 0.0233 | 1.84 |
| Al a | 0.6131 | 0.7501 | 0.8206 | 0.0222 | 0.0298 | 0.0325 | 0.0282 | 2.22 |
| Cr a | 0.4074 | 0.2373 | 0.4094 | 0.0212 | 0.0225 | 0.0261 | 0.0233 | 1.84 |
| Al a | 0.3873 | 0.2503 | 0.1794 | 0.0221 | 0.0302 | 0.0324 | 0.0282 | 2.23 |
| Ga a | 0.5836 | 0.4152 | 0.2521 | 0.0206 | 0.0259 | 0.0405 | 0.0290 | 2.29 |
| Ga a | 0.4172 | 0.5848 | 0.7483 | 0.0205 | 0.0259 | 0.0406 | 0.0290 | 2.29 |
| Br a | 0.2985 | 0.1112 | 0.3318 | 0.0212 | 0.0339 | 0.0621 | 0.0390 | 3.08 |
| Br a | 0.4303 | 0.8287 | 0.9112 | 0.0271 | 0.0400 | 0.0819 | 0.0497 | 3.92 |
| Br a | 0.2894 | 0.1413 | 0.9161 | 0.0270 | 0.0434 | 0.0669 | 0.0458 | 3.61 |
| Br a | 0.3350 | 0.1503 | 0.6018 | 0.0218 | 0.0288 | 0.0456 | 0.0321 | 2.53 |
| Br a | 0.7063 | 0.8623 | 0.0826 | 0.0274 | 0.0442 | 0.0681 | 0.0466 | 3.68 |
| Br a | 0.7027 | 0.8888 | 0.6681 | 0.0211 | 0.0336 | 0.0622 | 0.0390 | 3.08 |
| Br a | 0.6655 | 0.8493 | 0.3981 | 0.0220 | 0.0288 | 0.0462 | 0.0323 | 2.55 |
| Br a | 0.5698 | 0.1719 | 0.0884 | 0.0268 | 0.0405 | 0.0830 | 0.0501 | 3.96 |
| Br a | 0.5022 | 0.4151 | 0.8546 | 0.0275 | 0.0317 | 0.0873 | 0.0488 | 3.86 |
| Br a | 0.4751 | 0.6087 | 0.5617 | 0.0210 | 0.0412 | 0.0559 | 0.0394 | 3.11 |
| Br a | 0.6385 | 0.1224 | 0.4346 | 0.0244 | 0.0398 | 0.0562 | 0.0401 | 3.17 |
| Br a | 0.4996 | 0.5854 | 0.1457 | 0.0275 | 0.0310 | 0.0863 | 0.0483 | 3.81 |
| Br a | 0.6777 | 0.1290 | 0.7960 | 0.0222 | 0.0465 | 0.0962 | 0.0550 | 4.34 |
| Br a | 0.3623 | 0.8779 | 0.5654 | 0.0245 | 0.0397 | 0.0558 | 0.0400 | 3.16 |
| Br a | 0.5245 | 0.3916 | 0.4385 | 0.0209 | 0.0412 | 0.0548 | 0.0390 | 3.08 |
| Br a | 0.3152 | 0.8738 | 0.2040 | 0.0219 | 0.0469 | 0.1001 | 0.0563 | 4.45 |

| T (K) | Mean U of O | Mean U of Ag | Mean U of Cr | Mean U of Al | Mean U of Ga | Mean U of Br |
| --- | --- | --- | --- | --- | --- | --- |
| 0 | 0.0037 | 0.0040 | 0.0022 | 0.0031 | 0.0024 | 0.0034 |
| 100 | 0.0101 | 0.0218 | 0.0083 | 0.0103 | 0.0101 | 0.0151 |
| 200 | 0.0179 | 0.0430 | 0.0157 | 0.0192 | 0.0195 | 0.0294 |
| 300 | 0.0261 | 0.0643 | 0.0233 | 0.0283 | 0.0290 | 0.0439 |
| 400 | 0.0344 | 0.0857 | 0.0309 | 0.0375 | 0.0386 | 0.0584 |
| 600 | 0.0511 | 0.1284 | 0.0463 | 0.0559 | 0.0577 | 0.0875 |
| 900 | 0.0762 | 0.1926 | 0.0693 | 0.0837 | 0.0865 | 0.1312 |

#### The strongest X-ray line, worked through

For 0 4 0, d = 3.1238 Å, so 2θ = 28.55° and sin θ/λ = 0.1601 per Å. Each element's sum is over its atoms in the calculated cell of 52, and holds their phases and thermal factors.

| Element | f (electrons) | Sum, real part | Imaginary part |
| --- | --- | --- | --- |
| O | 6.30 | 0.149 | 0.001 |
| Ag | 40.56 | −2.862 | −0.087 |
| Cr | 19.66 | 3.621 | −0.017 |
| Al | 9.85 | 2.243 | −0.756 |
| Ga | 26.38 | −0.575 | 0.769 |
| Br | 29.61 | −23.795 | −0.029 |

Adding f times each sum gives |F| = 741.6 electrons. The line's strength is |F|² times the number of equivalent reflections, 2, times the Lorentz and polarisation factor (1 + cos²2θ)/(sin²θ·cos θ) = 30.1. Neutrons have the same form without the factor 1 + cos²2θ.

#### Lines

From 2θ = 3.1° to 70°, 405 distinct reflections reach 1% of the strongest for X-rays or for neutrons. These are the 150 strongest. Reflections that overlap are listed apart.

| h k l | d (Å) | 2θ (°) | Equivalents | X-ray F (electrons) | X-ray strength (strongest = 100) | Neutron F (fm) | Neutron strength (strongest = 100) |
| --- | --- | --- | --- | --- | --- | --- | --- |
| 0 0 1 | 12.7080 | 6.95 | 2 | 118.1 | 45.7 | 19.6 | 23.7 |
| 1 1 0 | 7.7889 | 11.35 | 2 | 66.5 | 5.4 | 10.1 | 2.4 |
| 1 1 1 | 7.6001 | 11.63 | 2 | 219.0 | 55.6 | 51.1 | 58.1 |
| 1 −1 0 | 7.1173 | 12.43 | 2 | 33.8 | 1.2 | 29.9 | 17.4 |
| −1 1 1 | 6.5375 | 13.53 | 2 | 77.6 | 5.1 | 45.6 | 34.2 |
| 0 2 1 | 6.4667 | 13.68 | 2 | 80.4 | 5.4 | 9.7 | 1.5 |
| 0 0 2 | 6.3540 | 13.93 | 2 | 170.3 | 23.4 | 47.9 | 35.8 |
| 0 2 0 | 6.2476 | 14.16 | 2 | 196.4 | 30.0 | 47.2 | 33.5 |
| 1 1 −1 | 5.9720 | 14.82 | 2 | 104.9 | 7.8 | 36.3 | 18.2 |
| 1 −1 1 | 5.9267 | 14.94 | 2 | 160.3 | 17.9 | 57.4 | 44.7 |
| 1 1 2 | 5.7235 | 15.47 | 2 | 334.7 | 72.8 | 60.4 | 46.1 |
| −1 1 2 | 5.0354 | 17.60 | 2 | 63.1 | 2.0 | 33.0 | 10.7 |
| 1 −1 2 | 4.4910 | 19.75 | 2 | 230.6 | 20.9 | 20.5 | 3.3 |
| 1 1 −2 | 4.3862 | 20.23 | 2 | 174.8 | 11.4 | 34.6 | 8.9 |
| 0 0 3 | 4.2360 | 20.95 | 2 | 192.5 | 12.9 | 41.8 | 12.2 |
| 1 3 1 | 4.1741 | 21.27 | 2 | 225.0 | 17.1 | 40.9 | 11.4 |
| 1 3 2 | 3.9933 | 22.24 | 2 | 299.4 | 27.6 | 56.1 | 19.6 |
| 1 3 0 | 3.9386 | 22.56 | 2 | 370.6 | 41.0 | 66.3 | 26.7 |
| 2 2 0 | 3.8944 | 22.82 | 2 | 136.0 | 5.4 | 14.7 | 1.3 |
| 2 0 2 | 3.8942 | 22.82 | 2 | 261.8 | 20.0 | 32.5 | 6.2 |
| 2 2 2 | 3.8000 | 23.39 | 2 | 446.1 | 55.1 | 89.8 | 45.5 |
| −1 3 1 | 3.7797 | 23.52 | 2 | 214.1 | 12.6 | 34.1 | 6.5 |
| 2 0 −2 | 3.5978 | 24.73 | 2 | 152.3 | 5.7 | 6.3 | 0.2 |
| −2 2 1 | 3.5336 | 25.18 | 2 | 248.7 | 14.7 | 63.4 | 19.7 |
| 1 3 3 | 3.5265 | 25.23 | 2 | 422.0 | 42.1 | 101.2 | 50.0 |
| 1 −1 3 | 3.4694 | 25.66 | 2 | 100.2 | 2.3 | 48.5 | 11.1 |
| 1 3 −1 | 3.4520 | 25.79 | 2 | 222.7 | 11.2 | 50.7 | 12.1 |
| 1 1 −3 | 3.3652 | 26.46 | 2 | 587.4 | 73.7 | 114.3 | 58.2 |
| −2 2 2 | 3.2687 | 27.26 | 2 | 407.4 | 33.3 | 77.8 | 25.5 |
| 2 0 3 | 3.2603 | 27.33 | 2 | 494.6 | 48.8 | 118.5 | 58.8 |
| 1 1 4 | 3.2598 | 27.34 | 2 | 298.6 | 17.8 | 67.7 | 19.2 |
| −1 3 3 | 3.1836 | 28.00 | 2 | 345.4 | 22.6 | 92.8 | 34.4 |
| 0 4 0 | 3.1238 | 28.55 | 2 | 741.6 | 100.0 | 161.1 | 100.0 |
| 3 1 0 | 3.0587 | 29.17 | 2 | 513.6 | 45.8 | 125.5 | 58.2 |
| −1 1 4 | 3.0334 | 29.42 | 2 | 251.1 | 10.8 | 35.9 | 4.7 |
| 2 2 −2 | 2.9860 | 29.90 | 2 | 220.7 | 8.0 | 75.0 | 19.9 |
| 2 −2 2 | 2.9634 | 30.13 | 2 | 394.0 | 25.2 | 99.6 | 34.5 |
| 3 1 2 | 2.9453 | 30.32 | 2 | 188.3 | 5.7 | 36.3 | 4.5 |
| 1 3 −2 | 2.9392 | 30.39 | 2 | 229.0 | 8.3 | 67.8 | 15.7 |
| 3 −1 0 | 2.9278 | 30.51 | 2 | 422.5 | 28.2 | 102.5 | 35.8 |
| −2 2 3 | 2.8930 | 30.88 | 2 | 586.5 | 52.9 | 147.9 | 72.7 |
| 1 −3 2 | 2.8883 | 30.94 | 2 | 349.3 | 18.7 | 103.9 | 35.8 |
| 3 −1 1 | 2.8565 | 31.29 | 2 | 344.5 | 17.7 | 78.8 | 20.1 |
| 2 4 2 | 2.8421 | 31.45 | 2 | 461.9 | 31.5 | 102.3 | 33.6 |
| 2 4 1 | 2.8416 | 31.46 | 2 | 217.5 | 7.0 | 49.1 | 7.7 |
| 1 −1 4 | 2.7847 | 32.12 | 2 | 208.8 | 6.2 | 29.9 | 2.8 |
| −1 3 4 | 2.7568 | 32.45 | 2 | 253.9 | 8.9 | 71.2 | 15.4 |
| 2 4 3 | 2.7103 | 33.02 | 2 | 611.7 | 49.8 | 147.7 | 64.0 |
| 2 4 0 | 2.7089 | 33.04 | 2 | 293.2 | 11.4 | 72.1 | 15.2 |
| 1 1 −4 | 2.7016 | 33.13 | 2 | 415.8 | 22.8 | 92.8 | 25.1 |
| 3 −1 2 | 2.6646 | 33.61 | 2 | 209.1 | 5.6 | 53.6 | 8.1 |
| 0 2 5 | 2.6637 | 33.62 | 2 | 67.8 | 0.6 | 45.7 | 5.9 |
| 1 1 5 | 2.6309 | 34.05 | 2 | 395.6 | 19.5 | 98.4 | 26.9 |
| 3 1 −2 | 2.5991 | 34.48 | 2 | 211.6 | 5.4 | 51.4 | 7.2 |
| 1 3 5 | 2.5568 | 35.07 | 2 | 199.5 | 4.6 | 58.7 | 9.0 |
| 2 2 −3 | 2.5495 | 35.17 | 2 | 285.8 | 9.5 | 59.2 | 9.2 |
| −2 4 1 | 2.5354 | 35.37 | 2 | 209.9 | 5.0 | 60.9 | 9.6 |
| 1 5 0 | 2.4717 | 36.32 | 2 | 286.7 | 8.9 | 47.1 | 5.5 |
| −1 5 2 | 2.4392 | 36.82 | 2 | 275.2 | 7.9 | 61.6 | 9.1 |
| 3 1 4 | 2.4029 | 37.40 | 2 | 242.2 | 5.9 | 50.4 | 5.9 |
| −3 1 3 | 2.4024 | 37.40 | 2 | 240.2 | 5.8 | 62.4 | 9.1 |
| −3 3 1 | 2.3819 | 37.74 | 2 | 180.6 | 3.2 | 58.8 | 7.9 |
| −1 3 5 | 2.3777 | 37.81 | 2 | 260.6 | 6.7 | 62.2 | 8.8 |
| 3 −3 0 | 2.3724 | 37.89 | 2 | 601.5 | 35.6 | 175.8 | 70.4 |
| 0 4 5 | 2.3682 | 37.96 | 2 | 264.4 | 6.9 | 50.2 | 5.7 |
| 2 0 5 | 2.3094 | 38.97 | 2 | 271.5 | 6.8 | 71.6 | 11.1 |
| 1 5 −1 | 2.2879 | 39.35 | 2 | 212.3 | 4.1 | 61.5 | 8.0 |
| 3 −3 1 | 2.2853 | 39.40 | 2 | 295.1 | 7.9 | 54.3 | 6.3 |
| 4 2 1 | 2.2789 | 39.51 | 2 | 347.5 | 10.8 | 80.2 | 13.6 |
| 1 1 −5 | 2.2467 | 40.10 | 2 | 301.3 | 7.9 | 86.5 | 15.4 |
| 4 0 −1 | 2.2407 | 40.21 | 2 | 298.1 | 7.7 | 60.4 | 7.5 |
| 0 2 6 | 2.2297 | 40.42 | 2 | 301.1 | 7.7 | 74.8 | 11.3 |
| 1 1 6 | 2.1967 | 41.06 | 2 | 179.0 | 2.6 | 53.7 | 5.7 |
| 1 3 6 | 2.1936 | 41.12 | 2 | 327.3 | 8.8 | 60.9 | 7.3 |
| −2 2 5 | 2.1904 | 41.18 | 2 | 269.2 | 5.9 | 74.7 | 11.0 |
| 1 −3 4 | 2.1564 | 41.86 | 2 | 299.1 | 7.1 | 92.5 | 16.3 |
| 3 5 2 | 2.1425 | 42.14 | 2 | 226.1 | 4.0 | 67.2 | 8.5 |
| 0 2 −5 | 2.1324 | 42.35 | 2 | 217.7 | 3.6 | 77.4 | 11.2 |
| 0 0 6 | 2.1180 | 42.65 | 2 | 431.5 | 14.1 | 114.0 | 24.0 |
| 0 4 6 | 2.0823 | 43.42 | 2 | 273.6 | 5.4 | 74.0 | 9.8 |
| 2 6 3 | 2.0672 | 43.76 | 2 | 219.2 | 3.4 | 77.4 | 10.6 |
| 3 1 −4 | 2.0467 | 44.22 | 2 | 238.5 | 4.0 | 61.5 | 6.6 |
| 3 5 0 | 2.0368 | 44.44 | 2 | 444.2 | 13.6 | 109.4 | 20.5 |
| 3 5 4 | 2.0237 | 44.75 | 2 | 455.1 | 14.1 | 129.7 | 28.5 |
| 2 4 −3 | 2.0085 | 45.10 | 2 | 314.6 | 6.6 | 82.9 | 11.5 |
| 4 −2 2 | 1.9794 | 45.80 | 2 | 311.0 | 6.2 | 78.3 | 10.0 |
| 1 5 6 | 1.9625 | 46.22 | 2 | 333.7 | 7.0 | 63.8 | 6.5 |
| −3 1 5 | 1.9142 | 47.46 | 2 | 592.2 | 20.9 | 159.1 | 38.8 |
| −4 2 3 | 1.9070 | 47.65 | 2 | 380.2 | 8.5 | 70.0 | 7.5 |
| 1 3 7 | 1.9067 | 47.66 | 2 | 293.6 | 5.1 | 66.4 | 6.7 |
| 1 7 2 | 1.8871 | 48.18 | 2 | 208.8 | 2.5 | 64.6 | 6.2 |
| 1 −3 5 | 1.8857 | 48.22 | 2 | 565.5 | 18.3 | 143.7 | 30.8 |
| 1 5 −3 | 1.8801 | 48.37 | 2 | 393.6 | 8.8 | 115.1 | 19.7 |
| 4 2 5 | 1.8668 | 48.74 | 2 | 367.7 | 7.6 | 109.6 | 17.6 |
| −2 6 3 | 1.8567 | 49.02 | 2 | 482.7 | 12.9 | 122.1 | 21.6 |
| 4 2 −3 | 1.8371 | 49.58 | 2 | 461.0 | 11.4 | 132.9 | 25.1 |
| −1 3 7 | 1.8118 | 50.32 | 2 | 410.8 | 8.8 | 116.1 | 18.7 |
| −1 1 7 | 1.8095 | 50.39 | 2 | 294.4 | 4.5 | 65.3 | 5.9 |
| −1 7 2 | 1.7982 | 50.73 | 2 | 365.9 | 6.8 | 101.0 | 14.0 |
| 2 4 7 | 1.7980 | 50.73 | 2 | 380.3 | 7.4 | 89.8 | 11.0 |
| 0 6 6 | 1.7922 | 50.91 | 2 | 302.4 | 4.6 | 93.6 | 11.9 |
| 3 −5 1 | 1.7914 | 50.94 | 2 | 291.5 | 4.3 | 100.5 | 13.7 |
| −4 4 1 | 1.7905 | 50.96 | 2 | 320.1 | 5.2 | 106.7 | 15.5 |
| 5 3 2 | 1.7879 | 51.04 | 2 | 484.3 | 11.8 | 126.9 | 21.8 |
| 2 −4 4 | 1.7866 | 51.08 | 2 | 253.8 | 3.2 | 86.2 | 10.1 |
| 5 1 3 | 1.7856 | 51.11 | 2 | 348.3 | 6.1 | 99.2 | 13.3 |
| −1 7 3 | 1.7846 | 51.14 | 2 | 184.9 | 1.7 | 66.6 | 6.0 |
| 1 7 0 | 1.7842 | 51.16 | 2 | 186.1 | 1.7 | 66.8 | 6.0 |
| 4 −4 0 | 1.7793 | 51.31 | 2 | 347.4 | 6.0 | 103.0 | 14.3 |
| −4 2 4 | 1.7787 | 51.32 | 2 | 424.5 | 9.0 | 116.5 | 18.2 |
| −5 1 1 | 1.7774 | 51.37 | 2 | 255.7 | 3.2 | 65.5 | 5.8 |
| 5 3 3 | 1.7544 | 52.09 | 2 | 325.2 | 5.1 | 100.3 | 13.2 |
| 5 −1 2 | 1.7521 | 52.16 | 2 | 465.9 | 10.4 | 117.2 | 18.0 |
| 2 0 7 | 1.7396 | 52.57 | 2 | 430.8 | 8.7 | 125.7 | 20.4 |
| −1 7 4 | 1.7379 | 52.62 | 2 | 275.6 | 3.6 | 76.9 | 7.6 |
| 4 −2 4 | 1.7303 | 52.87 | 2 | 222.0 | 2.3 | 65.1 | 5.4 |
| 1 −7 0 | 1.7227 | 53.12 | 2 | 247.1 | 2.8 | 75.7 | 7.3 |
| −5 1 2 | 1.7194 | 53.23 | 2 | 167.4 | 1.3 | 68.1 | 5.9 |
| 3 −5 2 | 1.7008 | 53.86 | 2 | 359.5 | 5.8 | 83.2 | 8.6 |
| −2 6 5 | 1.6966 | 54.01 | 2 | 364.6 | 5.9 | 98.3 | 12.0 |
| 1 −5 4 | 1.6846 | 54.42 | 2 | 324.9 | 4.6 | 95.5 | 11.1 |
| −3 3 6 | 1.6785 | 54.64 | 2 | 247.8 | 2.6 | 89.5 | 9.7 |
| 0 6 −3 | 1.6727 | 54.84 | 2 | 209.4 | 1.9 | 70.8 | 6.1 |
| 1 1 −7 | 1.6726 | 54.84 | 2 | 297.6 | 3.8 | 94.0 | 10.7 |
| 4 4 6 | 1.6714 | 54.89 | 2 | 149.8 | 1.0 | 67.6 | 5.5 |
| −3 5 5 | 1.6502 | 55.65 | 2 | 203.0 | 1.7 | 70.0 | 5.8 |
| 3 5 −3 | 1.6468 | 55.78 | 2 | 192.5 | 1.5 | 69.6 | 5.7 |
| 2 4 −5 | 1.6133 | 57.04 | 2 | 268.4 | 2.8 | 72.2 | 5.9 |
| 2 8 2 | 1.6083 | 57.23 | 2 | 349.0 | 4.7 | 120.8 | 16.5 |
| 5 3 −2 | 1.6044 | 57.39 | 2 | 304.9 | 3.6 | 80.7 | 7.3 |
| 4 −2 5 | 1.5972 | 57.67 | 2 | 221.3 | 1.9 | 84.3 | 7.9 |
| 2 6 −3 | 1.5948 | 57.76 | 2 | 195.8 | 1.5 | 76.2 | 6.5 |
| 4 2 7 | 1.5647 | 58.98 | 2 | 320.2 | 3.7 | 82.8 | 7.4 |
| 1 7 7 | 1.5539 | 59.44 | 2 | 350.5 | 4.4 | 114.5 | 14.0 |
| 3 −1 7 | 1.5467 | 59.74 | 2 | 381.3 | 5.1 | 123.8 | 16.2 |
| 2 8 0 | 1.5238 | 60.73 | 2 | 233.2 | 1.8 | 83.1 | 7.1 |
| 5 1 −4 | 1.5178 | 61.00 | 2 | 239.0 | 1.9 | 95.5 | 9.3 |
| 3 5 8 | 1.4983 | 61.88 | 2 | 268.9 | 2.4 | 93.2 | 8.7 |
| −2 4 8 | 1.4827 | 62.60 | 2 | 189.2 | 1.1 | 81.5 | 6.5 |
| 0 4 9 | 1.4714 | 63.14 | 2 | 214.4 | 1.4 | 78.4 | 6.0 |
| 3 −7 1 | 1.4389 | 64.74 | 2 | 255.2 | 1.9 | 85.2 | 6.8 |
| −4 6 4 | 1.4375 | 64.80 | 2 | 300.5 | 2.7 | 101.6 | 9.7 |
| 5 7 2 | 1.4074 | 66.37 | 2 | 206.6 | 1.2 | 83.6 | 6.3 |
| 6 4 −1 | 1.3930 | 67.14 | 2 | 328.1 | 2.9 | 102.1 | 9.3 |
| 4 −6 2 | 1.3896 | 67.33 | 2 | 211.7 | 1.2 | 80.2 | 5.7 |
| 4 6 −3 | 1.3833 | 67.68 | 2 | 283.6 | 2.2 | 99.2 | 8.7 |
| 5 5 7 | 1.3765 | 68.06 | 2 | 220.0 | 1.3 | 80.2 | 5.6 |
| −1 9 5 | 1.3745 | 68.17 | 2 | 221.5 | 1.3 | 83.3 | 6.1 |
| 4 0 8 | 1.3629 | 68.83 | 2 | 242.8 | 1.5 | 82.3 | 5.8 |
| 1 3 10 | 1.3471 | 69.76 | 2 | 200.6 | 1.0 | 83.3 | 5.9 |

### Ordering F3-1

DFT's static cell, in P-1, has a = 7.594, b = 8.504 and c = 13.255 Å, with α = 71.9°, β = 78.0° and γ = 70.7°. The thermal strain comes from the learned potential's phonons in twelve strained cells. To first order it is the elastic compliance times Σ E·γ/V, where E is a mode's energy with its zero-point part, γ its Grüneisen tensor and V the volume. At 300 K that gives 0.55%, 1.53% and 1.04% along a, b and c. The cell then has a = 7.636, b = 8.634 and c = 13.393 Å, with α = 71.9°, β = 77.8° and γ = 70.3°, which is 2.9% larger in volume. The fractional coordinates are left as DFT's.

#### Thermal motion

An atom of mass m has U = Σ E·e·e*/(m·ω²), averaged over the mesh's wave vectors and summed over the branches, where E is a mode's energy with its zero-point part and e the atom's part of its eigenvector. These come from the learned potential's harmonic phonons, on a mesh of 10×10×6. A finite mesh misses a little of the longest waves' motion. At 300 K the distinct sites have the following, in Å², with B = 8π²U for the mean.

| Element and Wyckoff letter | x | y | z | Least U | Middle | Greatest | Mean U | B |
| --- | --- | --- | --- | --- | --- | --- | --- | --- |
| O i | 0.1523 | 0.2232 | 0.7408 | 0.0226 | 0.0247 | 0.0311 | 0.0261 | 2.06 |
| Al i | 0.1626 | 0.0128 | 0.7466 | 0.0211 | 0.0245 | 0.0395 | 0.0284 | 2.24 |
| Cr i | 0.8301 | 0.6441 | 0.4094 | 0.0221 | 0.0226 | 0.0254 | 0.0234 | 1.84 |
| Ga i | 0.8626 | 0.6339 | 0.1738 | 0.0230 | 0.0302 | 0.0329 | 0.0287 | 2.26 |
| Br i | 0.1895 | 0.5898 | 0.6673 | 0.0217 | 0.0343 | 0.0610 | 0.0390 | 3.08 |
| Br i | 0.5938 | 0.7450 | 0.0875 | 0.0263 | 0.0403 | 0.0823 | 0.0496 | 3.92 |
| Br i | 0.1528 | 0.5687 | 0.0814 | 0.0277 | 0.0436 | 0.0676 | 0.0463 | 3.66 |
| Br i | 0.1824 | 0.5149 | 0.3975 | 0.0224 | 0.0280 | 0.0462 | 0.0322 | 2.54 |
| Br i | 0.0854 | 0.0785 | 0.1479 | 0.0271 | 0.0298 | 0.0884 | 0.0484 | 3.83 |
| Br i | 0.8678 | 0.9160 | 0.4381 | 0.0216 | 0.0406 | 0.0543 | 0.0388 | 3.06 |
| Br i | 0.5144 | 0.2414 | 0.5639 | 0.0243 | 0.0394 | 0.0564 | 0.0400 | 3.16 |
| Br i | 0.5619 | 0.1878 | 0.2046 | 0.0220 | 0.0452 | 0.0939 | 0.0537 | 4.24 |
| Ag i | 0.6071 | 0.0890 | 0.7555 | 0.0306 | 0.0566 | 0.0960 | 0.0611 | 4.82 |

| T (K) | Mean U of O | Mean U of Al | Mean U of Cr | Mean U of Ga | Mean U of Br | Mean U of Ag |
| --- | --- | --- | --- | --- | --- | --- |
| 0 | 0.0037 | 0.0030 | 0.0022 | 0.0024 | 0.0034 | 0.0039 |
| 100 | 0.0101 | 0.0104 | 0.0083 | 0.0100 | 0.0149 | 0.0207 |
| 200 | 0.0180 | 0.0193 | 0.0158 | 0.0193 | 0.0291 | 0.0408 |
| 300 | 0.0261 | 0.0284 | 0.0234 | 0.0287 | 0.0435 | 0.0611 |
| 400 | 0.0344 | 0.0376 | 0.0310 | 0.0381 | 0.0579 | 0.0814 |
| 600 | 0.0511 | 0.0561 | 0.0464 | 0.0571 | 0.0868 | 0.1220 |
| 900 | 0.0763 | 0.0839 | 0.0694 | 0.0855 | 0.1301 | 0.1829 |

#### The strongest X-ray line, worked through

For 2 2 0, d = 3.1352 Å, so 2θ = 28.45° and sin θ/λ = 0.1595 per Å. Each element's sum is over its atoms in the calculated cell of 26, and holds their phases and thermal factors.

| Element | f (electrons) | Sum, real part | Imaginary part |
| --- | --- | --- | --- |
| O | 6.31 | 0.014 | 0.000 |
| Al | 9.86 | −1.127 | 0.000 |
| Cr | 19.68 | 1.810 | 0.000 |
| Ga | 26.41 | 1.872 | 0.000 |
| Br | 29.64 | −11.877 | 0.000 |
| Ag | 40.59 | −1.341 | 0.000 |

Adding f times each sum gives |F| = 332.4 electrons. The line's strength is |F|² times the number of equivalent reflections, 2, times the Lorentz and polarisation factor (1 + cos²2θ)/(sin²θ·cos θ) = 30.3. Neutrons have the same form without the factor 1 + cos²2θ.

#### Lines

From 2θ = 3.1° to 70°, 440 distinct reflections reach 1% of the strongest for X-rays or for neutrons. These are the 150 strongest. Reflections that overlap are listed apart.

| h k l | d (Å) | 2θ (°) | Equivalents | X-ray F (electrons) | X-ray strength (strongest = 100) | Neutron F (fm) | Neutron strength (strongest = 100) |
| --- | --- | --- | --- | --- | --- | --- | --- |
| 0 0 1 | 12.6374 | 6.99 | 2 | 47.1 | 35.4 | 7.2 | 15.5 |
| 0 1 1 | 7.6140 | 11.61 | 2 | 117.3 | 79.1 | 27.5 | 83.3 |
| 1 0 0 | 7.1364 | 12.39 | 2 | 19.6 | 1.9 | 15.6 | 23.5 |
| 1 0 1 | 6.5586 | 13.49 | 2 | 44.1 | 8.2 | 23.8 | 46.4 |
| 1 1 1 | 6.4830 | 13.65 | 2 | 69.6 | 20.0 | 2.7 | 0.6 |
| 0 0 2 | 6.3187 | 14.00 | 2 | 71.3 | 20.0 | 20.9 | 33.3 |
| 1 1 0 | 6.2703 | 14.11 | 2 | 135.7 | 71.3 | 31.3 | 73.5 |
| 0 1 −1 | 6.0023 | 14.75 | 2 | 74.1 | 19.4 | 23.3 | 37.2 |
| 1 0 −1 | 5.9187 | 14.96 | 2 | 72.2 | 17.9 | 26.8 | 48.1 |
| 0 1 2 | 5.6998 | 15.53 | 2 | 120.8 | 46.4 | 20.0 | 24.7 |
| 1 0 2 | 5.0390 | 17.59 | 2 | 13.3 | 0.4 | 12.6 | 7.7 |
| 1 −1 0 | 4.6464 | 19.09 | 2 | 64.5 | 8.7 | 1.1 | 0.0 |
| 1 0 −2 | 4.4730 | 19.83 | 2 | 99.1 | 18.9 | 6.6 | 1.7 |
| 0 1 −2 | 4.3940 | 20.19 | 2 | 75.7 | 10.6 | 14.7 | 8.0 |
| 0 0 3 | 4.2125 | 21.07 | 2 | 117.6 | 23.5 | 25.7 | 22.6 |
| 1 2 1 | 4.1951 | 21.16 | 2 | 144.4 | 35.1 | 26.8 | 24.3 |
| 1 1 3 | 4.1494 | 21.40 | 2 | 69.0 | 7.8 | 3.0 | 0.3 |
| 0 2 1 | 4.0582 | 21.88 | 2 | 66.5 | 6.9 | 18.1 | 10.3 |
| 1 2 2 | 4.0016 | 22.20 | 2 | 153.2 | 35.8 | 29.2 | 26.3 |
| 1 2 0 | 3.9616 | 22.42 | 2 | 184.5 | 50.8 | 33.2 | 33.4 |
| −1 1 2 | 3.8879 | 22.86 | 2 | 154.3 | 34.2 | 21.4 | 13.3 |
| 0 2 2 | 3.8070 | 23.35 | 2 | 225.4 | 69.7 | 45.1 | 56.8 |
| 2 0 1 | 3.5465 | 25.09 | 2 | 115.0 | 15.6 | 29.6 | 21.4 |
| 1 2 3 | 3.5223 | 25.26 | 2 | 203.5 | 48.2 | 49.8 | 59.7 |
| 1 2 −1 | 3.4682 | 25.66 | 2 | 158.5 | 28.3 | 35.6 | 29.5 |
| 0 1 −3 | 3.3642 | 26.47 | 2 | 284.6 | 85.4 | 54.8 | 66.1 |
| 2 0 2 | 3.2793 | 27.17 | 2 | 188.7 | 35.5 | 35.2 | 25.9 |
| −1 1 3 | 3.2468 | 27.45 | 2 | 273.6 | 73.1 | 64.7 | 85.9 |
| 0 1 4 | 3.2374 | 27.53 | 2 | 121.6 | 14.4 | 27.7 | 15.6 |
| 2 1 3 | 3.1847 | 27.99 | 2 | 214.2 | 43.0 | 56.0 | 61.9 |
| 0 0 4 | 3.1594 | 28.22 | 2 | 96.3 | 8.5 | 17.5 | 5.9 |
| 2 2 0 | 3.1352 | 28.45 | 2 | 332.4 | 100.0 | 72.2 | 100.0 |
| 1 −2 0 | 3.0789 | 28.98 | 2 | 224.7 | 43.9 | 56.0 | 58.1 |
| 1 0 4 | 3.0258 | 29.50 | 2 | 167.1 | 23.4 | 27.4 | 13.5 |
| 1 −1 3 | 3.0085 | 29.67 | 2 | 82.9 | 5.7 | 22.4 | 8.9 |
| 0 2 −2 | 3.0011 | 29.75 | 2 | 140.0 | 16.1 | 44.9 | 35.5 |
| 2 0 −2 | 2.9594 | 30.17 | 2 | 168.6 | 22.7 | 43.2 | 32.0 |
| −1 2 2 | 2.9512 | 30.26 | 2 | 115.2 | 10.5 | 22.0 | 8.2 |
| 1 2 −2 | 2.9479 | 30.30 | 2 | 135.3 | 14.5 | 38.7 | 25.5 |
| 2 −1 0 | 2.9403 | 30.37 | 2 | 251.2 | 49.6 | 60.8 | 62.5 |
| 2 0 3 | 2.8989 | 30.82 | 2 | 266.5 | 54.1 | 67.5 | 75.1 |
| 2 1 −2 | 2.8862 | 30.96 | 2 | 187.2 | 26.5 | 55.3 | 50.0 |
| −2 1 1 | 2.8633 | 31.21 | 2 | 121.9 | 11.0 | 27.6 | 12.3 |
| 1 3 1 | 2.8591 | 31.26 | 2 | 103.3 | 7.9 | 23.8 | 9.1 |
| 1 3 2 | 2.8547 | 31.31 | 2 | 195.0 | 28.0 | 42.2 | 28.4 |
| 2 2 −1 | 2.8420 | 31.45 | 2 | 55.1 | 2.2 | 25.6 | 10.4 |
| 2 1 4 | 2.7537 | 32.49 | 2 | 85.2 | 4.9 | 26.0 | 10.1 |
| 1 3 0 | 2.7269 | 32.82 | 2 | 135.5 | 12.2 | 32.9 | 15.9 |
| 1 3 3 | 2.7156 | 32.96 | 2 | 327.6 | 70.8 | 78.5 | 89.6 |
| 0 1 −4 | 2.6974 | 33.19 | 2 | 206.2 | 27.6 | 46.1 | 30.5 |
| 2 −1 2 | 2.6667 | 33.58 | 2 | 111.2 | 7.8 | 32.3 | 14.6 |
| −2 1 2 | 2.6650 | 33.60 | 2 | 109.3 | 7.6 | 28.0 | 11.0 |
| 1 −2 2 | 2.6149 | 34.26 | 2 | 142.8 | 12.4 | 33.8 | 15.4 |
| 0 1 5 | 2.6125 | 34.30 | 2 | 173.7 | 18.3 | 43.7 | 25.8 |
| 0 2 −3 | 2.5579 | 35.05 | 2 | 137.5 | 10.9 | 29.0 | 10.9 |
| 1 2 5 | 2.5443 | 35.25 | 2 | 96.8 | 5.3 | 29.5 | 11.1 |
| 3 1 1 | 2.5425 | 35.27 | 2 | 129.2 | 9.5 | 35.7 | 16.3 |
| 2 3 0 | 2.4841 | 36.13 | 2 | 146.9 | 11.7 | 24.5 | 7.4 |
| 3 2 2 | 2.4458 | 36.71 | 2 | 154.5 | 12.4 | 34.3 | 14.0 |
| 0 2 5 | 2.4327 | 36.92 | 2 | 109.2 | 6.1 | 28.8 | 9.8 |
| 2 −1 3 | 2.4120 | 37.25 | 2 | 121.8 | 7.5 | 32.0 | 11.9 |
| 3 0 1 | 2.3902 | 37.60 | 2 | 93.0 | 4.3 | 30.2 | 10.4 |
| 3 0 0 | 2.3788 | 37.79 | 2 | 298.0 | 43.4 | 87.0 | 85.6 |
| 2 1 5 | 2.3724 | 37.89 | 2 | 121.7 | 7.2 | 29.2 | 9.6 |
| 2 2 5 | 2.3620 | 38.07 | 2 | 139.2 | 9.3 | 25.9 | 7.5 |
| 0 3 4 | 2.3356 | 38.51 | 2 | 95.9 | 4.3 | 26.5 | 7.7 |
| 2 3 −1 | 2.2979 | 39.17 | 2 | 110.2 | 5.5 | 30.4 | 9.8 |
| −1 1 5 | 2.2952 | 39.22 | 2 | 134.9 | 8.2 | 36.5 | 14.1 |
| −1 3 1 | 2.2924 | 39.27 | 2 | 128.1 | 7.4 | 27.8 | 8.2 |
| 0 1 −5 | 2.2414 | 40.20 | 2 | 148.7 | 9.4 | 42.8 | 18.5 |
| 2 0 −4 | 2.2365 | 40.29 | 2 | 147.2 | 9.2 | 30.6 | 9.4 |
| 1 1 6 | 2.2171 | 40.66 | 2 | 147.8 | 9.1 | 35.9 | 12.8 |
| 0 2 −4 | 2.1970 | 41.05 | 2 | 104.5 | 4.4 | 36.7 | 13.1 |
| 3 1 4 | 2.1873 | 41.24 | 2 | 140.2 | 7.9 | 25.0 | 6.0 |
| 1 2 6 | 2.1812 | 41.36 | 2 | 137.1 | 7.5 | 23.9 | 5.5 |
| 2 3 5 | 2.1652 | 41.68 | 2 | 122.4 | 5.9 | 34.1 | 11.0 |
| 1 4 2 | 2.1544 | 41.90 | 2 | 107.2 | 4.5 | 32.0 | 9.6 |
| 2 1 −4 | 2.1502 | 41.98 | 2 | 151.2 | 8.8 | 46.9 | 20.6 |
| 1 1 −5 | 2.1248 | 42.51 | 2 | 104.1 | 4.1 | 37.4 | 12.8 |
| 3 −1 0 | 2.1115 | 42.79 | 2 | 142.0 | 7.5 | 37.3 | 12.6 |
| 0 0 6 | 2.1062 | 42.90 | 2 | 171.4 | 10.8 | 45.6 | 18.7 |
| 2 4 3 | 2.0749 | 43.59 | 2 | 100.3 | 3.6 | 35.5 | 11.0 |
| 2 2 6 | 2.0747 | 43.59 | 2 | 146.0 | 7.6 | 40.2 | 14.1 |
| 1 −2 4 | 2.0537 | 44.06 | 2 | 126.3 | 5.5 | 31.6 | 8.6 |
| 1 4 0 | 2.0510 | 44.12 | 2 | 244.2 | 20.6 | 60.5 | 31.4 |
| 1 4 4 | 2.0275 | 44.66 | 2 | 235.5 | 18.7 | 66.7 | 37.3 |
| 1 3 −3 | 2.0159 | 44.93 | 2 | 180.9 | 10.9 | 47.3 | 18.6 |
| −3 1 2 | 1.9814 | 45.76 | 2 | 122.1 | 4.8 | 30.8 | 7.6 |
| 2 3 6 | 1.9569 | 46.36 | 2 | 154.4 | 7.4 | 28.3 | 6.3 |
| 2 −1 5 | 1.9175 | 47.37 | 2 | 298.2 | 26.2 | 80.3 | 48.9 |
| 3 −1 3 | 1.9154 | 47.43 | 2 | 175.9 | 9.1 | 30.7 | 7.1 |
| 0 3 6 | 1.8999 | 47.84 | 2 | 112.3 | 3.6 | 35.8 | 9.5 |
| 1 2 7 | 1.8951 | 47.97 | 2 | 148.5 | 6.3 | 33.3 | 8.2 |
| 2 3 −3 | 1.8845 | 48.25 | 2 | 201.5 | 11.5 | 57.5 | 24.4 |
| 2 1 −5 | 1.8791 | 48.40 | 2 | 289.6 | 23.5 | 73.7 | 39.8 |
| −1 3 5 | 1.8630 | 48.85 | 2 | 214.3 | 12.6 | 63.4 | 28.9 |
| 4 2 3 | 1.8613 | 48.89 | 2 | 223.2 | 13.7 | 57.0 | 23.4 |
| 1 −3 3 | 1.8480 | 49.27 | 2 | 237.6 | 15.2 | 67.6 | 32.5 |
| 2 1 7 | 1.8052 | 50.52 | 2 | 208.9 | 11.1 | 59.2 | 23.9 |
| 4 3 2 | 1.8037 | 50.56 | 2 | 166.1 | 7.0 | 44.2 | 13.3 |
| 1 0 7 | 1.8021 | 50.61 | 2 | 176.8 | 7.9 | 41.3 | 11.6 |
| −1 4 2 | 1.7973 | 50.76 | 2 | 212.5 | 11.4 | 55.6 | 20.9 |
| 4 0 1 | 1.7965 | 50.78 | 2 | 157.5 | 6.2 | 53.0 | 19.0 |
| 4 1 −1 | 1.7939 | 50.86 | 2 | 133.8 | 4.5 | 47.4 | 15.1 |
| 3 3 6 | 1.7901 | 50.98 | 2 | 201.0 | 10.1 | 60.0 | 24.1 |
| 4 3 3 | 1.7894 | 51.00 | 2 | 103.2 | 2.7 | 36.5 | 8.9 |
| −2 3 3 | 1.7893 | 51.00 | 2 | 191.8 | 9.2 | 55.2 | 20.4 |
| 1 3 7 | 1.7891 | 51.01 | 2 | 147.0 | 5.4 | 34.1 | 7.8 |
| 3 −2 1 | 1.7870 | 51.07 | 2 | 148.5 | 5.5 | 37.4 | 9.3 |
| 3 −1 4 | 1.7854 | 51.12 | 2 | 213.7 | 11.3 | 58.8 | 23.1 |
| 4 0 0 | 1.7841 | 51.16 | 2 | 186.8 | 8.6 | 55.3 | 20.4 |
| 3 1 −4 | 1.7828 | 51.20 | 2 | 126.2 | 3.9 | 42.8 | 12.2 |
| 4 3 1 | 1.7819 | 51.23 | 2 | 155.5 | 6.0 | 34.2 | 7.8 |
| −1 4 3 | 1.7608 | 51.88 | 2 | 154.4 | 5.7 | 47.4 | 14.6 |
| −3 2 2 | 1.7561 | 52.03 | 2 | 238.2 | 13.5 | 60.3 | 23.6 |
| 4 3 4 | 1.7413 | 52.51 | 2 | 159.1 | 5.9 | 45.8 | 13.4 |
| 3 −2 2 | 1.7290 | 52.91 | 2 | 97.3 | 2.2 | 37.9 | 9.0 |
| −1 1 7 | 1.7280 | 52.95 | 2 | 215.0 | 10.6 | 63.5 | 25.4 |
| 4 3 0 | 1.7277 | 52.96 | 2 | 132.2 | 4.0 | 38.9 | 9.5 |
| 4 1 −2 | 1.7016 | 53.83 | 2 | 174.8 | 6.7 | 40.2 | 9.9 |
| 4 2 5 | 1.6986 | 53.94 | 2 | 171.5 | 6.5 | 46.9 | 13.5 |
| 3 2 −4 | 1.6830 | 54.48 | 2 | 175.3 | 6.6 | 51.1 | 15.7 |
| 3 0 6 | 1.6797 | 54.59 | 2 | 102.4 | 2.2 | 38.1 | 8.7 |
| 3 3 −3 | 1.6751 | 54.76 | 2 | 121.2 | 3.1 | 40.1 | 9.6 |
| 1 2 8 | 1.6685 | 54.99 | 2 | 105.9 | 2.4 | 40.1 | 9.5 |
| 0 1 −7 | 1.6671 | 55.04 | 2 | 129.0 | 3.5 | 41.5 | 10.2 |
| 3 5 2 | 1.6164 | 56.92 | 2 | 162.4 | 5.1 | 58.0 | 18.9 |
| 1 −4 2 | 1.6157 | 56.95 | 2 | 142.0 | 3.9 | 36.9 | 7.6 |
| −3 1 5 | 1.5925 | 57.85 | 2 | 101.4 | 1.9 | 39.7 | 8.6 |
| 4 4 0 | 1.5676 | 58.86 | 2 | 156.0 | 4.4 | 37.7 | 7.6 |
| −1 3 7 | 1.5576 | 59.28 | 2 | 149.8 | 4.0 | 38.5 | 7.8 |
| 3 4 7 | 1.5516 | 59.53 | 2 | 175.2 | 5.4 | 56.9 | 16.9 |
| 2 −4 0 | 1.5395 | 60.05 | 2 | 160.8 | 4.5 | 38.1 | 7.5 |
| −2 1 7 | 1.5379 | 60.12 | 2 | 186.3 | 6.0 | 61.1 | 19.3 |
| 2 −3 4 | 1.5260 | 60.63 | 2 | 126.1 | 2.7 | 49.1 | 12.3 |
| 1 4 8 | 1.4921 | 62.16 | 2 | 128.5 | 2.6 | 43.9 | 9.4 |
| 3 1 8 | 1.4796 | 62.75 | 2 | 87.0 | 1.2 | 38.9 | 7.3 |
| 2 2 9 | 1.4638 | 63.50 | 2 | 128.1 | 2.5 | 46.3 | 10.2 |
| 5 1 4 | 1.4417 | 64.59 | 2 | 152.8 | 3.4 | 50.6 | 11.9 |
| 5 2 −1 | 1.4412 | 64.62 | 2 | 143.1 | 3.0 | 47.3 | 10.4 |
| −1 5 4 | 1.4380 | 64.78 | 2 | 111.4 | 1.8 | 41.1 | 7.8 |
| 2 6 3 | 1.4377 | 64.80 | 2 | 126.3 | 2.3 | 41.4 | 7.9 |
| −1 3 8 | 1.4242 | 65.48 | 2 | 115.9 | 1.9 | 41.5 | 7.8 |
| 1 6 2 | 1.4165 | 65.89 | 2 | 118.8 | 2.0 | 47.7 | 10.3 |
| 1 −5 1 | 1.4034 | 66.58 | 2 | 175.1 | 4.2 | 54.1 | 13.0 |
| 1 5 −3 | 1.3913 | 67.23 | 2 | 115.6 | 1.8 | 42.1 | 7.8 |
| 5 1 −2 | 1.3908 | 67.26 | 2 | 116.2 | 1.8 | 42.9 | 8.1 |
| 0 5 7 | 1.3749 | 68.15 | 2 | 125.9 | 2.1 | 43.6 | 8.2 |
| 2 6 0 | 1.3634 | 68.80 | 2 | 111.4 | 1.6 | 42.0 | 7.5 |
| −2 2 8 | 1.3554 | 69.27 | 2 | 138.5 | 2.4 | 46.8 | 9.3 |

### Limits

As a test, six supercells were drawn from the harmonic phonons' own distribution of displacements, with zero-point motion. This is the rms force that the harmonic constants miss in them, as a share of the whole, at the first of 100, 300 and 600 K where it passes 40%. The test's supercell is smaller than the phonons', and has harmonic constants of its own. A large share need not shift an element's mean frequency much.

| T (K) | All atoms of ordering F3-4 | O | Al | Cr | Ga | Br | Ag |
| --- | --- | --- | --- | --- | --- | --- | --- |
| 300 | 31% | 23% | 26% | 25% | 32% | 37% | 60% |
| 600 | 44% | 32% | 36% | 29% | 39% | 51% | 73% |

| T (K) | All atoms of ordering F3-6 | O | Al | Cr | Ga | Br | Ag |
| --- | --- | --- | --- | --- | --- | --- | --- |
| 300 | 30% | 23% | 29% | 22% | 26% | 35% | 60% |
| 600 | 43% | 33% | 36% | 30% | 39% | 49% | 74% |

| T (K) | All atoms of ordering F3-21 | O | Ag | Cr | Al | Ga | Br |
| --- | --- | --- | --- | --- | --- | --- | --- |
| 300 | 31% | 22% | 57% | 23% | 28% | 30% | 36% |
| 600 | 42% | 31% | 60% | 33% | 36% | 38% | 48% |

| T (K) | All atoms of ordering F3-1 | O | Al | Cr | Ga | Br | Ag |
| --- | --- | --- | --- | --- | --- | --- | --- |
| 300 | 30% | 23% | 24% | 24% | 29% | 35% | 56% |
| 600 | 44% | 29% | 39% | 31% | 39% | 52% | 68% |

Texture, absorption, anomalous scattering and diffuse scattering are left out. Each ordering is periodic, so lines that come only from its order would be weaker, broader or absent in a disordered sample. The neutron pattern is the nuclei's alone, with no magnetic lines. In ordering F3-4 44% of the rms force at 600 K isn't harmonic, so its values at that temperature and above are rough. For Ag in ordering F3-4 60% of the rms force isn't harmonic at 300 K, so that element's motion is rough from there. In ordering F3-6 43% of the rms force at 600 K isn't harmonic, so its values at that temperature and above are rough. For Ag in ordering F3-6 60% of the rms force isn't harmonic at 300 K, so that element's motion is rough from there. In ordering F3-21 42% of the rms force at 600 K isn't harmonic, so its values at that temperature and above are rough. For Ag in ordering F3-21 57% of the rms force isn't harmonic at 300 K, so that element's motion is rough from there. In ordering F3-1 44% of the rms force at 600 K isn't harmonic, so its values at that temperature and above are rough. For Ag in ordering F3-1 56% of the rms force isn't harmonic at 300 K, so that element's motion is rough from there. No separate long-range electric term is added to the phonons, so the splitting of longitudinal from transverse optical modes is missing at Γ and rough near it.

Further known sources of error: the form of the fit or interpolation.

## Local structure and the atoms' vibrations of polymorph F3

The phonons here are calculated in the learned interatomic potential that was used for the structure search.

Total scattering and X-ray absorption fine structure see distances between atoms, blurred by vibration. Neighbours tend to move together, so the blur is less than their separate motions would give. For two atoms joined by the unit vector d, the mean square relative displacement is σ² = d·U₁·d + d·U₂·d − 2⟨(d·u₁)(d·u₂)⟩, where U is an atom's own mean square displacement and the last term is summed over all the phonons with their phases.

Polymorph F3 is an ensemble of orderings. This covers ordering F3-4 (P1, 52 atoms), ordering F3-6 (P1, 52 atoms), ordering F3-21 (P1, 52 atoms) and ordering F3-1 (P-1, 26 atoms), which stand for 44%, 42%, 9% and 6% of its weight at 300 K, each for itself and for any uncalculated orderings that are assigned to it.

### Ordering F3-4

The phonons are the learned potential's, from a supercell of 1560 atoms and a mesh of 8×6×6 wave vectors. Distances are those of its static structure, with no thermal expansion.

#### Near contacts

Each row is a set of contacts that symmetry makes equal, in the first shell of its two elements. Two elements are listed if their shortest distance is within 1.25 times the larger of their nearest-neighbour distances. A shell ends at the widest gap in their distances that begins within 1.35 times the shortest. σ² is in Å². The last column is the share of the two atoms' separate motion at 300 K that their moving together removes.

| Pair | Length (Å) | In the primitive cell | σ² at 20 K | σ² at 100 K | σ² at 200 K | σ² at 300 K | σ² at 450 K | σ² at 600 K | Correlation |
| --- | --- | --- | --- | --- | --- | --- | --- | --- | --- |
| Al–O | 1.738 | 1 | 0.0022 | 0.0022 | 0.0023 | 0.0024 | 0.0028 | 0.0032 | 95% |
| Al–O | 1.739 | 1 | 0.0022 | 0.0022 | 0.0023 | 0.0024 | 0.0028 | 0.0032 | 95% |
| Al–O | 1.743 | 1 | 0.0022 | 0.0022 | 0.0023 | 0.0024 | 0.0028 | 0.0033 | 95% |
| Al–O | 1.755 | 1 | 0.0023 | 0.0023 | 0.0023 | 0.0025 | 0.0029 | 0.0035 | 95% |
| Cr–O | 1.943 | 1 | 0.0026 | 0.0026 | 0.0028 | 0.0032 | 0.0040 | 0.0050 | 93% |
| Cr–O | 1.961 | 1 | 0.0027 | 0.0027 | 0.0030 | 0.0034 | 0.0043 | 0.0054 | 92% |
| Cr–O | 1.963 | 1 | 0.0027 | 0.0027 | 0.0030 | 0.0034 | 0.0044 | 0.0054 | 93% |
| Cr–O | 1.985 | 1 | 0.0028 | 0.0029 | 0.0032 | 0.0037 | 0.0047 | 0.0059 | 92% |
| Ga–O | 1.835 | 1 | 0.0020 | 0.0021 | 0.0022 | 0.0025 | 0.0031 | 0.0037 | 94% |
| Ga–O | 1.852 | 1 | 0.0021 | 0.0021 | 0.0023 | 0.0027 | 0.0033 | 0.0041 | 94% |
| Ga–O | 1.857 | 1 | 0.0021 | 0.0022 | 0.0024 | 0.0027 | 0.0034 | 0.0041 | 94% |
| Ga–O | 1.859 | 1 | 0.0021 | 0.0022 | 0.0024 | 0.0027 | 0.0034 | 0.0042 | 94% |
| Al–Br | 2.240 | 1 | 0.0019 | 0.0019 | 0.0022 | 0.0026 | 0.0034 | 0.0043 | 96% |
| Al–Br | 2.273 | 1 | 0.0020 | 0.0021 | 0.0024 | 0.0030 | 0.0040 | 0.0050 | 93% |
| Al–Br | 2.275 | 1 | 0.0020 | 0.0021 | 0.0025 | 0.0030 | 0.0040 | 0.0051 | 93% |
| Al–Br | 2.276 | 1 | 0.0021 | 0.0021 | 0.0025 | 0.0030 | 0.0040 | 0.0051 | 93% |
| Al–Br | 2.289 | 1 | 0.0021 | 0.0022 | 0.0025 | 0.0030 | 0.0041 | 0.0052 | 95% |
| Al–Br | 2.290 | 1 | 0.0021 | 0.0022 | 0.0025 | 0.0030 | 0.0041 | 0.0052 | 95% |
| Al–Br | 2.290 | 1 | 0.0021 | 0.0022 | 0.0025 | 0.0030 | 0.0041 | 0.0052 | 95% |
| Al–Br | 2.295 | 1 | 0.0021 | 0.0022 | 0.0026 | 0.0032 | 0.0042 | 0.0054 | 95% |
| Al–Br | 2.364 | 1 | 0.0025 | 0.0026 | 0.0032 | 0.0040 | 0.0055 | 0.0071 | 94% |
| Al–Br | 2.365 | 1 | 0.0025 | 0.0026 | 0.0032 | 0.0040 | 0.0055 | 0.0071 | 94% |
| Al–Br | 2.366 | 1 | 0.0025 | 0.0026 | 0.0032 | 0.0041 | 0.0056 | 0.0072 | 94% |
| Al–Br | 2.383 | 1 | 0.0026 | 0.0027 | 0.0033 | 0.0042 | 0.0058 | 0.0075 | 93% |
| Cr–Br | 2.451 | 1 | 0.0021 | 0.0022 | 0.0030 | 0.0040 | 0.0057 | 0.0074 | 92% |
| Cr–Br | 2.452 | 1 | 0.0021 | 0.0023 | 0.0030 | 0.0040 | 0.0057 | 0.0075 | 92% |
| Cr–Br | 2.453 | 1 | 0.0021 | 0.0023 | 0.0030 | 0.0041 | 0.0057 | 0.0075 | 92% |
| Cr–Br | 2.454 | 1 | 0.0021 | 0.0023 | 0.0030 | 0.0041 | 0.0058 | 0.0075 | 92% |
| Cr–Br | 2.474 | 1 | 0.0021 | 0.0023 | 0.0032 | 0.0043 | 0.0061 | 0.0079 | 91% |
| Cr–Br | 2.481 | 1 | 0.0021 | 0.0024 | 0.0032 | 0.0044 | 0.0062 | 0.0082 | 90% |
| Cr–Br | 2.484 | 1 | 0.0021 | 0.0024 | 0.0033 | 0.0044 | 0.0063 | 0.0082 | 90% |
| Cr–Br | 2.489 | 1 | 0.0021 | 0.0024 | 0.0033 | 0.0045 | 0.0064 | 0.0084 | 90% |
| Cr–Br | 2.515 | 1 | 0.0023 | 0.0026 | 0.0036 | 0.0049 | 0.0071 | 0.0093 | 90% |
| Cr–Br | 2.516 | 1 | 0.0023 | 0.0026 | 0.0036 | 0.0049 | 0.0071 | 0.0093 | 91% |
| Cr–Br | 2.518 | 1 | 0.0023 | 0.0026 | 0.0037 | 0.0050 | 0.0072 | 0.0094 | 90% |
| Cr–Br | 2.520 | 1 | 0.0023 | 0.0026 | 0.0037 | 0.0050 | 0.0072 | 0.0094 | 90% |
| Cr–Br | 2.540 | 1 | 0.0025 | 0.0029 | 0.0042 | 0.0058 | 0.0084 | 0.0110 | 87% |
| Cr–Br | 2.541 | 1 | 0.0025 | 0.0029 | 0.0043 | 0.0059 | 0.0085 | 0.0111 | 87% |
| Cr–Br | 2.543 | 1 | 0.0025 | 0.0029 | 0.0043 | 0.0060 | 0.0086 | 0.0113 | 87% |
| Cr–Br | 2.547 | 1 | 0.0025 | 0.0030 | 0.0044 | 0.0061 | 0.0088 | 0.0116 | 87% |
| Cr–Br | 2.549 | 1 | 0.0025 | 0.0029 | 0.0043 | 0.0059 | 0.0085 | 0.0112 | 87% |
| Cr–Br | 2.555 | 1 | 0.0026 | 0.0030 | 0.0044 | 0.0061 | 0.0089 | 0.0117 | 86% |
| Cr–Br | 2.555 | 1 | 0.0025 | 0.0030 | 0.0044 | 0.0061 | 0.0088 | 0.0116 | 86% |
| Cr–Br | 2.558 | 1 | 0.0026 | 0.0031 | 0.0045 | 0.0063 | 0.0091 | 0.0120 | 86% |
| Ga–Br | 2.259 | 1 | 0.0014 | 0.0015 | 0.0018 | 0.0023 | 0.0032 | 0.0041 | 96% |
| Ga–Br | 2.260 | 1 | 0.0014 | 0.0015 | 0.0018 | 0.0023 | 0.0032 | 0.0041 | 96% |
| Ga–Br | 2.261 | 1 | 0.0014 | 0.0015 | 0.0018 | 0.0023 | 0.0032 | 0.0041 | 96% |
| Ga–Br | 2.293 | 1 | 0.0016 | 0.0016 | 0.0021 | 0.0027 | 0.0038 | 0.0049 | 94% |
| Ga–Br | 2.310 | 1 | 0.0016 | 0.0017 | 0.0021 | 0.0028 | 0.0039 | 0.0051 | 95% |
| Ga–Br | 2.313 | 1 | 0.0016 | 0.0017 | 0.0022 | 0.0029 | 0.0040 | 0.0052 | 95% |
| Ga–Br | 2.313 | 1 | 0.0016 | 0.0017 | 0.0022 | 0.0029 | 0.0040 | 0.0052 | 95% |
| Ga–Br | 2.315 | 1 | 0.0016 | 0.0017 | 0.0022 | 0.0029 | 0.0041 | 0.0053 | 95% |
| Ga–Br | 2.397 | 1 | 0.0019 | 0.0021 | 0.0030 | 0.0041 | 0.0058 | 0.0076 | 94% |
| Ga–Br | 2.415 | 1 | 0.0020 | 0.0022 | 0.0031 | 0.0043 | 0.0061 | 0.0080 | 93% |
| Ga–Br | 2.415 | 1 | 0.0020 | 0.0022 | 0.0031 | 0.0043 | 0.0061 | 0.0080 | 93% |
| Ga–Br | 2.418 | 1 | 0.0020 | 0.0023 | 0.0032 | 0.0043 | 0.0062 | 0.0081 | 93% |
| Ag–Br | 2.585 | 1 | 0.0023 | 0.0032 | 0.0052 | 0.0074 | 0.0109 | 0.0144 | 91% |
| Ag–Br | 2.590 | 1 | 0.0024 | 0.0032 | 0.0053 | 0.0076 | 0.0111 | 0.0147 | 91% |
| Ag–Br | 2.592 | 1 | 0.0024 | 0.0033 | 0.0053 | 0.0077 | 0.0112 | 0.0149 | 91% |
| Ag–Br | 2.592 | 1 | 0.0024 | 0.0033 | 0.0054 | 0.0077 | 0.0113 | 0.0149 | 91% |
| Ag–Br | 2.640 | 1 | 0.0026 | 0.0037 | 0.0061 | 0.0089 | 0.0130 | 0.0173 | 86% |
| Ag–Br | 2.640 | 1 | 0.0026 | 0.0037 | 0.0061 | 0.0088 | 0.0130 | 0.0173 | 86% |
| Ag–Br | 2.643 | 1 | 0.0026 | 0.0037 | 0.0062 | 0.0090 | 0.0132 | 0.0175 | 85% |
| Ag–Br | 2.647 | 1 | 0.0027 | 0.0038 | 0.0064 | 0.0092 | 0.0136 | 0.0180 | 85% |
| Ag–Br | 2.748 | 1 | 0.0037 | 0.0067 | 0.0121 | 0.0178 | 0.0265 | 0.0352 | 83% |
| Ag–Br | 2.748 | 1 | 0.0037 | 0.0068 | 0.0123 | 0.0180 | 0.0268 | 0.0356 | 82% |
| Ag–Br | 2.759 | 1 | 0.0038 | 0.0071 | 0.0130 | 0.0192 | 0.0285 | 0.0380 | 82% |
| Ag–Br | 2.763 | 1 | 0.0038 | 0.0072 | 0.0132 | 0.0195 | 0.0290 | 0.0385 | 81% |
| Ag–Br | 2.878 | 1 | 0.0054 | 0.0128 | 0.0243 | 0.0361 | 0.0539 | 0.0718 | 72% |
| Ag–Br | 2.888 | 1 | 0.0056 | 0.0139 | 0.0264 | 0.0393 | 0.0587 | 0.0781 | 71% |
| Ag–Br | 2.904 | 1 | 0.0059 | 0.0150 | 0.0287 | 0.0427 | 0.0637 | 0.0849 | 69% |
| Ag–Br | 2.916 | 1 | 0.0062 | 0.0160 | 0.0308 | 0.0458 | 0.0685 | 0.0912 | 67% |

Where a shell is narrow, a measurement sees its thermal σ² and the static variance of its lengths added together. By kind, and split at any gap of over 0.2 Å, these are:

| Pair | Contacts in the primitive cell | Mean length (Å) | Static variance (Å²) | Thermal σ² at 20 K (Å²) | At 300 K | Range of lengths (Å) | Range of σ² at 300 K |
| --- | --- | --- | --- | --- | --- | --- | --- |
| Al–O | 4 | 1.744 | 0.0000 | 0.0022 | 0.0024 | 1.738 to 1.755 | 0.0024 to 0.0025 |
| Cr–O | 4 | 1.963 | 0.0002 | 0.0027 | 0.0034 | 1.943 to 1.985 | 0.0032 to 0.0037 |
| Ga–O | 4 | 1.851 | 0.0001 | 0.0021 | 0.0026 | 1.835 to 1.859 | 0.0025 to 0.0027 |
| Al–Br | 12 | 2.309 | 0.0020 | 0.0022 | 0.0034 | 2.240 to 2.383 | 0.0026 to 0.0042 |
| Cr–Br | 20 | 2.510 | 0.0014 | 0.0023 | 0.0051 | 2.451 to 2.558 | 0.0040 to 0.0063 |
| Ga–Br | 12 | 2.331 | 0.0037 | 0.0017 | 0.0032 | 2.259 to 2.418 | 0.0023 to 0.0043 |
| Ag–Br | 16 | 2.721 | 0.0139 | 0.0036 | 0.0190 | 2.585 to 2.916 | 0.0074 to 0.0458 |

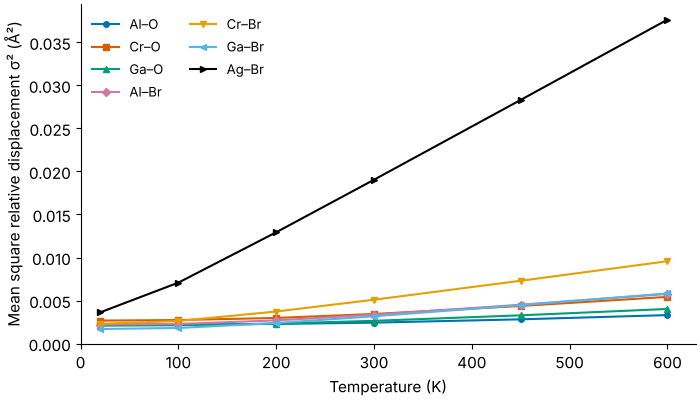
The mean σ² of each kind of near contact in ordering F3-4. A stiff bond has a small value that rises slowly.

#### Pair distribution

Every pair within 13.5 Å adds a Gaussian of variance σ² at its distance. With ρᵢⱼ(r) the pairs of two elements per Å and per atom, each counted from both of its atoms, ρ the atoms per Å³ and w an element's weight, G(r) = Σ wᵢ·wⱼ·ρᵢⱼ(r)/(⟨w⟩²·r) − 4πr·ρ. Here ρ = 1/29.165. For X-rays w is taken as the atomic number, and for neutrons it is the natural element's scattering length in pymatgen's table. At 300 K, in 1/Å²:

| r (Å) | X-rays | neutrons |
| --- | --- | --- |
| 1.20 | −0.52 | −0.52 |
| 1.30 | −0.56 | −0.56 |
| 1.40 | −0.60 | −0.60 |
| 1.50 | −0.65 | −0.65 |
| 1.60 | −0.69 | −0.68 |
| 1.70 | −0.68 | −0.46 |
| 1.80 | −0.63 | −0.13 |
| 1.90 | −0.65 | −0.21 |
| 2.00 | −0.78 | −0.62 |
| 2.10 | −0.89 | −0.88 |
| 2.20 | −0.44 | −0.34 |
| 2.30 | 0.70 | 1.01 |
| 2.40 | 0.45 | 0.41 |
| 2.50 | 0.94 | 0.43 |
| 2.60 | 0.62 | 0.03 |
| 2.70 | −0.15 | −0.53 |
| 2.80 | −0.65 | −0.85 |
| 2.90 | −0.82 | −0.82 |
| 3.00 | −0.73 | −0.40 |
| 3.10 | −0.78 | −0.44 |
| 3.20 | −0.96 | −0.58 |
| 3.30 | −0.72 | −0.16 |
| 3.40 | −0.11 | 0.45 |
| 3.50 | 0.43 | 0.68 |
| 3.60 | 0.80 | 0.73 |
| 3.70 | 1.13 | 0.95 |
| 3.80 | 1.38 | 1.17 |
| 3.90 | 1.37 | 1.15 |
| 4.00 | 1.00 | 0.80 |
| 4.10 | 0.56 | 0.39 |
| 4.20 | 0.24 | 0.11 |
| 4.30 | 0.07 | −0.04 |
| 4.40 | 0.03 | −0.01 |
| 4.50 | 0.05 | −0.03 |
| 4.60 | 0.01 | −0.18 |
| 4.70 | −0.11 | −0.29 |
| 4.80 | −0.30 | −0.44 |
| 4.90 | −0.53 | −0.67 |
| 5.00 | −0.69 | −0.81 |
| 5.10 | −0.87 | −0.95 |
| 5.20 | −0.94 | −0.97 |
| 5.30 | −0.82 | −0.85 |
| 5.40 | −0.66 | −0.72 |
| 5.50 | −0.47 | −0.54 |
| 5.60 | −0.23 | −0.28 |
| 5.70 | 0.04 | 0.03 |
| 5.80 | 0.33 | 0.37 |
| 5.90 | 0.59 | 0.65 |
| 6.00 | 0.72 | 0.77 |
| 6.10 | 0.67 | 0.66 |
| 6.20 | 0.44 | 0.37 |
| 6.30 | 0.12 | 0.03 |
| 6.40 | −0.16 | −0.24 |
| 6.50 | −0.31 | −0.36 |
| 6.60 | −0.34 | −0.33 |
| 6.70 | −0.32 | −0.26 |
| 6.80 | −0.30 | −0.17 |
| 6.90 | −0.24 | −0.05 |
| 7.00 | −0.14 | 0.09 |
| 7.10 | 0.03 | 0.26 |
| 7.20 | 0.25 | 0.46 |
| 7.30 | 0.48 | 0.63 |
| 7.40 | 0.63 | 0.70 |
| 7.50 | 0.66 | 0.66 |
| 7.60 | 0.55 | 0.50 |
| 7.70 | 0.34 | 0.27 |
| 7.80 | 0.13 | 0.03 |
| 7.90 | −0.06 | −0.18 |
| 8.00 | −0.20 | −0.29 |

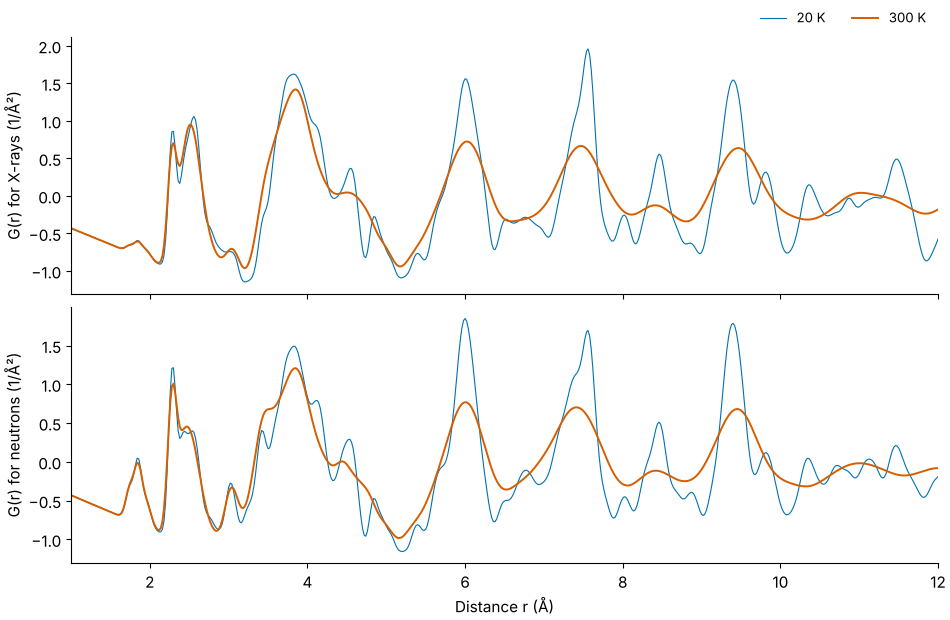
The reduced pair distribution function of ordering F3-4 at 20 and 300 K, weighted for X-rays and for neutrons. The peaks' widths come from harmonic vibration alone, with no instrument's blur.

#### Kinetic energies and isotopes

An atom's kinetic energy K is half of its share of every mode's energy, and its mean force constant is its mass times its mean square angular frequency. K exceeds the classical 3kT/2 by an amount that, when hot, goes as the force constant over the mass, so among one element's sites the stiffest draws the heavy isotopes most. Modes too soft to count elsewhere are given their classical energy here. For a nominal isotope one unit heavier than the element's mean mass m, whether or not it has one, ln β = (K/kT − 3/2)/(m + 1), to first order in the mass. For the first site below at 300 K that is (58.093/25.852 − 1.5)/(16.00 + 1) = 43.95×10⁻³. Between two phases at equilibrium the difference of their 1000 ln β is the vibrational part of the fractionation, per thousand. In the heaviest elements the nucleus's size matters more.

| Element | Atoms | Nearest neighbour (Å) | K at 20 K (meV) | K at 300 K | K at 600 K | Force constant (N/m) | 1000 ln β at 300 K | At 600 K |
| --- | --- | --- | --- | --- | --- | --- | --- | --- |
| O | 1 | 1.738 | 46.078 | 58.093 | 88.399 | 288 | 43.95 | 12.34 |
| O | 1 | 1.743 | 46.791 | 58.778 | 88.889 | 303 | 45.51 | 12.89 |
| O | 1 | 1.739 | 46.076 | 58.087 | 88.393 | 288 | 43.94 | 12.33 |
| O | 1 | 1.835 | 45.400 | 57.469 | 87.934 | 274 | 42.53 | 11.81 |
| Al | 1 | 1.755 | 35.340 | 50.509 | 83.837 | 276 | 16.22 | 4.34 |
| Al | 1 | 1.738 | 35.471 | 50.566 | 83.886 | 278 | 16.30 | 4.38 |
| Al | 1 | 1.743 | 35.412 | 50.567 | 83.881 | 278 | 16.30 | 4.37 |
| Al | 1 | 1.739 | 35.461 | 50.559 | 83.882 | 278 | 16.29 | 4.37 |
| Cr | 1 | 1.985 | 23.610 | 44.130 | 80.317 | 230 | 3.91 | 1.01 |
| Cr | 1 | 1.963 | 23.659 | 44.170 | 80.340 | 232 | 3.94 | 1.02 |
| Cr | 1 | 1.943 | 23.685 | 44.198 | 80.357 | 234 | 3.96 | 1.02 |
| Cr | 1 | 1.961 | 23.665 | 44.175 | 80.343 | 232 | 3.94 | 1.02 |
| Ga | 1 | 1.857 | 19.469 | 42.992 | 79.738 | 244 | 2.30 | 0.60 |
| Ga | 1 | 1.852 | 19.527 | 42.984 | 79.735 | 244 | 2.30 | 0.60 |
| Ga | 1 | 1.859 | 19.467 | 42.990 | 79.737 | 244 | 2.30 | 0.60 |
| Ga | 1 | 1.835 | 19.642 | 43.034 | 79.765 | 248 | 2.33 | 0.60 |
| Br | 1 | 2.415 | 11.307 | 40.185 | 78.268 | 91 | 0.67 | 0.17 |
| Br | 1 | 2.295 | 9.883 | 40.070 | 78.217 | 84 | 0.62 | 0.16 |
| Br | 1 | 2.261 | 9.398 | 40.080 | 78.221 | 85 | 0.62 | 0.16 |
| Br | 1 | 2.481 | 11.675 | 40.202 | 78.276 | 92 | 0.68 | 0.17 |
| Br | 1 | 2.259 | 9.418 | 40.092 | 78.227 | 86 | 0.63 | 0.16 |
| Br | 1 | 2.383 | 11.204 | 40.217 | 78.287 | 93 | 0.69 | 0.17 |
| Br | 1 | 2.474 | 11.713 | 40.215 | 78.283 | 92 | 0.69 | 0.17 |
| Br | 1 | 2.313 | 10.127 | 40.071 | 78.213 | 84 | 0.62 | 0.16 |
| Br | 1 | 2.289 | 10.227 | 40.167 | 78.267 | 91 | 0.66 | 0.17 |
| Br | 1 | 2.364 | 11.257 | 40.249 | 78.304 | 95 | 0.70 | 0.18 |
| Br | 1 | 2.453 | 10.930 | 40.074 | 78.211 | 83 | 0.62 | 0.16 |
| Br | 1 | 2.290 | 10.244 | 40.172 | 78.269 | 91 | 0.67 | 0.17 |
| Br | 1 | 2.293 | 9.674 | 40.046 | 78.201 | 82 | 0.61 | 0.15 |
| Br | 1 | 2.452 | 10.944 | 40.075 | 78.212 | 83 | 0.62 | 0.16 |
| Br | 1 | 2.365 | 11.207 | 40.230 | 78.294 | 94 | 0.69 | 0.18 |
| Br | 1 | 2.275 | 9.417 | 40.040 | 78.205 | 83 | 0.60 | 0.16 |
| Br | 1 | 2.415 | 11.339 | 40.194 | 78.272 | 91 | 0.68 | 0.17 |
| Br | 1 | 2.315 | 10.143 | 40.073 | 78.213 | 84 | 0.62 | 0.16 |
| Br | 1 | 2.240 | 9.053 | 40.068 | 78.223 | 86 | 0.62 | 0.16 |
| Br | 1 | 2.484 | 11.697 | 40.206 | 78.278 | 92 | 0.68 | 0.17 |
| Br | 1 | 2.260 | 9.414 | 40.089 | 78.226 | 85 | 0.63 | 0.16 |
| Br | 1 | 2.418 | 11.253 | 40.168 | 78.260 | 89 | 0.66 | 0.17 |
| Br | 1 | 2.489 | 11.662 | 40.196 | 78.273 | 91 | 0.68 | 0.17 |
| Br | 1 | 2.313 | 10.144 | 40.073 | 78.214 | 84 | 0.62 | 0.16 |
| Br | 1 | 2.310 | 10.524 | 40.181 | 78.269 | 91 | 0.67 | 0.17 |
| Br | 1 | 2.397 | 11.318 | 40.195 | 78.273 | 91 | 0.68 | 0.17 |
| Br | 1 | 2.451 | 10.937 | 40.076 | 78.212 | 83 | 0.62 | 0.16 |
| Br | 1 | 2.290 | 10.227 | 40.167 | 78.267 | 91 | 0.66 | 0.17 |
| Br | 1 | 2.273 | 9.405 | 40.041 | 78.206 | 83 | 0.60 | 0.16 |
| Br | 1 | 2.454 | 10.931 | 40.076 | 78.212 | 83 | 0.62 | 0.16 |
| Br | 1 | 2.366 | 11.197 | 40.228 | 78.293 | 94 | 0.69 | 0.18 |
| Br | 1 | 2.276 | 9.438 | 40.041 | 78.205 | 83 | 0.60 | 0.16 |
| Ag | 1 | 2.590 | 6.720 | 39.314 | 77.826 | 46 | 0.19 | 0.05 |
| Ag | 1 | 2.592 | 6.734 | 39.318 | 77.828 | 47 | 0.19 | 0.05 |
| Ag | 1 | 2.592 | 6.708 | 39.313 | 77.825 | 46 | 0.19 | 0.05 |
| Ag | 1 | 2.585 | 6.705 | 39.315 | 77.826 | 46 | 0.19 | 0.05 |

### Ordering F3-6

The phonons are the learned potential's, from a supercell of 1586 atoms and a mesh of 10×10×6 wave vectors. Distances are those of its static structure, with no thermal expansion.

#### Near contacts

Each row is a set of contacts that symmetry makes equal, in the first shell of its two elements. Two elements are listed if their shortest distance is within 1.25 times the larger of their nearest-neighbour distances. A shell ends at the widest gap in their distances that begins within 1.35 times the shortest. σ² is in Å². The last column is the share of the two atoms' separate motion at 300 K that their moving together removes.

| Pair | Length (Å) | In the primitive cell | σ² at 20 K | σ² at 100 K | σ² at 200 K | σ² at 300 K | σ² at 450 K | σ² at 600 K | Correlation |
| --- | --- | --- | --- | --- | --- | --- | --- | --- | --- |
| Al–O | 1.743 | 1 | 0.0022 | 0.0022 | 0.0023 | 0.0024 | 0.0028 | 0.0033 | 95% |
| Al–O | 1.755 | 1 | 0.0023 | 0.0023 | 0.0023 | 0.0025 | 0.0029 | 0.0035 | 95% |
| Cr–O | 1.942 | 1 | 0.0025 | 0.0026 | 0.0028 | 0.0032 | 0.0040 | 0.0050 | 93% |
| Cr–O | 1.986 | 1 | 0.0028 | 0.0029 | 0.0032 | 0.0037 | 0.0047 | 0.0059 | 92% |
| Ga–O | 1.837 | 1 | 0.0020 | 0.0021 | 0.0022 | 0.0025 | 0.0031 | 0.0038 | 94% |
| Ga–O | 1.853 | 1 | 0.0021 | 0.0021 | 0.0023 | 0.0027 | 0.0033 | 0.0041 | 94% |
| Al–Br | 2.240 | 1 | 0.0019 | 0.0019 | 0.0022 | 0.0026 | 0.0034 | 0.0043 | 95% |
| Al–Br | 2.273 | 1 | 0.0020 | 0.0021 | 0.0024 | 0.0030 | 0.0040 | 0.0050 | 93% |
| Al–Br | 2.289 | 1 | 0.0021 | 0.0021 | 0.0025 | 0.0030 | 0.0040 | 0.0051 | 95% |
| Al–Br | 2.296 | 1 | 0.0021 | 0.0022 | 0.0026 | 0.0032 | 0.0042 | 0.0054 | 94% |
| Al–Br | 2.364 | 1 | 0.0025 | 0.0026 | 0.0031 | 0.0040 | 0.0055 | 0.0071 | 94% |
| Al–Br | 2.382 | 1 | 0.0026 | 0.0027 | 0.0033 | 0.0042 | 0.0058 | 0.0075 | 93% |
| Cr–Br | 2.452 | 1 | 0.0021 | 0.0022 | 0.0030 | 0.0040 | 0.0057 | 0.0075 | 92% |
| Cr–Br | 2.453 | 1 | 0.0021 | 0.0023 | 0.0030 | 0.0041 | 0.0057 | 0.0075 | 92% |
| Cr–Br | 2.473 | 1 | 0.0021 | 0.0023 | 0.0032 | 0.0043 | 0.0061 | 0.0079 | 91% |
| Cr–Br | 2.490 | 1 | 0.0021 | 0.0024 | 0.0033 | 0.0045 | 0.0064 | 0.0084 | 90% |
| Cr–Br | 2.514 | 1 | 0.0023 | 0.0026 | 0.0036 | 0.0049 | 0.0070 | 0.0092 | 90% |
| Cr–Br | 2.521 | 1 | 0.0023 | 0.0026 | 0.0037 | 0.0051 | 0.0073 | 0.0095 | 90% |
| Cr–Br | 2.539 | 1 | 0.0025 | 0.0029 | 0.0042 | 0.0058 | 0.0083 | 0.0109 | 87% |
| Cr–Br | 2.548 | 1 | 0.0025 | 0.0030 | 0.0044 | 0.0061 | 0.0088 | 0.0116 | 87% |
| Cr–Br | 2.550 | 1 | 0.0025 | 0.0029 | 0.0043 | 0.0060 | 0.0086 | 0.0113 | 87% |
| Cr–Br | 2.556 | 1 | 0.0026 | 0.0030 | 0.0045 | 0.0062 | 0.0090 | 0.0119 | 86% |
| Ga–Br | 2.260 | 1 | 0.0014 | 0.0015 | 0.0018 | 0.0023 | 0.0032 | 0.0041 | 96% |
| Ga–Br | 2.293 | 1 | 0.0016 | 0.0016 | 0.0021 | 0.0027 | 0.0038 | 0.0049 | 94% |
| Ga–Br | 2.309 | 1 | 0.0016 | 0.0017 | 0.0021 | 0.0028 | 0.0039 | 0.0050 | 95% |
| Ga–Br | 2.315 | 1 | 0.0016 | 0.0017 | 0.0022 | 0.0029 | 0.0041 | 0.0053 | 95% |
| Ga–Br | 2.398 | 1 | 0.0020 | 0.0022 | 0.0030 | 0.0041 | 0.0058 | 0.0076 | 94% |
| Ga–Br | 2.420 | 1 | 0.0020 | 0.0023 | 0.0032 | 0.0044 | 0.0063 | 0.0082 | 93% |
| Ag–Br | 2.585 | 1 | 0.0023 | 0.0032 | 0.0051 | 0.0074 | 0.0108 | 0.0143 | 91% |
| Ag–Br | 2.594 | 1 | 0.0024 | 0.0033 | 0.0054 | 0.0078 | 0.0114 | 0.0151 | 91% |
| Ag–Br | 2.638 | 1 | 0.0026 | 0.0036 | 0.0060 | 0.0087 | 0.0128 | 0.0170 | 86% |
| Ag–Br | 2.648 | 1 | 0.0027 | 0.0038 | 0.0064 | 0.0093 | 0.0137 | 0.0182 | 85% |
| Ag–Br | 2.748 | 1 | 0.0036 | 0.0067 | 0.0121 | 0.0177 | 0.0264 | 0.0351 | 83% |
| Ag–Br | 2.749 | 1 | 0.0037 | 0.0068 | 0.0124 | 0.0182 | 0.0271 | 0.0360 | 82% |
| Ag–Br | 2.900 | 1 | 0.0058 | 0.0146 | 0.0279 | 0.0415 | 0.0620 | 0.0826 | 70% |
| Ag–Br | 2.915 | 1 | 0.0061 | 0.0159 | 0.0305 | 0.0454 | 0.0678 | 0.0903 | 68% |

Where a shell is narrow, a measurement sees its thermal σ² and the static variance of its lengths added together. By kind, and split at any gap of over 0.2 Å, these are:

| Pair | Contacts in the primitive cell | Mean length (Å) | Static variance (Å²) | Thermal σ² at 20 K (Å²) | At 300 K | Range of lengths (Å) | Range of σ² at 300 K |
| --- | --- | --- | --- | --- | --- | --- | --- |
| Al–O | 2 | 1.749 | 0.0000 | 0.0022 | 0.0025 | 1.743 to 1.755 | 0.0024 to 0.0025 |
| Cr–O | 2 | 1.964 | 0.0005 | 0.0027 | 0.0034 | 1.942 to 1.986 | 0.0032 to 0.0037 |
| Ga–O | 2 | 1.845 | 0.0001 | 0.0021 | 0.0026 | 1.837 to 1.853 | 0.0025 to 0.0027 |
| Al–Br | 6 | 2.307 | 0.0025 | 0.0022 | 0.0033 | 2.240 to 2.382 | 0.0026 to 0.0042 |
| Cr–Br | 10 | 2.510 | 0.0015 | 0.0023 | 0.0051 | 2.452 to 2.556 | 0.0040 to 0.0062 |
| Ga–Br | 6 | 2.333 | 0.0033 | 0.0017 | 0.0032 | 2.260 to 2.420 | 0.0023 to 0.0044 |
| Ag–Br | 8 | 2.722 | 0.0148 | 0.0037 | 0.0195 | 2.585 to 2.915 | 0.0074 to 0.0454 |

#### Pair distribution

Every pair within 13.5 Å adds a Gaussian of variance σ² at its distance. With ρᵢⱼ(r) the pairs of two elements per Å and per atom, each counted from both of its atoms, ρ the atoms per Å³ and w an element's weight, G(r) = Σ wᵢ·wⱼ·ρᵢⱼ(r)/(⟨w⟩²·r) − 4πr·ρ. Here ρ = 1/29.182. For X-rays w is taken as the atomic number, and for neutrons it is the natural element's scattering length in pymatgen's table. At 300 K, in 1/Å²:

| r (Å) | X-rays | neutrons |
| --- | --- | --- |
| 1.20 | −0.52 | −0.52 |
| 1.30 | −0.56 | −0.56 |
| 1.40 | −0.60 | −0.60 |
| 1.50 | −0.65 | −0.65 |
| 1.60 | −0.69 | −0.68 |
| 1.70 | −0.68 | −0.48 |
| 1.80 | −0.61 | −0.05 |
| 1.90 | −0.66 | −0.25 |
| 2.00 | −0.78 | −0.63 |
| 2.10 | −0.89 | −0.87 |
| 2.20 | −0.46 | −0.35 |
| 2.30 | 0.72 | 1.02 |
| 2.40 | 0.46 | 0.42 |
| 2.50 | 0.94 | 0.43 |
| 2.60 | 0.62 | 0.03 |
| 2.70 | −0.15 | −0.53 |
| 2.80 | −0.65 | −0.85 |
| 2.90 | −0.83 | −0.83 |
| 3.00 | −0.73 | −0.39 |
| 3.10 | −0.77 | −0.43 |
| 3.20 | −0.96 | −0.57 |
| 3.30 | −0.72 | −0.16 |
| 3.40 | −0.12 | 0.41 |
| 3.50 | 0.47 | 0.72 |
| 3.60 | 0.82 | 0.76 |
| 3.70 | 1.14 | 0.96 |
| 3.80 | 1.41 | 1.21 |
| 3.90 | 1.39 | 1.17 |
| 4.00 | 0.99 | 0.78 |
| 4.10 | 0.54 | 0.36 |
| 4.20 | 0.23 | 0.08 |
| 4.30 | 0.05 | −0.06 |
| 4.40 | 0.01 | −0.02 |
| 4.50 | 0.03 | −0.05 |
| 4.60 | 0.00 | −0.19 |
| 4.70 | −0.12 | −0.30 |
| 4.80 | −0.30 | −0.45 |
| 4.90 | −0.50 | −0.64 |
| 5.00 | −0.65 | −0.77 |
| 5.10 | −0.84 | −0.91 |
| 5.20 | −0.90 | −0.94 |
| 5.30 | −0.80 | −0.84 |
| 5.40 | −0.66 | −0.73 |
| 5.50 | −0.49 | −0.56 |
| 5.60 | −0.25 | −0.29 |
| 5.70 | 0.01 | 0.02 |
| 5.80 | 0.29 | 0.35 |
| 5.90 | 0.54 | 0.62 |
| 6.00 | 0.68 | 0.74 |
| 6.10 | 0.65 | 0.65 |
| 6.20 | 0.43 | 0.37 |
| 6.30 | 0.13 | 0.04 |
| 6.40 | −0.14 | −0.22 |
| 6.50 | −0.29 | −0.33 |
| 6.60 | −0.32 | −0.31 |
| 6.70 | −0.30 | −0.24 |
| 6.80 | −0.28 | −0.16 |
| 6.90 | −0.22 | −0.04 |
| 7.00 | −0.11 | 0.10 |
| 7.10 | 0.06 | 0.28 |
| 7.20 | 0.28 | 0.48 |
| 7.30 | 0.50 | 0.64 |
| 7.40 | 0.65 | 0.72 |
| 7.50 | 0.67 | 0.67 |
| 7.60 | 0.54 | 0.50 |
| 7.70 | 0.33 | 0.27 |
| 7.80 | 0.11 | 0.02 |
| 7.90 | −0.08 | −0.18 |
| 8.00 | −0.22 | −0.30 |

#### Kinetic energies and isotopes

An atom's kinetic energy K is half of its share of every mode's energy, and its mean force constant is its mass times its mean square angular frequency. K exceeds the classical 3kT/2 by an amount that, when hot, goes as the force constant over the mass, so among one element's sites the stiffest draws the heavy isotopes most. Modes too soft to count elsewhere are given their classical energy here. For a nominal isotope one unit heavier than the element's mean mass m, whether or not it has one, ln β = (K/kT − 3/2)/(m + 1), to first order in the mass. For the first site below at 300 K that is (58.784/25.852 − 1.5)/(16.00 + 1) = 45.52×10⁻³. Between two phases at equilibrium the difference of their 1000 ln β is the vibrational part of the fractionation, per thousand. In the heaviest elements the nucleus's size matters more.

| Element | Atoms | Nearest neighbour (Å) | K at 20 K (meV) | K at 300 K | K at 600 K | Force constant (N/m) | 1000 ln β at 300 K | At 600 K |
| --- | --- | --- | --- | --- | --- | --- | --- | --- |
| O | 1 | 1.743 | 46.794 | 58.784 | 88.895 | 303 | 45.52 | 12.90 |
| O | 1 | 1.837 | 45.397 | 57.461 | 87.927 | 274 | 42.51 | 11.80 |
| Al | 1 | 1.755 | 35.344 | 50.511 | 83.838 | 276 | 16.22 | 4.34 |
| Al | 1 | 1.743 | 35.445 | 50.589 | 83.894 | 279 | 16.33 | 4.38 |
| Cr | 1 | 1.942 | 23.684 | 44.199 | 80.359 | 234 | 3.96 | 1.02 |
| Cr | 1 | 1.986 | 23.623 | 44.135 | 80.319 | 230 | 3.91 | 1.01 |
| Ga | 1 | 1.853 | 19.512 | 42.981 | 79.733 | 244 | 2.30 | 0.60 |
| Ga | 1 | 1.837 | 19.623 | 43.026 | 79.760 | 247 | 2.32 | 0.60 |
| Br | 1 | 2.382 | 11.219 | 40.222 | 78.289 | 93 | 0.69 | 0.18 |
| Br | 1 | 2.315 | 10.129 | 40.071 | 78.212 | 84 | 0.62 | 0.16 |
| Br | 1 | 2.260 | 9.405 | 40.085 | 78.223 | 85 | 0.62 | 0.16 |
| Br | 1 | 2.473 | 11.709 | 40.215 | 78.282 | 92 | 0.69 | 0.17 |
| Br | 1 | 2.240 | 9.040 | 40.066 | 78.222 | 85 | 0.62 | 0.16 |
| Br | 1 | 2.420 | 11.227 | 40.160 | 78.255 | 89 | 0.66 | 0.17 |
| Br | 1 | 2.490 | 11.673 | 40.197 | 78.273 | 91 | 0.68 | 0.17 |
| Br | 1 | 2.296 | 9.882 | 40.069 | 78.217 | 84 | 0.62 | 0.16 |
| Br | 1 | 2.309 | 10.504 | 40.175 | 78.265 | 90 | 0.67 | 0.17 |
| Br | 1 | 2.398 | 11.318 | 40.195 | 78.273 | 91 | 0.68 | 0.17 |
| Br | 1 | 2.452 | 10.941 | 40.074 | 78.211 | 83 | 0.62 | 0.16 |
| Br | 1 | 2.289 | 10.263 | 40.179 | 78.273 | 92 | 0.67 | 0.17 |
| Br | 1 | 2.293 | 9.673 | 40.047 | 78.202 | 82 | 0.61 | 0.15 |
| Br | 1 | 2.453 | 10.933 | 40.078 | 78.213 | 84 | 0.62 | 0.16 |
| Br | 1 | 2.364 | 11.256 | 40.248 | 78.303 | 95 | 0.70 | 0.18 |
| Br | 1 | 2.273 | 9.413 | 40.044 | 78.207 | 83 | 0.61 | 0.16 |
| Ag | 1 | 2.594 | 6.731 | 39.317 | 77.827 | 47 | 0.19 | 0.05 |
| Ag | 1 | 2.585 | 6.713 | 39.316 | 77.827 | 46 | 0.19 | 0.05 |

### Ordering F3-21

The phonons are the learned potential's, from a supercell of 1560 atoms and a mesh of 8×6×6 wave vectors. Distances are those of its static structure, with no thermal expansion.

#### Near contacts

Each row is a set of contacts that symmetry makes equal, in the first shell of its two elements. Two elements are listed if their shortest distance is within 1.25 times the larger of their nearest-neighbour distances. A shell ends at the widest gap in their distances that begins within 1.35 times the shortest. σ² is in Å². The last column is the share of the two atoms' separate motion at 300 K that their moving together removes.

| Pair | Length (Å) | In the primitive cell | σ² at 20 K | σ² at 100 K | σ² at 200 K | σ² at 300 K | σ² at 450 K | σ² at 600 K | Correlation |
| --- | --- | --- | --- | --- | --- | --- | --- | --- | --- |
| Al–O | 1.739 | 1 | 0.0022 | 0.0022 | 0.0023 | 0.0024 | 0.0028 | 0.0032 | 95% |
| Al–O | 1.750 | 1 | 0.0022 | 0.0023 | 0.0023 | 0.0025 | 0.0029 | 0.0034 | 95% |
| Al–O | 1.751 | 1 | 0.0022 | 0.0023 | 0.0023 | 0.0025 | 0.0029 | 0.0034 | 95% |
| Al–O | 1.751 | 1 | 0.0022 | 0.0023 | 0.0023 | 0.0025 | 0.0029 | 0.0034 | 95% |
| Cr–O | 1.961 | 1 | 0.0027 | 0.0027 | 0.0030 | 0.0034 | 0.0043 | 0.0054 | 93% |
| Cr–O | 1.961 | 1 | 0.0027 | 0.0027 | 0.0030 | 0.0034 | 0.0043 | 0.0054 | 93% |
| Cr–O | 1.962 | 1 | 0.0027 | 0.0027 | 0.0030 | 0.0034 | 0.0043 | 0.0054 | 93% |
| Cr–O | 1.962 | 1 | 0.0027 | 0.0027 | 0.0030 | 0.0034 | 0.0043 | 0.0054 | 93% |
| Ga–O | 1.842 | 1 | 0.0020 | 0.0021 | 0.0023 | 0.0025 | 0.0031 | 0.0038 | 94% |
| Ga–O | 1.842 | 1 | 0.0020 | 0.0021 | 0.0023 | 0.0025 | 0.0031 | 0.0038 | 94% |
| Ga–O | 1.842 | 1 | 0.0020 | 0.0021 | 0.0023 | 0.0026 | 0.0031 | 0.0038 | 94% |
| Ga–O | 1.858 | 1 | 0.0021 | 0.0022 | 0.0024 | 0.0027 | 0.0034 | 0.0041 | 94% |
| Al–Br | 2.240 | 1 | 0.0019 | 0.0019 | 0.0022 | 0.0026 | 0.0034 | 0.0043 | 95% |
| Al–Br | 2.241 | 1 | 0.0019 | 0.0019 | 0.0022 | 0.0026 | 0.0034 | 0.0043 | 95% |
| Al–Br | 2.242 | 1 | 0.0019 | 0.0019 | 0.0022 | 0.0026 | 0.0034 | 0.0043 | 95% |
| Al–Br | 2.275 | 1 | 0.0020 | 0.0021 | 0.0024 | 0.0030 | 0.0040 | 0.0051 | 93% |
| Al–Br | 2.288 | 1 | 0.0021 | 0.0021 | 0.0025 | 0.0030 | 0.0040 | 0.0051 | 95% |
| Al–Br | 2.297 | 1 | 0.0021 | 0.0022 | 0.0026 | 0.0032 | 0.0042 | 0.0054 | 95% |
| Al–Br | 2.297 | 1 | 0.0021 | 0.0022 | 0.0026 | 0.0032 | 0.0043 | 0.0054 | 95% |
| Al–Br | 2.297 | 1 | 0.0021 | 0.0022 | 0.0026 | 0.0032 | 0.0042 | 0.0054 | 95% |
| Al–Br | 2.367 | 1 | 0.0025 | 0.0026 | 0.0032 | 0.0041 | 0.0056 | 0.0072 | 94% |
| Al–Br | 2.386 | 1 | 0.0026 | 0.0027 | 0.0034 | 0.0043 | 0.0059 | 0.0076 | 93% |
| Al–Br | 2.386 | 1 | 0.0026 | 0.0027 | 0.0034 | 0.0043 | 0.0059 | 0.0077 | 93% |
| Al–Br | 2.388 | 1 | 0.0026 | 0.0027 | 0.0034 | 0.0043 | 0.0060 | 0.0077 | 92% |
| Cr–Br | 2.452 | 1 | 0.0021 | 0.0022 | 0.0030 | 0.0040 | 0.0057 | 0.0074 | 92% |
| Cr–Br | 2.452 | 1 | 0.0021 | 0.0023 | 0.0030 | 0.0040 | 0.0057 | 0.0075 | 92% |
| Cr–Br | 2.452 | 1 | 0.0021 | 0.0023 | 0.0030 | 0.0040 | 0.0057 | 0.0075 | 92% |
| Cr–Br | 2.453 | 1 | 0.0021 | 0.0023 | 0.0030 | 0.0041 | 0.0057 | 0.0075 | 92% |
| Cr–Br | 2.480 | 1 | 0.0021 | 0.0023 | 0.0032 | 0.0044 | 0.0062 | 0.0081 | 90% |
| Cr–Br | 2.482 | 1 | 0.0021 | 0.0024 | 0.0033 | 0.0044 | 0.0063 | 0.0082 | 90% |
| Cr–Br | 2.482 | 1 | 0.0021 | 0.0024 | 0.0033 | 0.0044 | 0.0063 | 0.0082 | 90% |
| Cr–Br | 2.482 | 1 | 0.0021 | 0.0024 | 0.0033 | 0.0044 | 0.0063 | 0.0082 | 90% |
| Cr–Br | 2.517 | 1 | 0.0023 | 0.0026 | 0.0036 | 0.0050 | 0.0071 | 0.0093 | 90% |
| Cr–Br | 2.517 | 1 | 0.0023 | 0.0026 | 0.0036 | 0.0050 | 0.0071 | 0.0093 | 90% |
| Cr–Br | 2.517 | 1 | 0.0023 | 0.0026 | 0.0036 | 0.0050 | 0.0071 | 0.0093 | 90% |
| Cr–Br | 2.518 | 1 | 0.0023 | 0.0026 | 0.0037 | 0.0050 | 0.0071 | 0.0094 | 90% |
| Cr–Br | 2.544 | 1 | 0.0025 | 0.0029 | 0.0043 | 0.0060 | 0.0086 | 0.0113 | 86% |
| Cr–Br | 2.544 | 1 | 0.0025 | 0.0029 | 0.0043 | 0.0059 | 0.0085 | 0.0112 | 87% |
| Cr–Br | 2.546 | 1 | 0.0025 | 0.0029 | 0.0043 | 0.0060 | 0.0086 | 0.0113 | 86% |
| Cr–Br | 2.547 | 1 | 0.0025 | 0.0030 | 0.0043 | 0.0060 | 0.0087 | 0.0114 | 86% |
| Cr–Br | 2.551 | 1 | 0.0025 | 0.0030 | 0.0044 | 0.0061 | 0.0088 | 0.0115 | 86% |
| Cr–Br | 2.552 | 1 | 0.0025 | 0.0030 | 0.0044 | 0.0061 | 0.0088 | 0.0116 | 86% |
| Cr–Br | 2.553 | 1 | 0.0025 | 0.0030 | 0.0044 | 0.0061 | 0.0088 | 0.0115 | 86% |
| Cr–Br | 2.553 | 1 | 0.0025 | 0.0030 | 0.0044 | 0.0061 | 0.0088 | 0.0116 | 86% |
| Ga–Br | 2.259 | 1 | 0.0014 | 0.0015 | 0.0018 | 0.0023 | 0.0032 | 0.0041 | 96% |
| Ga–Br | 2.289 | 1 | 0.0015 | 0.0016 | 0.0021 | 0.0027 | 0.0038 | 0.0049 | 94% |
| Ga–Br | 2.289 | 1 | 0.0015 | 0.0016 | 0.0021 | 0.0027 | 0.0037 | 0.0049 | 94% |
| Ga–Br | 2.290 | 1 | 0.0015 | 0.0016 | 0.0021 | 0.0027 | 0.0038 | 0.0049 | 94% |
| Ga–Br | 2.308 | 1 | 0.0016 | 0.0017 | 0.0021 | 0.0028 | 0.0038 | 0.0050 | 95% |
| Ga–Br | 2.309 | 1 | 0.0016 | 0.0017 | 0.0021 | 0.0028 | 0.0039 | 0.0050 | 95% |
| Ga–Br | 2.309 | 1 | 0.0016 | 0.0017 | 0.0021 | 0.0028 | 0.0039 | 0.0050 | 95% |
| Ga–Br | 2.313 | 1 | 0.0016 | 0.0017 | 0.0022 | 0.0029 | 0.0040 | 0.0052 | 95% |
| Ga–Br | 2.395 | 1 | 0.0019 | 0.0021 | 0.0029 | 0.0040 | 0.0057 | 0.0075 | 95% |
| Ga–Br | 2.395 | 1 | 0.0019 | 0.0021 | 0.0029 | 0.0040 | 0.0057 | 0.0075 | 94% |
| Ga–Br | 2.395 | 1 | 0.0019 | 0.0021 | 0.0029 | 0.0040 | 0.0057 | 0.0075 | 94% |
| Ga–Br | 2.417 | 1 | 0.0020 | 0.0022 | 0.0032 | 0.0043 | 0.0062 | 0.0081 | 93% |
| Ag–Br | 2.586 | 1 | 0.0023 | 0.0032 | 0.0052 | 0.0074 | 0.0109 | 0.0144 | 92% |
| Ag–Br | 2.587 | 1 | 0.0024 | 0.0032 | 0.0052 | 0.0075 | 0.0110 | 0.0146 | 91% |
| Ag–Br | 2.589 | 1 | 0.0024 | 0.0032 | 0.0053 | 0.0076 | 0.0112 | 0.0148 | 91% |
| Ag–Br | 2.590 | 1 | 0.0024 | 0.0032 | 0.0053 | 0.0076 | 0.0111 | 0.0147 | 91% |
| Ag–Br | 2.640 | 1 | 0.0026 | 0.0037 | 0.0061 | 0.0088 | 0.0130 | 0.0172 | 86% |
| Ag–Br | 2.644 | 1 | 0.0027 | 0.0037 | 0.0063 | 0.0091 | 0.0134 | 0.0177 | 86% |
| Ag–Br | 2.644 | 1 | 0.0027 | 0.0037 | 0.0063 | 0.0091 | 0.0134 | 0.0177 | 86% |
| Ag–Br | 2.645 | 1 | 0.0027 | 0.0038 | 0.0063 | 0.0091 | 0.0135 | 0.0178 | 86% |
| Ag–Br | 2.733 | 1 | 0.0035 | 0.0063 | 0.0113 | 0.0166 | 0.0247 | 0.0328 | 84% |
| Ag–Br | 2.738 | 1 | 0.0036 | 0.0064 | 0.0115 | 0.0170 | 0.0252 | 0.0335 | 83% |
| Ag–Br | 2.740 | 1 | 0.0036 | 0.0065 | 0.0117 | 0.0172 | 0.0256 | 0.0340 | 83% |
| Ag–Br | 2.761 | 1 | 0.0038 | 0.0072 | 0.0132 | 0.0194 | 0.0289 | 0.0384 | 82% |
| Ag–Br | 2.879 | 1 | 0.0054 | 0.0131 | 0.0250 | 0.0371 | 0.0554 | 0.0737 | 72% |
| Ag–Br | 2.932 | 1 | 0.0065 | 0.0174 | 0.0336 | 0.0500 | 0.0747 | 0.0995 | 66% |
| Ag–Br | 2.936 | 1 | 0.0065 | 0.0176 | 0.0339 | 0.0505 | 0.0755 | 0.1005 | 65% |
| Ag–Br | 2.943 | 1 | 0.0067 | 0.0185 | 0.0357 | 0.0532 | 0.0795 | 0.1059 | 64% |

Where a shell is narrow, a measurement sees its thermal σ² and the static variance of its lengths added together. By kind, and split at any gap of over 0.2 Å, these are:

| Pair | Contacts in the primitive cell | Mean length (Å) | Static variance (Å²) | Thermal σ² at 20 K (Å²) | At 300 K | Range of lengths (Å) | Range of σ² at 300 K |
| --- | --- | --- | --- | --- | --- | --- | --- |
| Al–O | 4 | 1.748 | 0.0000 | 0.0022 | 0.0025 | 1.739 to 1.751 | 0.0024 to 0.0025 |
| Cr–O | 4 | 1.962 | 0.0000 | 0.0027 | 0.0034 | 1.961 to 1.962 | 0.0034 to 0.0034 |
| Ga–O | 4 | 1.846 | 0.0000 | 0.0021 | 0.0026 | 1.842 to 1.858 | 0.0025 to 0.0027 |
| Al–Br | 12 | 2.309 | 0.0031 | 0.0022 | 0.0034 | 2.240 to 2.388 | 0.0026 to 0.0043 |
| Cr–Br | 20 | 2.510 | 0.0014 | 0.0023 | 0.0051 | 2.452 to 2.553 | 0.0040 to 0.0061 |
| Ga–Br | 12 | 2.331 | 0.0027 | 0.0017 | 0.0032 | 2.259 to 2.417 | 0.0023 to 0.0043 |
| Ag–Br | 16 | 2.724 | 0.0164 | 0.0037 | 0.0204 | 2.586 to 2.943 | 0.0074 to 0.0532 |

#### Pair distribution

Every pair within 13.5 Å adds a Gaussian of variance σ² at its distance. With ρᵢⱼ(r) the pairs of two elements per Å and per atom, each counted from both of its atoms, ρ the atoms per Å³ and w an element's weight, G(r) = Σ wᵢ·wⱼ·ρᵢⱼ(r)/(⟨w⟩²·r) − 4πr·ρ. Here ρ = 1/29.194. For X-rays w is taken as the atomic number, and for neutrons it is the natural element's scattering length in pymatgen's table. At 300 K, in 1/Å²:

| r (Å) | X-rays | neutrons |
| --- | --- | --- |
| 1.20 | −0.52 | −0.52 |
| 1.30 | −0.56 | −0.56 |
| 1.40 | −0.60 | −0.60 |
| 1.50 | −0.65 | −0.65 |
| 1.60 | −0.69 | −0.68 |
| 1.70 | −0.68 | −0.48 |
| 1.80 | −0.61 | −0.07 |
| 1.90 | −0.66 | −0.24 |
| 2.00 | −0.77 | −0.62 |
| 2.10 | −0.89 | −0.88 |
| 2.20 | −0.47 | −0.36 |
| 2.30 | 0.75 | 1.05 |
| 2.40 | 0.47 | 0.44 |
| 2.50 | 0.92 | 0.41 |
| 2.60 | 0.62 | 0.03 |
| 2.70 | −0.15 | −0.53 |
| 2.80 | −0.67 | −0.86 |
| 2.90 | −0.85 | −0.83 |
| 3.00 | −0.72 | −0.39 |
| 3.10 | −0.77 | −0.43 |
| 3.20 | −0.96 | −0.57 |
| 3.30 | −0.70 | −0.15 |
| 3.40 | −0.10 | 0.44 |
| 3.50 | 0.39 | 0.62 |
| 3.60 | 0.78 | 0.72 |
| 3.70 | 1.15 | 0.98 |
| 3.80 | 1.47 | 1.26 |
| 3.90 | 1.44 | 1.21 |
| 4.00 | 1.00 | 0.78 |
| 4.10 | 0.52 | 0.34 |
| 4.20 | 0.21 | 0.06 |
| 4.30 | 0.04 | −0.07 |
| 4.40 | 0.01 | −0.02 |
| 4.50 | 0.03 | −0.05 |
| 4.60 | −0.01 | −0.20 |
| 4.70 | −0.12 | −0.30 |
| 4.80 | −0.30 | −0.45 |
| 4.90 | −0.52 | −0.67 |
| 5.00 | −0.65 | −0.78 |
| 5.10 | −0.82 | −0.90 |
| 5.20 | −0.88 | −0.91 |
| 5.30 | −0.78 | −0.82 |
| 5.40 | −0.67 | −0.73 |
| 5.50 | −0.50 | −0.57 |
| 5.60 | −0.25 | −0.30 |
| 5.70 | 0.00 | 0.02 |
| 5.80 | 0.26 | 0.33 |
| 5.90 | 0.50 | 0.60 |
| 6.00 | 0.65 | 0.73 |
| 6.10 | 0.64 | 0.65 |
| 6.20 | 0.44 | 0.38 |
| 6.30 | 0.13 | 0.04 |
| 6.40 | −0.13 | −0.21 |
| 6.50 | −0.27 | −0.31 |
| 6.60 | −0.29 | −0.28 |
| 6.70 | −0.27 | −0.21 |
| 6.80 | −0.24 | −0.13 |
| 6.90 | −0.18 | −0.02 |
| 7.00 | −0.06 | 0.13 |
| 7.10 | 0.10 | 0.30 |
| 7.20 | 0.31 | 0.49 |
| 7.30 | 0.51 | 0.64 |
| 7.40 | 0.64 | 0.71 |
| 7.50 | 0.65 | 0.66 |
| 7.60 | 0.53 | 0.49 |
| 7.70 | 0.31 | 0.26 |
| 7.80 | 0.09 | 0.01 |
| 7.90 | −0.10 | −0.19 |
| 8.00 | −0.24 | −0.31 |

#### Kinetic energies and isotopes

An atom's kinetic energy K is half of its share of every mode's energy, and its mean force constant is its mass times its mean square angular frequency. K exceeds the classical 3kT/2 by an amount that, when hot, goes as the force constant over the mass, so among one element's sites the stiffest draws the heavy isotopes most. Modes too soft to count elsewhere are given their classical energy here. For a nominal isotope one unit heavier than the element's mean mass m, whether or not it has one, ln β = (K/kT − 3/2)/(m + 1), to first order in the mass. For the first site below at 300 K that is (58.094/25.852 − 1.5)/(16.00 + 1) = 43.95×10⁻³. Between two phases at equilibrium the difference of their 1000 ln β is the vibrational part of the fractionation, per thousand. In the heaviest elements the nucleus's size matters more.

| Element | Atoms | Nearest neighbour (Å) | K at 20 K (meV) | K at 300 K | K at 600 K | Force constant (N/m) | 1000 ln β at 300 K | At 600 K |
| --- | --- | --- | --- | --- | --- | --- | --- | --- |
| O | 1 | 1.739 | 46.088 | 58.094 | 88.396 | 288 | 43.95 | 12.33 |
| O | 1 | 1.751 | 46.180 | 58.150 | 88.421 | 289 | 44.08 | 12.36 |
| O | 1 | 1.751 | 46.174 | 58.146 | 88.419 | 289 | 44.07 | 12.36 |
| O | 1 | 1.750 | 46.160 | 58.135 | 88.413 | 289 | 44.05 | 12.35 |
| Al | 1 | 1.751 | 35.357 | 50.478 | 83.824 | 275 | 16.17 | 4.33 |
| Al | 1 | 1.739 | 35.471 | 50.566 | 83.885 | 278 | 16.30 | 4.37 |
| Al | 1 | 1.750 | 35.362 | 50.479 | 83.825 | 275 | 16.18 | 4.33 |
| Al | 1 | 1.751 | 35.357 | 50.476 | 83.822 | 275 | 16.17 | 4.33 |
| Cr | 1 | 1.961 | 23.664 | 44.175 | 80.343 | 232 | 3.94 | 1.02 |
| Cr | 1 | 1.961 | 23.662 | 44.174 | 80.342 | 232 | 3.94 | 1.02 |
| Cr | 1 | 1.962 | 23.660 | 44.171 | 80.341 | 232 | 3.94 | 1.02 |
| Cr | 1 | 1.962 | 23.675 | 44.178 | 80.345 | 233 | 3.94 | 1.02 |
| Ga | 1 | 1.858 | 19.460 | 42.990 | 79.737 | 244 | 2.30 | 0.60 |
| Ga | 1 | 1.842 | 19.581 | 43.038 | 79.765 | 248 | 2.33 | 0.60 |
| Ga | 1 | 1.842 | 19.580 | 43.037 | 79.765 | 248 | 2.33 | 0.60 |
| Ga | 1 | 1.842 | 19.583 | 43.037 | 79.765 | 248 | 2.33 | 0.60 |
| Br | 1 | 2.417 | 11.281 | 40.177 | 78.264 | 90 | 0.67 | 0.17 |
| Br | 1 | 2.297 | 9.885 | 40.072 | 78.218 | 85 | 0.62 | 0.16 |
| Br | 1 | 2.242 | 9.035 | 40.060 | 78.219 | 85 | 0.61 | 0.16 |
| Br | 1 | 2.482 | 11.695 | 40.206 | 78.278 | 92 | 0.68 | 0.17 |
| Br | 1 | 2.241 | 9.024 | 40.061 | 78.219 | 85 | 0.61 | 0.16 |
| Br | 1 | 2.388 | 11.141 | 40.193 | 78.275 | 92 | 0.68 | 0.17 |
| Br | 1 | 2.480 | 11.723 | 40.213 | 78.282 | 92 | 0.69 | 0.17 |
| Br | 1 | 2.313 | 10.122 | 40.070 | 78.212 | 84 | 0.62 | 0.16 |
| Br | 1 | 2.309 | 10.530 | 40.182 | 78.269 | 91 | 0.67 | 0.17 |
| Br | 1 | 2.395 | 11.383 | 40.214 | 78.283 | 93 | 0.69 | 0.17 |
| Br | 1 | 2.452 | 10.952 | 40.079 | 78.213 | 84 | 0.62 | 0.16 |
| Br | 1 | 2.288 | 10.255 | 40.177 | 78.272 | 91 | 0.67 | 0.17 |
| Br | 1 | 2.290 | 9.673 | 40.054 | 78.205 | 83 | 0.61 | 0.16 |
| Br | 1 | 2.453 | 10.935 | 40.075 | 78.211 | 83 | 0.62 | 0.16 |
| Br | 1 | 2.367 | 11.207 | 40.230 | 78.294 | 94 | 0.69 | 0.18 |
| Br | 1 | 2.289 | 9.667 | 40.055 | 78.206 | 83 | 0.61 | 0.16 |
| Br | 1 | 2.386 | 11.170 | 40.203 | 78.280 | 92 | 0.68 | 0.17 |
| Br | 1 | 2.297 | 9.880 | 40.067 | 78.216 | 84 | 0.62 | 0.16 |
| Br | 1 | 2.240 | 9.025 | 40.062 | 78.220 | 85 | 0.61 | 0.16 |
| Br | 1 | 2.482 | 11.699 | 40.206 | 78.278 | 92 | 0.68 | 0.17 |
| Br | 1 | 2.259 | 9.419 | 40.093 | 78.228 | 86 | 0.63 | 0.16 |
| Br | 1 | 2.386 | 11.136 | 40.195 | 78.276 | 92 | 0.68 | 0.17 |
| Br | 1 | 2.482 | 11.675 | 40.202 | 78.276 | 92 | 0.68 | 0.17 |
| Br | 1 | 2.297 | 9.876 | 40.067 | 78.216 | 84 | 0.62 | 0.16 |
| Br | 1 | 2.308 | 10.545 | 40.188 | 78.272 | 91 | 0.67 | 0.17 |
| Br | 1 | 2.395 | 11.389 | 40.216 | 78.284 | 93 | 0.69 | 0.17 |
| Br | 1 | 2.452 | 10.931 | 40.074 | 78.211 | 83 | 0.62 | 0.16 |
| Br | 1 | 2.309 | 10.534 | 40.182 | 78.269 | 91 | 0.67 | 0.17 |
| Br | 1 | 2.289 | 9.655 | 40.052 | 78.205 | 83 | 0.61 | 0.16 |
| Br | 1 | 2.452 | 10.961 | 40.081 | 78.215 | 84 | 0.62 | 0.16 |
| Br | 1 | 2.395 | 11.384 | 40.214 | 78.283 | 93 | 0.69 | 0.17 |
| Br | 1 | 2.275 | 9.431 | 40.043 | 78.206 | 83 | 0.60 | 0.16 |
| Ag | 1 | 2.590 | 6.724 | 39.313 | 77.825 | 46 | 0.19 | 0.05 |
| Ag | 1 | 2.587 | 6.712 | 39.318 | 77.828 | 47 | 0.19 | 0.05 |
| Ag | 1 | 2.589 | 6.707 | 39.318 | 77.828 | 47 | 0.19 | 0.05 |
| Ag | 1 | 2.586 | 6.714 | 39.319 | 77.828 | 47 | 0.19 | 0.05 |

### Ordering F3-1

The phonons are the learned potential's, from a supercell of 1378 atoms and a mesh of 10×10×6 wave vectors. Distances are those of its static structure, with no thermal expansion.

#### Near contacts

Each row is a set of contacts that symmetry makes equal, in the first shell of its two elements. Two elements are listed if their shortest distance is within 1.25 times the larger of their nearest-neighbour distances. A shell ends at the widest gap in their distances that begins within 1.35 times the shortest. σ² is in Å². The last column is the share of the two atoms' separate motion at 300 K that their moving together removes.

| Pair | Length (Å) | In the primitive cell | σ² at 20 K | σ² at 100 K | σ² at 200 K | σ² at 300 K | σ² at 450 K | σ² at 600 K | Correlation |
| --- | --- | --- | --- | --- | --- | --- | --- | --- | --- |
| Al–O | 1.738 | 2 | 0.0022 | 0.0022 | 0.0023 | 0.0024 | 0.0028 | 0.0032 | 95% |
| Cr–O | 1.963 | 2 | 0.0027 | 0.0027 | 0.0030 | 0.0034 | 0.0044 | 0.0054 | 93% |
| Ga–O | 1.858 | 2 | 0.0021 | 0.0022 | 0.0024 | 0.0027 | 0.0034 | 0.0041 | 94% |
| Al–Br | 2.276 | 2 | 0.0021 | 0.0021 | 0.0025 | 0.0030 | 0.0040 | 0.0051 | 93% |
| Al–Br | 2.291 | 2 | 0.0021 | 0.0022 | 0.0025 | 0.0030 | 0.0041 | 0.0052 | 95% |
| Al–Br | 2.365 | 2 | 0.0025 | 0.0026 | 0.0032 | 0.0040 | 0.0055 | 0.0071 | 94% |
| Cr–Br | 2.453 | 2 | 0.0021 | 0.0023 | 0.0030 | 0.0040 | 0.0057 | 0.0075 | 92% |
| Cr–Br | 2.482 | 2 | 0.0021 | 0.0024 | 0.0032 | 0.0044 | 0.0062 | 0.0082 | 90% |
| Cr–Br | 2.517 | 2 | 0.0023 | 0.0026 | 0.0036 | 0.0050 | 0.0071 | 0.0093 | 90% |
| Cr–Br | 2.542 | 2 | 0.0025 | 0.0029 | 0.0043 | 0.0059 | 0.0085 | 0.0112 | 87% |
| Cr–Br | 2.556 | 2 | 0.0026 | 0.0030 | 0.0044 | 0.0061 | 0.0089 | 0.0116 | 87% |
| Ga–Br | 2.260 | 2 | 0.0014 | 0.0015 | 0.0018 | 0.0023 | 0.0032 | 0.0041 | 96% |
| Ga–Br | 2.313 | 2 | 0.0016 | 0.0017 | 0.0022 | 0.0029 | 0.0040 | 0.0052 | 95% |
| Ga–Br | 2.414 | 2 | 0.0020 | 0.0022 | 0.0031 | 0.0042 | 0.0061 | 0.0080 | 93% |
| Ag–Br | 2.590 | 2 | 0.0024 | 0.0032 | 0.0053 | 0.0076 | 0.0111 | 0.0147 | 91% |
| Ag–Br | 2.642 | 2 | 0.0026 | 0.0037 | 0.0062 | 0.0089 | 0.0132 | 0.0174 | 86% |
| Ag–Br | 2.761 | 2 | 0.0038 | 0.0072 | 0.0131 | 0.0193 | 0.0287 | 0.0381 | 81% |
| Ag–Br | 2.884 | 2 | 0.0055 | 0.0134 | 0.0256 | 0.0380 | 0.0568 | 0.0756 | 71% |

Where a shell is narrow, a measurement sees its thermal σ² and the static variance of its lengths added together. By kind, and split at any gap of over 0.2 Å, these are:

| Pair | Contacts in the primitive cell | Mean length (Å) | Static variance (Å²) | Thermal σ² at 20 K (Å²) | At 300 K | Range of lengths (Å) | Range of σ² at 300 K |
| --- | --- | --- | --- | --- | --- | --- | --- |
| Al–O | 2 | 1.738 | 0.0000 | 0.0022 | 0.0024 | 1.738 to 1.738 | 0.0024 to 0.0024 |
| Cr–O | 2 | 1.963 | 0.0000 | 0.0027 | 0.0034 | 1.963 to 1.963 | 0.0034 to 0.0034 |
| Ga–O | 2 | 1.858 | 0.0000 | 0.0021 | 0.0027 | 1.858 to 1.858 | 0.0027 to 0.0027 |
| Al–Br | 6 | 2.311 | 0.0015 | 0.0022 | 0.0034 | 2.276 to 2.365 | 0.0030 to 0.0040 |
| Cr–Br | 10 | 2.510 | 0.0014 | 0.0023 | 0.0051 | 2.453 to 2.556 | 0.0040 to 0.0061 |
| Ga–Br | 6 | 2.329 | 0.0041 | 0.0017 | 0.0031 | 2.260 to 2.414 | 0.0023 to 0.0042 |
| Ag–Br | 8 | 2.719 | 0.0129 | 0.0036 | 0.0185 | 2.590 to 2.884 | 0.0076 to 0.0380 |

#### Pair distribution

Every pair within 13.5 Å adds a Gaussian of variance σ² at its distance. With ρᵢⱼ(r) the pairs of two elements per Å and per atom, each counted from both of its atoms, ρ the atoms per Å³ and w an element's weight, G(r) = Σ wᵢ·wⱼ·ρᵢⱼ(r)/(⟨w⟩²·r) − 4πr·ρ. Here ρ = 1/29.146. For X-rays w is taken as the atomic number, and for neutrons it is the natural element's scattering length in pymatgen's table. At 300 K, in 1/Å²:

| r (Å) | X-rays | neutrons |
| --- | --- | --- |
| 1.20 | −0.52 | −0.52 |
| 1.30 | −0.56 | −0.56 |
| 1.40 | −0.60 | −0.60 |
| 1.50 | −0.65 | −0.65 |
| 1.60 | −0.69 | −0.68 |
| 1.70 | −0.67 | −0.44 |
| 1.80 | −0.65 | −0.22 |
| 1.90 | −0.64 | −0.15 |
| 2.00 | −0.77 | −0.61 |
| 2.10 | −0.89 | −0.88 |
| 2.20 | −0.42 | −0.32 |
| 2.30 | 0.69 | 1.00 |
| 2.40 | 0.43 | 0.39 |
| 2.50 | 0.95 | 0.44 |
| 2.60 | 0.61 | 0.03 |
| 2.70 | −0.15 | −0.53 |
| 2.80 | −0.64 | −0.84 |
| 2.90 | −0.80 | −0.81 |
| 3.00 | −0.73 | −0.41 |
| 3.10 | −0.79 | −0.45 |
| 3.20 | −0.97 | −0.59 |
| 3.30 | −0.73 | −0.16 |
| 3.40 | −0.10 | 0.50 |
| 3.50 | 0.40 | 0.64 |
| 3.60 | 0.79 | 0.70 |
| 3.70 | 1.12 | 0.93 |
| 3.80 | 1.34 | 1.14 |
| 3.90 | 1.34 | 1.13 |
| 4.00 | 1.01 | 0.81 |
| 4.10 | 0.57 | 0.41 |
| 4.20 | 0.26 | 0.13 |
| 4.30 | 0.08 | −0.03 |
| 4.40 | 0.04 | 0.01 |
| 4.50 | 0.06 | −0.02 |
| 4.60 | 0.02 | −0.16 |
| 4.70 | −0.10 | −0.28 |
| 4.80 | −0.29 | −0.44 |
| 4.90 | −0.55 | −0.69 |
| 5.00 | −0.73 | −0.84 |
| 5.10 | −0.90 | −0.97 |
| 5.20 | −0.96 | −1.00 |
| 5.30 | −0.83 | −0.87 |
| 5.40 | −0.65 | −0.71 |
| 5.50 | −0.46 | −0.52 |
| 5.60 | −0.22 | −0.27 |
| 5.70 | 0.06 | 0.04 |
| 5.80 | 0.36 | 0.38 |
| 5.90 | 0.63 | 0.67 |
| 6.00 | 0.75 | 0.79 |
| 6.10 | 0.68 | 0.67 |
| 6.20 | 0.44 | 0.37 |
| 6.30 | 0.11 | 0.01 |
| 6.40 | −0.18 | −0.27 |
| 6.50 | −0.33 | −0.38 |
| 6.60 | −0.36 | −0.35 |
| 6.70 | −0.34 | −0.27 |
| 6.80 | −0.32 | −0.18 |
| 6.90 | −0.27 | −0.07 |
| 7.00 | −0.17 | 0.07 |
| 7.10 | −0.01 | 0.25 |
| 7.20 | 0.23 | 0.45 |
| 7.30 | 0.47 | 0.63 |
| 7.40 | 0.63 | 0.70 |
| 7.50 | 0.66 | 0.66 |
| 7.60 | 0.56 | 0.51 |
| 7.70 | 0.36 | 0.29 |
| 7.80 | 0.14 | 0.04 |
| 7.90 | −0.04 | −0.17 |
| 8.00 | −0.18 | −0.28 |

#### Kinetic energies and isotopes

An atom's kinetic energy K is half of its share of every mode's energy, and its mean force constant is its mass times its mean square angular frequency. K exceeds the classical 3kT/2 by an amount that, when hot, goes as the force constant over the mass, so among one element's sites the stiffest draws the heavy isotopes most. Modes too soft to count elsewhere are given their classical energy here. For a nominal isotope one unit heavier than the element's mean mass m, whether or not it has one, ln β = (K/kT − 3/2)/(m + 1), to first order in the mass. For the first site below at 300 K that is (58.099/25.852 − 1.5)/(16.00 + 1) = 43.97×10⁻³. Between two phases at equilibrium the difference of their 1000 ln β is the vibrational part of the fractionation, per thousand. In the heaviest elements the nucleus's size matters more.

| Element | Atoms | Nearest neighbour (Å) | K at 20 K (meV) | K at 300 K | K at 600 K | Force constant (N/m) | 1000 ln β at 300 K | At 600 K |
| --- | --- | --- | --- | --- | --- | --- | --- | --- |
| O | 2 | 1.738 | 46.087 | 58.099 | 88.402 | 288 | 43.97 | 12.34 |
| Al | 2 | 1.738 | 35.476 | 50.567 | 83.887 | 279 | 16.30 | 4.38 |
| Cr | 2 | 1.963 | 23.657 | 44.170 | 80.340 | 232 | 3.94 | 1.02 |
| Ga | 2 | 1.858 | 19.476 | 42.993 | 79.739 | 244 | 2.31 | 0.60 |
| Br | 2 | 2.414 | 11.326 | 40.191 | 78.271 | 91 | 0.68 | 0.17 |
| Br | 2 | 2.313 | 10.145 | 40.074 | 78.214 | 84 | 0.62 | 0.16 |
| Br | 2 | 2.260 | 9.423 | 40.089 | 78.226 | 85 | 0.63 | 0.16 |
| Br | 2 | 2.482 | 11.683 | 40.204 | 78.277 | 92 | 0.68 | 0.17 |
| Br | 2 | 2.291 | 10.228 | 40.167 | 78.267 | 91 | 0.66 | 0.17 |
| Br | 2 | 2.365 | 11.204 | 40.230 | 78.294 | 94 | 0.69 | 0.18 |
| Br | 2 | 2.453 | 10.933 | 40.075 | 78.211 | 83 | 0.62 | 0.16 |
| Br | 2 | 2.276 | 9.426 | 40.038 | 78.203 | 83 | 0.60 | 0.15 |
| Ag | 2 | 2.590 | 6.717 | 39.314 | 77.826 | 46 | 0.19 | 0.05 |

### Limits

As a test, six supercells were drawn from the harmonic phonons' own distribution of displacements, with zero-point motion. This is the rms force that the harmonic constants miss in them, as a share of the whole, at the first of 100, 300 and 600 K where it passes 40%. The test's supercell is smaller than the phonons', and has harmonic constants of its own. A large share need not shift an element's mean frequency much.

| T (K) | All atoms of ordering F3-4 | O | Al | Cr | Ga | Br | Ag |
| --- | --- | --- | --- | --- | --- | --- | --- |
| 300 | 31% | 23% | 26% | 25% | 32% | 37% | 60% |
| 600 | 44% | 32% | 36% | 29% | 39% | 51% | 73% |

| T (K) | All atoms of ordering F3-6 | O | Al | Cr | Ga | Br | Ag |
| --- | --- | --- | --- | --- | --- | --- | --- |
| 300 | 30% | 23% | 29% | 22% | 26% | 35% | 60% |
| 600 | 43% | 33% | 36% | 30% | 39% | 49% | 74% |

| T (K) | All atoms of ordering F3-21 | O | Ag | Cr | Al | Ga | Br |
| --- | --- | --- | --- | --- | --- | --- | --- |
| 300 | 31% | 22% | 57% | 23% | 28% | 30% | 36% |
| 600 | 42% | 31% | 60% | 33% | 36% | 38% | 48% |

| T (K) | All atoms of ordering F3-1 | O | Al | Cr | Ga | Br | Ag |
| --- | --- | --- | --- | --- | --- | --- | --- |
| 300 | 30% | 23% | 24% | 24% | 29% | 35% | 56% |
| 600 | 44% | 29% | 39% | 31% | 39% | 52% | 68% |

The motion is harmonic, so the peaks are symmetric. These values have no error bar of their own. The potential has no spins, so magnetic order, its heat capacity and its coupling to the lattice are left out. In ordering F3-4 44% of the rms force at 600 K isn't harmonic, so its values at that temperature and above are rough. For Ag in ordering F3-4 60% of the rms force isn't harmonic at 300 K, so that element's motion is rough from there. In ordering F3-6 43% of the rms force at 600 K isn't harmonic, so its values at that temperature and above are rough. For Ag in ordering F3-6 60% of the rms force isn't harmonic at 300 K, so that element's motion is rough from there. In ordering F3-21 42% of the rms force at 600 K isn't harmonic, so its values at that temperature and above are rough. For Ag in ordering F3-21 57% of the rms force isn't harmonic at 300 K, so that element's motion is rough from there. In ordering F3-1 44% of the rms force at 600 K isn't harmonic, so its values at that temperature and above are rough. For Ag in ordering F3-1 56% of the rms force isn't harmonic at 300 K, so that element's motion is rough from there. No separate long-range electric term is added to the phonons, so the splitting of longitudinal from transverse optical modes is missing at Γ and rough near it.

## Optical properties of AlCrGaAgBr8O in polymorph F3

Values are weighted means over 2 orderings of this polymorph, ordering F3-4 (P1) (44%) and ordering F3-6 (P1) (42%), which together stand for 86% of its weight at 300 K. Each one's share includes the orderings that it stands for, which have no DFT of their own.

### Ordering F3-4 (P1)

#### Set-up

The cell has 52 atoms, and these vectors in Å, which fix the axes x, y and z and all fractional coordinates: a₁ = (9.3306, 0.0000, 0.0000); a₂ = (1.5713, 13.0319, 0.0000); a₃ = (1.5202, 4.1082, 12.5443). The ground state is that of r²SCAN+rVV10 in VASP, at 600 eV on a 2×2×2 mesh, with 444 valence electrons. A Hubbard U − J of 2.3 eV on the d shell of Cr is added, as calculated in VASP for this composition, chosen within the range tried to match HSE06's moment, and the structure is kept as it was relaxed, without a U and with the relaxation's own spins. The spins are parallel, as in the relaxation, which need not be the lowest order.

```
       N       E                     dE             d eps       ncg     rms          rms(c)
DAV:   1     0.638436479288E+04    0.63844E+04   -0.20645E+05 10095   0.167E+03
DAV:   2     0.466423635868E+03   -0.59179E+04   -0.56054E+04 13425   0.701E+02
DAV:   3    -0.688217645843E+03   -0.11546E+04   -0.11015E+04 17565   0.368E+02
DAV:   4    -0.838613888050E+03   -0.15040E+03   -0.14459E+03 18120   0.155E+02
DAV:   5    -0.855202948450E+03   -0.16589E+02   -0.15911E+02 18240   0.587E+01
DAV:   6    -0.858074246548E+03   -0.28713E+01   -0.27695E+01 18195   0.196E+01    0.507E+01
DAV:   7    -0.704190767554E+03    0.15388E+03   -0.13796E+02 16455   0.774E+01    0.232E+01
DAV:   8    -0.706757358206E+03   -0.25666E+01   -0.30747E+01 17880   0.253E+01    0.183E+01
DAV:   9    -0.707470140309E+03   -0.71278E+00   -0.57423E+00 17955   0.128E+01    0.120E+01
DAV:  10    -0.707711545313E+03   -0.24141E+00   -0.30951E+00 17115   0.103E+01    0.564E+00
DAV:  11    -0.708019945911E+03   -0.30840E+00   -0.13026E+00 17370   0.513E+00    0.232E+00
DAV:  12    -0.708036185439E+03   -0.16240E-01   -0.21792E-01 17535   0.278E+00    0.225E+00
DAV:  13    -0.708037295853E+03   -0.11104E-02   -0.29332E-02 18240   0.764E-01    0.280E+00
DAV:  14    -0.708032013232E+03    0.52826E-02   -0.62905E-02 16740   0.256E+00    0.173E+00
DAV:  15    -0.708038150888E+03   -0.61377E-02   -0.65745E-02 17745   0.923E-01    0.159E+00
DAV:  16    -0.708037779255E+03    0.37163E-03   -0.79828E-03 17745   0.421E-01    0.184E+00
DAV:  17    -0.708036618433E+03    0.11608E-02   -0.56286E-03 16350   0.567E-01    0.168E+00
DAV:  18    -0.708036461075E+03    0.15736E-03   -0.61334E-03 17055   0.447E-01    0.146E+00
DAV:  19    -0.708035795435E+03    0.66564E-03   -0.18148E-03 17745   0.253E-01    0.121E+00
DAV:  20    -0.708035337702E+03    0.45773E-03   -0.14700E-03 17085   0.152E-01    0.971E-01
DAV:  21    -0.708035168011E+03    0.16969E-03   -0.55807E-04 15825   0.143E-01    0.840E-01
DAV:  22    -0.708034839185E+03    0.32883E-03   -0.56189E-04 16605   0.124E-01    0.562E-01
DAV:  23    -0.708034687591E+03    0.15159E-03   -0.25999E-04 14010   0.783E-02    0.487E-01
DAV:  24    -0.708034285622E+03    0.40197E-03   -0.20461E-04 14220   0.651E-02    0.206E-01
DAV:  25    -0.708034298852E+03   -0.13230E-04   -0.81087E-05 10500   0.494E-02
   1 F= -.70803430E+03 E0= -.70803430E+03  d E =-.458931E-15  mag=    11.9999
```

Its density was then held while many empty bands were found on other meshes. ε₂ is the sum of the squared dipoles of all the vertical transitions at each energy, broadened by Gaussians of 0.1 eV, since tetrahedra need too much memory in so large a cell. This treats electrons and holes as independent, so it has no excitons, no local fields and no transitions that need a phonon. These are the optical run's main settings.

```
ENCUT = 600
NBANDS = 645
ISMEAR = 0
SIGMA = 0.1
ISPIN = 2
LDAU = True
LDAUL = -1 -1 2 -1 -1 -1
LDAUU = 0.0 0.0 2.3 0.0 0.0 0.0
METAGGA = R2SCAN
LUSE_VDW = True
BPARAM = 11.95
CPARAM = 0.0093
ICHARG = 11
LOPTICS = True
OMEGAMAX = 120
NEDOS = 12001
CSHIFT = 1e-06
```

#### Convergence

On the 1×1×1 mesh VASP's real part begins with the static tensor:

```
  frequency dependent      REAL DIELECTRIC FUNCTION (independent particle, no local field effects) density-density
     E(ev)        X           Y           Z
    0.000000    3.857650    3.706014    3.721856
```

On the 2×2×2 mesh VASP's real part begins with the static tensor:

```
  frequency dependent      REAL DIELECTRIC FUNCTION (independent particle, no local field effects) density-density
     E(ev)        X           Y           Z
    0.000000    3.808500    3.656736    3.655520
```

| Mesh | Distinct points | Bands | Complete to (eV) | Least direct gap (eV) | ε₁(0) along x | Along y | Along z | Mean |
| --- | --- | --- | --- | --- | --- | --- | --- | --- |
| 1×1×1 | 1 | 660 | 25.16 | 1.988 | 3.857 | 3.706 | 3.722 | 3.761 |
| 2×2×2 | 8 | 660 | 24.85 | 1.956 | 3.808 | 3.656 | 3.655 | 3.707 |

A run is complete up to its top band's lowest level, measured from the valence top. VASP rounds the number of bands up to suit its processors, so two meshes can have unlike numbers. The finer mesh is the one used from here on. As a check, the static limit was also summed directly from the dipoles at the mesh's points, as ε = 1 + (8π e²/V) Σ w r²/ΔE, where r² is the squared dipole as a mean over x, y and z, with e² = 14.400 eV Å, V = 1525.32 Å³ and w each point's weight with its spins. That gives 3.707, against 3.707 from VASP. Up to 22 eV, where both runs are complete, this sum is 3.722 on the coarser mesh and 3.666 on the finer. The table shows how this sum and the oscillator strengths build up with the transitions' energy.

| Up to (eV) | ε₁(0) so far | Electrons' worth of strength |
| --- | --- | --- |
| 2 | 1.000 | 0.00 |
| 3 | 1.074 | 0.57 |
| 4 | 1.208 | 2.42 |
| 5 | 1.463 | 8.22 |
| 6 | 1.718 | 16.78 |
| 7 | 1.972 | 28.78 |
| 8 | 2.266 | 47.18 |
| 9 | 2.549 | 69.77 |
| 10 | 2.812 | 95.97 |
| 12 | 3.203 | 147.60 |
| 14 | 3.429 | 189.20 |
| 16 | 3.538 | 216.05 |
| 18 | 3.601 | 235.83 |
| 20 | 3.640 | 251.59 |
| 22 | 3.666 | 264.12 |
| 24 | 3.684 | 274.21 |
| 26 | 3.694 | 281.65 |
| 28 | 3.699 | 285.11 |
| 30 | 3.700 | 286.20 |
| all | 3.707 | 302.03 |

A complete set of bands would give about the cell's 444 electrons, so 142 are missing, all in transitions above 24.85 eV. One electron's strength at the energy ΔE adds (4π e² ħ²/mV)/ΔE² = 0.90 eV²/ΔE² to the static permittivity. So the permittivity here is too low, by at most 142 × 0.90/24.85² = 0.21, and by less as far as those transitions lie higher.

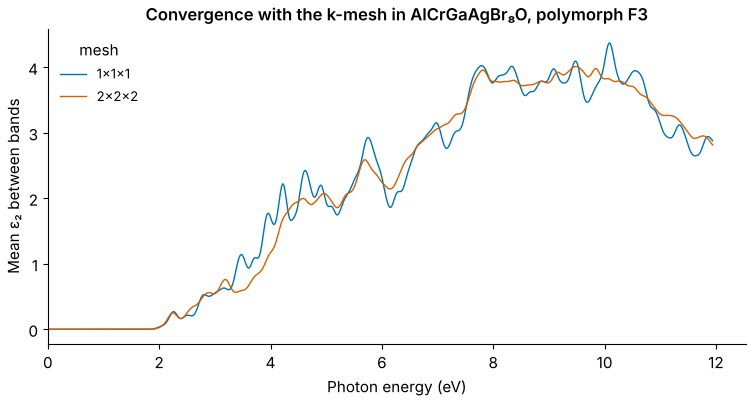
Ordering F3-4 (P1). The mean ε₂ of transitions between bands on each k-mesh, as calculated, with no shift and no further smoothing.

#### The gap

The band edges were sought on the finer mesh and in a further run at the held density, at Γ and at the points where the band edges lay without a U. These are VASP's levels in eV round the gap, where the edges and the least direct gap lie.

```
 spin component 1
 k-point     1 :       0.5000    0.5000    0.0000
  band No.  band energies     occupation
    227      -0.0349      1.00000
    228       0.0028      1.00000
    229       1.9583      0.00000
    230       2.0683      0.00000
```

So r²SCAN+rVV10+U has the valence top at (0.5, 0.5, 0), spin 1 and the conduction bottom at (0.5, 0.5, 0), spin 1, and its gap is 1.9583 − 0.0028 = 1.956 eV. The least direct gap is 1.956 eV, at (0.5, 0.5, 0), spin 1.

A semilocal functional tends to make gaps too narrow, so the levels were calculated again in the hybrid HSE06, with no U. A gap needs fewer k-points than a spectrum does. It was run at 500 eV on a 2×1×1 mesh, with the points where the band edges lay without a U added at no weight where the mesh lacks them. r²SCAN+U was run first with the same settings and no rVV10, to give the starting orbitals and a gap to compare with.

```
 spin component 1
 k-point     1 :       0.0000    0.0000    0.0000
  band No.  band energies     occupation
    227      -0.0285      1.00000
    228       0.0067      1.00000
    229       1.9938      0.00000
    230       2.0541      0.00000
 k-point     2 :       0.5000    0.0000    0.0000
  band No.  band energies     occupation
    227      -0.0406      1.00000
    228      -0.0312      1.00000
    229       2.0187      0.00000
    230       2.0705      0.00000
 k-point     3 :       0.3333    0.5000    0.0000
  band No.  band energies     occupation
    227      -0.0330      1.00000
    228       0.0054      1.00000
    229       1.9702      0.00000
    230       2.0868      0.00000
 k-point     4 :       0.3333    0.5000    0.5000
  band No.  band energies     occupation
    227      -0.0284      1.00000
    228      -0.0029      1.00000
    229       1.9690      0.00000
    230       2.0870      0.00000
 spin component 2
 k-point     1 :       0.0000    0.0000    0.0000
  band No.  band energies     occupation
    215      -0.0917      1.00000
    216      -0.0285      1.00000
    217       3.4463      0.00000
    218       3.5618      0.00000
 k-point     2 :       0.5000    0.0000    0.0000
  band No.  band energies     occupation
    215      -0.0768      1.00000
    216      -0.0694      1.00000
    217       3.5327      0.00000
    218       3.5622      0.00000
 k-point     3 :       0.3333    0.5000    0.0000
  band No.  band energies     occupation
    215      -0.0684      1.00000
    216      -0.0514      1.00000
    217       3.5127      0.00000
    218       3.5486      0.00000
 k-point     4 :       0.3333    0.5000    0.5000
  band No.  band energies     occupation
    215      -0.0820      1.00000
    216      -0.0448      1.00000
    217       3.4980      0.00000
    218       3.5371      0.00000
```

Its gap is 1.9690 − 0.0067 = 1.962 eV, and its least direct gap among these few points 1.965 eV. The hybrid then took these settings and cycles.

```
ENCUT = 500
NBANDS = 255
ISPIN = 2
GGA = PE
LHFCALC = True
HFSCREEN = 0.20787
PRECFOCK = Fast
```

```
       N       E                     dE             d eps       ncg     rms          rms(c)
DAV:   1    -0.243762826969E+03   -0.24376E+03   -0.51839E+00  7500   0.253E+01    0.105E+01
DAV:   2    -0.243975793325E+03   -0.21297E+00   -0.19360E+00  6660   0.484E+00    0.989E+00
DAV:   3    -0.243981434419E+03   -0.56411E-02   -0.16169E-01  7815   0.222E+00    0.895E+00
DAV:   4    -0.243973906215E+03    0.75282E-02   -0.33665E-02  7785   0.119E+00    0.715E+00
DAV:   5    -0.243972607811E+03    0.12984E-02   -0.11692E-02  5535   0.673E-01    0.546E+00
DAV:   6    -0.243973019610E+03   -0.41180E-03   -0.62720E-03  4365   0.412E-01    0.410E+00
DAV:   7    -0.243973395850E+03   -0.37624E-03   -0.19730E-03  3420   0.326E-01
   1 F= -.24397340E+03 E0= -.24397340E+03  d E =-.728975E-74  mag=    12.0000
```

These are its levels at every point that was run.

```
 spin component 1
 k-point     1 :       0.0000    0.0000    0.0000
  band No.  band energies     occupation
    227      -0.6345      1.00000
    228      -0.5871      1.00000
    229       2.2331      0.00000
    230       2.2978      0.00000
 k-point     2 :       0.5000    0.0000    0.0000
  band No.  band energies     occupation
    227      -0.6314      1.00000
    228      -0.6231      1.00000
    229       2.2587      0.00000
    230       2.3124      0.00000
 k-point     3 :       0.3333    0.5000    0.0000
  band No.  band energies     occupation
    227      -0.6332      1.00000
    228      -0.5895      1.00000
    229       2.1983      0.00000
    230       2.3370      0.00000
 k-point     4 :       0.3333    0.5000    0.5000
  band No.  band energies     occupation
    227      -0.6269      1.00000
    228      -0.5982      1.00000
    229       2.1968      0.00000
    230       2.3371      0.00000
 spin component 2
 k-point     1 :       0.0000    0.0000    0.0000
  band No.  band energies     occupation
    215      -0.7163      1.00000
    216      -0.6331      1.00000
    217       3.7034      0.00000
    218       3.7928      0.00000
 k-point     2 :       0.5000    0.0000    0.0000
  band No.  band energies     occupation
    215      -0.6784      1.00000
    216      -0.6711      1.00000
    217       3.7367      0.00000
    218       3.7668      0.00000
 k-point     3 :       0.3333    0.5000    0.0000
  band No.  band energies     occupation
    215      -0.6772      1.00000
    216      -0.6620      1.00000
    217       3.7399      0.00000
    218       3.7644      0.00000
 k-point     4 :       0.3333    0.5000    0.5000
  band No.  band energies     occupation
    215      -0.6922      1.00000
    216      -0.6493      1.00000
    217       3.7376      0.00000
    218       3.7496      0.00000
```

The valence top lies at Γ in spin 1 and the conduction bottom at (0.333, 0.5, 0.5) in spin 1, so the gap is 2.1968 − (-0.5871) = 2.784 eV. Among these points the least direct gap is 2.788 eV, at (0.333, 0.5, 0). At the same settings the hybrid thus changes the gap by +0.822 eV. Those settings, with no rVV10, a lower cutoff and fewer points, take the gap from r²SCAN+rVV10+U's 1.956 to 1.962 eV, which no error bar here covers. Against the gap of the spectrum's own bands, HSE06's lies 2.7839 − 1.9555 = 0.8284 eV higher. Moving all their empty levels up by that puts their least direct gap at 1.956 + 0.828 = 2.78 eV.

These are the gaps within each spin, from the levels of those two runs.

| Spin | r²SCAN+U (eV) | HSE06 (eV) | Change |
| --- | --- | --- | --- |
| 1 | 1.962 | 2.784 | +0.822 |
| 2 | 3.475 | 4.336 | +0.861 |

For an error bar both were run again on a 1×1×1 mesh. First r²SCAN+U, then HSE06:

```
 spin component 1
 k-point     1 :       0.0000    0.0000    0.0000
  band No.  band energies     occupation
    227      -0.0286      1.00000
    228       0.0062      1.00000
    229       1.9979      0.00000
    230       2.0581      0.00000
 spin component 1
 k-point     3 :       0.3333    0.5000    0.5000
  band No.  band energies     occupation
    227      -0.0284      1.00000
    228      -0.0034      1.00000
    229       1.9731      0.00000
    230       2.0910      0.00000
```

```
 spin component 1
 k-point     2 :       0.3333    0.5000    0.0000
  band No.  band energies     occupation
    227      -0.6307      1.00000
    228      -0.5867      1.00000
    229       2.2006      0.00000
    230       2.3407      0.00000
 spin component 1
 k-point     3 :       0.3333    0.5000    0.5000
  band No.  band energies     occupation
    227      -0.6245      1.00000
    228      -0.5956      1.00000
    229       2.1992      0.00000
    230       2.3408      0.00000
```

Here the gaps are 1.9731 − 0.0062 = 1.967 eV and 2.1992 − (-0.5867) = 2.786 eV, so the hybrid's change is +0.819 eV. HSE06's gaps on the two meshes differ by |2.7839 − 2.7859| = 0.0020 eV.

Heavy atoms' orbitals make up part of the band edges, so r²SCAN+U was also run with spinors and spin–orbit coupling, self-consistently on a 2×1×1 mesh with the points where the band edges lay without a U added, and with the spins along z. Without the coupling it gave edges that are already printed above. These are the edges with it, where each level holds one electron.

```
 k-point     1 :       0.0000    0.0000    0.0000
  band No.  band energies     occupation
    441      -0.0657      1.00000
    442      -0.0069      1.00000
    443       0.0019      1.00000
    444       0.0335      1.00000
    445       1.9999      0.00000
    446       2.0598      0.00000
    447       2.0896      0.00000
    448       2.2831      0.00000
 k-point     4 :       0.3333    0.5000    0.5000
  band No.  band energies     occupation
    441      -0.0440      1.00000
    442      -0.0214      1.00000
    443      -0.0108      1.00000
    444       0.0251      1.00000
    445       1.9748      0.00000
    446       2.0928      0.00000
    447       2.1396      0.00000
    448       2.2065      0.00000
```

The gap goes from 1.9690 − 0.0067 = 1.962 eV to 1.9748 − 0.0335 = 1.941 eV, a change of -0.021 eV. Added to HSE06's gap, that gives 2.76 eV. The spectrum below leaves the coupling out.

#### Which transitions are allowed

A transition's oscillator strength along an axis is f = ΔE |r|² / (ħ²/2m), with r the dipole between its two states, read from VASP's file WAVEDER. It is added up over degenerate levels, for one spin. ħ²/2m is 3.810 eV Å². Here and below, physical constants are CODATA's. V1 is the highest filled band and C1 the lowest empty one. Here a transition counts as allowed if f reaches 0.05 along some axis, as forbidden if it stays under 0.001, and as weak in between. These are the lowest at the points of the further run, among those from at most the 11 highest filled bands to at most the 7 lowest empty ones, with r²SCAN+rVV10+U's own energies.

At (0.5, 0.5, 0):

| ΔE (eV) | Spin | From | To | r² along x, y, z (Å²) | f along x | f along y | f along z | Kind |
| --- | --- | --- | --- | --- | --- | --- | --- | --- |
| 1.956 | 1 | V1 (Br p 50% and Ag d 44%) | C1 (Cr d 75% and Br p 20%) | 0.0000, 0.0001, 0.0002 | 0.0000 | 0.0001 | 0.0001 | forbidden |
| 1.993 | 1 | V2 (Br p 49% and Ag d 45%) | C1 (Cr d 75% and Br p 20%) | 0.0003, 0.0006, 0.0001 | 0.0002 | 0.0003 | 0.0000 | forbidden |
| 2.065 | 1 | V1 (Br p 50% and Ag d 44%) | C2 (Cr d 73% and Br p 23%) | 0.0007, 0.0026, 0.0012 | 0.0004 | 0.0014 | 0.0006 | weak |
| 2.085 | 1 | V3 (Br p 51% and Ag d 43%) | C1 (Cr d 75% and Br p 20%) | 0.0003, 0.0006, 0.0004 | 0.0002 | 0.0003 | 0.0002 | forbidden |
| 2.103 | 1 | V2 (Br p 49% and Ag d 45%) | C2 (Cr d 73% and Br p 23%) | 0.0000, 0.0003, 0.0000 | 0.0000 | 0.0002 | 0.0000 | forbidden |
| 2.108 | 1 | V4 (Br p 60% and Ag d 32%) | C1 (Cr d 75% and Br p 20%) | 0.0190, 0.0167, 0.0143 | 0.0105 | 0.0092 | 0.0079 | weak |
| 2.125 | 1 | V5 (Br p 70% and Ag d 21%) | C1 (Cr d 75% and Br p 20%) | 0.0036, 0.0000, 0.0001 | 0.0020 | 0.0000 | 0.0001 | weak |
| 2.145 | 1 | V1 (Br p 50% and Ag d 44%) | C3 (Cr d 71% and Br p 24%) | 0.0004, 0.0023, 0.0001 | 0.0002 | 0.0013 | 0.0000 | weak |
| 2.183 | 1 | V2 (Br p 49% and Ag d 45%) | C3 (Cr d 71% and Br p 24%) | 0.0049, 0.0068, 0.0069 | 0.0028 | 0.0039 | 0.0039 | weak |
| 2.189 | 1 | V1 (Br p 50% and Ag d 44%) | C4 (Cr d 72% and Br p 25%) | 0.0081, 0.0520, 0.0105 | 0.0047 | 0.0299 | 0.0060 | weak |
| 2.195 | 1 | V3 (Br p 51% and Ag d 43%) | C2 (Cr d 73% and Br p 23%) | 0.0158, 0.0168, 0.0118 | 0.0091 | 0.0097 | 0.0068 | weak |
| 2.210 | 1 | V6 (Br p 67% and Ag d 28%) | C1 (Cr d 75% and Br p 20%) | 0.0089, 0.0827, 0.0122 | 0.0052 | 0.0480 | 0.0071 | weak |

At (0.333, 0.5, 0):

| ΔE (eV) | Spin | From | To | r² along x, y, z (Å²) | f along x | f along y | f along z | Kind |
| --- | --- | --- | --- | --- | --- | --- | --- | --- |
| 1.965 | 1 | V1 (Br p 50% and Ag d 44%) | C1 (Cr d 75% and Br p 21%) | 0.0003, 0.0011, 0.0004 | 0.0001 | 0.0006 | 0.0002 | forbidden |
| 2.004 | 1 | V2 (Br p 49% and Ag d 45%) | C1 (Cr d 75% and Br p 21%) | 0.0004, 0.0006, 0.0001 | 0.0002 | 0.0003 | 0.0000 | forbidden |
| 2.083 | 1 | V1 (Br p 50% and Ag d 44%) | C2 (Cr d 73% and Br p 24%) | 0.0022, 0.0052, 0.0021 | 0.0012 | 0.0029 | 0.0011 | weak |
| 2.083 | 1 | V3 (Br p 52% and Ag d 42%) | C1 (Cr d 75% and Br p 21%) | 0.0283, 0.0012, 0.0028 | 0.0155 | 0.0006 | 0.0015 | weak |
| 2.105 | 1 | V4 (Br p 54% and Ag d 39%) | C1 (Cr d 75% and Br p 21%) | 0.0339, 0.0192, 0.0047 | 0.0187 | 0.0106 | 0.0026 | weak |
| 2.122 | 1 | V2 (Br p 49% and Ag d 45%) | C2 (Cr d 73% and Br p 24%) | 0.0001, 0.0011, 0.0001 | 0.0001 | 0.0006 | 0.0001 | forbidden |
| 2.133 | 1 | V1 (Br p 50% and Ag d 44%) | C3 (Cr d 72% and Br p 24%) | 0.0066, 0.0250, 0.0051 | 0.0037 | 0.0140 | 0.0029 | weak |
| 2.134 | 1 | V5 (Br p 73% and Ag d 19%) | C1 (Cr d 75% and Br p 21%) | 0.0029, 0.0089, 0.0004 | 0.0016 | 0.0050 | 0.0002 | weak |
| 2.172 | 1 | V2 (Br p 49% and Ag d 45%) | C3 (Cr d 72% and Br p 24%) | 0.0033, 0.0039, 0.0032 | 0.0019 | 0.0022 | 0.0019 | weak |
| 2.200 | 1 | V1 (Br p 50% and Ag d 44%) | C4 (Cr d 71% and Br p 25%) | 0.0036, 0.0245, 0.0039 | 0.0021 | 0.0141 | 0.0022 | weak |
| 2.201 | 1 | V3 (Br p 52% and Ag d 42%) | C2 (Cr d 73% and Br p 24%) | 0.0024, 0.0053, 0.0035 | 0.0014 | 0.0030 | 0.0020 | weak |
| 2.218 | 1 | V6 (Br p 69% and Ag d 26%) | C1 (Cr d 75% and Br p 21%) | 0.0051, 0.0304, 0.0034 | 0.0030 | 0.0177 | 0.0020 | weak |

At (0.333, 0.5, 0.5):

| ΔE (eV) | Spin | From | To | r² along x, y, z (Å²) | f along x | f along y | f along z | Kind |
| --- | --- | --- | --- | --- | --- | --- | --- | --- |
| 1.972 | 1 | V1 (Br p 50% and Ag d 44%) | C1 (Cr d 75% and Br p 21%) | 0.0003, 0.0012, 0.0002 | 0.0001 | 0.0006 | 0.0001 | forbidden |
| 1.998 | 1 | V2 (Br p 50% and Ag d 45%) | C1 (Cr d 75% and Br p 21%) | 0.0006, 0.0007, 0.0002 | 0.0003 | 0.0004 | 0.0001 | forbidden |
| 2.052 | 1 | V3 (Br p 54% and Ag d 42%) | C1 (Cr d 75% and Br p 21%) | 0.0599, 0.0046, 0.0004 | 0.0323 | 0.0025 | 0.0002 | weak |
| 2.092 | 1 | V1 (Br p 50% and Ag d 44%) | C2 (Cr d 73% and Br p 24%) | 0.0026, 0.0032, 0.0012 | 0.0014 | 0.0017 | 0.0006 | weak |
| 2.098 | 1 | V4 (Br p 55% and Ag d 37%) | C1 (Cr d 75% and Br p 21%) | 0.0017, 0.0049, 0.0017 | 0.0009 | 0.0027 | 0.0009 | weak |
| 2.118 | 1 | V2 (Br p 50% and Ag d 45%) | C2 (Cr d 73% and Br p 24%) | 0.0005, 0.0045, 0.0006 | 0.0003 | 0.0025 | 0.0003 | weak |
| 2.137 | 1 | V5 (Br p 73% and Ag d 18%) | C1 (Cr d 75% and Br p 21%) | 0.0024, 0.0164, 0.0000 | 0.0014 | 0.0092 | 0.0000 | weak |
| 2.138 | 1 | V1 (Br p 50% and Ag d 44%) | C3 (Cr d 72% and Br p 24%) | 0.0048, 0.0270, 0.0009 | 0.0027 | 0.0151 | 0.0005 | weak |
| 2.164 | 1 | V2 (Br p 50% and Ag d 45%) | C3 (Cr d 72% and Br p 24%) | 0.0109, 0.0041, 0.0070 | 0.0062 | 0.0024 | 0.0040 | weak |
| 2.172 | 1 | V3 (Br p 54% and Ag d 42%) | C2 (Cr d 73% and Br p 24%) | 0.0137, 0.0073, 0.0031 | 0.0078 | 0.0042 | 0.0017 | weak |
| 2.206 | 1 | V1 (Br p 50% and Ag d 44%) | C4 (Cr d 71% and Br p 25%) | 0.0072, 0.0135, 0.0086 | 0.0042 | 0.0078 | 0.0050 | weak |
| 2.211 | 1 | V6 (Br p 70% and Ag d 25%) | C1 (Cr d 75% and Br p 21%) | 0.0059, 0.0267, 0.0030 | 0.0034 | 0.0155 | 0.0017 | weak |

At Γ:

| ΔE (eV) | Spin | From | To | r² along x, y, z (Å²) | f along x | f along y | f along z | Kind |
| --- | --- | --- | --- | --- | --- | --- | --- | --- |
| 1.988 | 1 | V1 (Br p 51% and Ag d 44%) | C1 (Cr d 74% and Br p 22%) | 0.0053, 0.0001, 0.0007 | 0.0028 | 0.0000 | 0.0003 | weak |
| 2.024 | 1 | V2 (Br p 48% and Ag d 46%) | C1 (Cr d 74% and Br p 22%) | 0.0164, 0.0018, 0.0011 | 0.0087 | 0.0009 | 0.0006 | weak |
| 2.049 | 1 | V1 (Br p 51% and Ag d 44%) | C2 (Cr d 74% and Br p 22%) | 0.0004, 0.0069, 0.0017 | 0.0002 | 0.0037 | 0.0009 | weak |
| 2.078 | 1 | V1 (Br p 51% and Ag d 44%) | C3 (Cr d 74% and Br p 22%) | 0.0022, 0.0006, 0.0023 | 0.0012 | 0.0003 | 0.0013 | weak |
| 2.084 | 1 | V2 (Br p 48% and Ag d 46%) | C2 (Cr d 74% and Br p 22%) | 0.0105, 0.0000, 0.0013 | 0.0057 | 0.0000 | 0.0007 | weak |
| 2.106 | 1 | V3 (Br p 55% and Ag d 40%) | C1 (Cr d 74% and Br p 22%) | 0.0028, 0.0096, 0.0031 | 0.0015 | 0.0053 | 0.0017 | weak |
| 2.114 | 1 | V2 (Br p 48% and Ag d 46%) | C3 (Cr d 74% and Br p 22%) | 0.0022, 0.0001, 0.0000 | 0.0012 | 0.0000 | 0.0000 | weak |
| 2.129 | 1 | V4 (Br p 51% and Ag d 40%) | C1 (Cr d 74% and Br p 22%) | 0.0001, 0.0001, 0.0000 | 0.0001 | 0.0000 | 0.0000 | forbidden |
| 2.159 | 1 | V5 (Br p 77% and Ag d 17%) | C1 (Cr d 74% and Br p 22%) | 0.0070, 0.0081, 0.0007 | 0.0040 | 0.0046 | 0.0004 | weak |
| 2.166 | 1 | V3 (Br p 55% and Ag d 40%) | C2 (Cr d 74% and Br p 22%) | 0.0009, 0.0051, 0.0014 | 0.0005 | 0.0029 | 0.0008 | weak |
| 2.189 | 1 | V4 (Br p 51% and Ag d 40%) | C2 (Cr d 74% and Br p 22%) | 0.0005, 0.0014, 0.0002 | 0.0003 | 0.0008 | 0.0001 | forbidden |
| 2.190 | 1 | V6 (Br p 69% and Ag d 26%) | C1 (Cr d 74% and Br p 22%) | 0.0044, 0.0108, 0.0008 | 0.0025 | 0.0062 | 0.0005 | weak |

The lowest transition, at (0.5, 0.5, 0), goes from Br p 50% and Ag d 44% to Cr d 75% and Br p 20%. It is forbidden. The lowest allowed one at the points listed lies 0.279 eV higher, at (0.5, 0.5, 0).

#### The spectrum

These are rows of VASP's imaginary part, every 0.1 eV and then every 0.5, on the 2×2×2 mesh, from just under the gap, before any shift.

```
  frequency dependent IMAGINARY DIELECTRIC FUNCTION (independent particle, no local field effects) density-density
     E(ev)      X         Y         Z
    1.700000    0.000003    0.000000    0.000001
    1.800000    0.000337    0.000039    0.000058
    1.900000    0.007410    0.001940    0.001296
    2.000000    0.044011    0.024211    0.010354
    2.100000    0.115012    0.128977    0.039350
    2.200000    0.230499    0.370360    0.078644
    2.300000    0.258869    0.338116    0.065478
    2.400000    0.233085    0.218491    0.041792
    2.500000    0.479516    0.226685    0.050092
    2.600000    0.678269    0.243197    0.102914
    2.700000    0.591143    0.359553    0.232310
    2.800000    0.608033    0.639797    0.291612
    2.900000    0.616173    0.865845    0.191404
    3.000000    0.609484    0.871014    0.133417
    3.100000    0.925628    0.880556    0.179507
    3.200000    1.161638    0.873997    0.241255
    3.300000    0.922659    0.639794    0.290492
    3.400000    0.846387    0.515411    0.346131
    3.500000    0.897097    0.523329    0.364426
    3.600000    1.009670    0.593430    0.380503
    3.700000    1.177916    0.761017    0.444453
    3.800000    1.224022    0.857487    0.502257
    3.900000    1.423190    0.956623    0.624110
    4.000000    1.645905    1.115152    0.749905
    4.100000    1.603184    1.546157    0.864151
    4.200000    1.805629    2.035325    1.079111
    4.300000    1.908849    1.990618    1.470757
    4.400000    1.864627    2.052390    1.790322
    4.500000    1.931000    1.959656    1.954362
    4.600000    2.020682    1.739146    2.226542
    4.700000    2.078722    1.693057    1.974735
    4.800000    2.136431    1.871873    1.833994
    4.900000    2.201840    2.033547    1.914350
    5.000000    2.101188    2.038223    2.015929
    5.100000    2.022247    1.861447    1.964392
    5.200000    1.963561    1.675276    1.925878
    5.300000    2.096070    1.678476    2.157570
    5.400000    2.289143    1.694970    2.260303
    5.500000    2.452117    1.668761    2.378478
    5.600000    2.549354    1.916067    2.816176
    5.700000    2.468091    2.278601    3.011397
    5.800000    2.206183    2.264269    2.932156
    5.900000    2.181002    2.186271    2.737420
    6.000000    2.177005    2.202073    2.354622
    6.100000    2.021216    2.190782    2.244509
    6.200000    2.047550    2.178253    2.278052
    6.300000    2.346101    2.261233    2.400533
    6.400000    2.562568    2.488513    2.535564
    6.500000    2.711807    2.611896    2.613241
    6.600000    2.858216    2.567444    2.812331
    6.700000    3.022127    2.664072    2.849792
    6.800000    3.194379    2.879958    2.719263
    6.900000    3.291362    2.928724    2.766504
    7.000000    3.252410    2.933837    2.987366
    7.100000    3.105375    2.979914    3.261372
    7.200000    3.072234    3.070465    3.332676
    7.300000    3.211605    3.234026    3.336243
    7.400000    3.312652    3.199171    3.352198
    7.500000    3.533738    3.079674    3.537402
    7.600000    3.845145    3.140067    3.918312
    7.700000    4.051975    3.290868    4.181784
    7.800000    4.017318    3.334370    4.507178
    7.900000    3.810694    3.333285    4.447580
    8.000000    3.751980    3.370684    4.234896
    8.100000    3.793241    3.348852    4.195294
    8.200000    3.827466    3.295529    4.243190
    8.300000    3.798428    3.314925    4.257339
    8.400000    3.782112    3.184489    4.410753
    8.500000    3.665599    3.096904    4.381823
    8.600000    3.649050    3.185623    4.340949
    8.700000    3.707127    3.252465    4.254516
    8.800000    3.682529    3.392863    4.231870
    8.900000    3.624655    3.440658    4.279097
    9.000000    3.681438    3.312062    4.314667
    9.100000    3.799685    3.407302    4.445873
    9.200000    3.760016    3.540334    4.408079
    9.300000    3.713769    3.592896    4.394030
    9.400000    3.898093    3.685678    4.368860
    9.500000    3.860167    3.799728    4.370124
    9.600000    3.632382    3.801645    4.386820
    9.700000    3.600848    3.688196    4.282282
    9.800000    3.730760    3.777694    4.356439
    9.900000    3.674831    3.774757    4.306036
   10.000000    3.615516    3.803613    4.063263
   10.100000    3.639324    3.944457    3.874416
   10.200000    3.575130    3.977910    3.783443
   10.300000    3.571248    4.014410    3.772528
   10.400000    3.555880    3.934218    3.710085
   10.500000    3.515746    3.917457    3.710243
   10.600000    3.460015    3.787768    3.622818
   10.700000    3.468039    3.721772    3.496334
   10.800000    3.357767    3.626423    3.517539
   10.900000    3.275253    3.407229    3.472799
   11.000000    3.248017    3.284409    3.306567
   11.100000    3.293942    3.320005    3.172771
   11.200000    3.324391    3.347973    3.093708
   11.300000    3.322008    3.309901    3.030427
   11.400000    3.273291    3.175569    2.935744
   11.500000    3.180181    3.022746    2.807640
   11.600000    3.079833    2.992514    2.676599
   11.700000    2.965745    3.142118    2.691913
   11.800000    2.900322    3.301182    2.660413
   11.900000    2.850806    3.163788    2.574357
   12.000000    2.819316    3.039523    2.455983
   12.500000    2.598435    2.919138    2.368801
   13.000000    2.461522    2.452272    2.276728
   13.500000    1.938726    2.045532    1.859493
   14.000000    1.726236    1.690929    1.641893
   14.500000    1.484801    1.430495    1.415255
   15.000000    1.257102    1.259784    1.194791
   15.500000    1.105172    1.163510    1.051041
   16.000000    1.010771    1.058815    0.960933
   16.500000    0.867292    0.908050    0.874048
   17.000000    0.795896    0.842962    0.767437
   17.500000    0.730352    0.824063    0.784642
   18.000000    0.653330    0.714304    0.745699
   18.500000    0.605768    0.639338    0.663559
   19.000000    0.557382    0.586866    0.644571
   19.500000    0.511826    0.536077    0.559003
   20.000000    0.485678    0.496428    0.493935
   20.500000    0.447367    0.479724    0.451452
   21.000000    0.411944    0.414055    0.423269
   21.500000    0.386015    0.406252    0.403086
   22.000000    0.368352    0.362777    0.364617
   22.500000    0.338647    0.315117    0.330206
   23.000000    0.319017    0.314172    0.295991
   23.500000    0.301767    0.300227    0.285155
   24.000000    0.274671    0.278233    0.242824
```

Every transition under 30 eV was moved up by the 0.828 eV that brings the gap to HSE06's, with its dipole kept, and ε₁ was found again. That takes the mean static permittivity from 3.71 to 3.43, with principal values from 3.20 to 3.69.

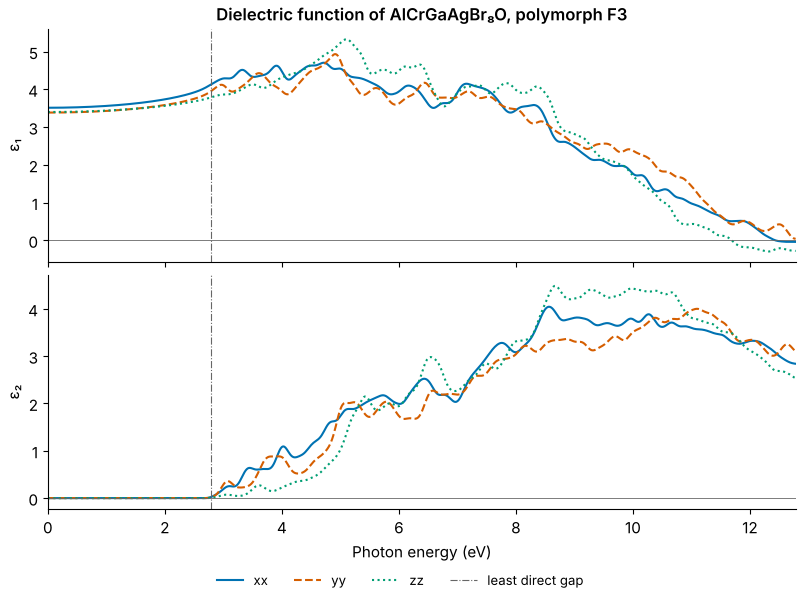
Ordering F3-4 (P1). The real (top) and imaginary (bottom) diagonal parts of the dielectric tensor from independent transitions in r²SCAN+rVV10+U, moved up by 0.83 eV to HSE06's gap, smoothed by 0.05 eV.

The table gives the tensor that results, in the axes above, each value as a mean over 0.02 eV. The complex index is n + ik = √ε, the absorption coefficient is α = 4πk/λ, and the reflectance face on is |(√ε − 1)/(√ε + 1)|². In the table n, k and α are those of the mean of the tensor's diagonal, and R is the mean over its three principal polarisations.

| Energy (eV) | ε₁ xx | ε₁ yy | ε₁ zz | ε₁ xy | ε₁ xz | ε₁ yz | ε₂ xx | ε₂ yy | ε₂ zz | ε₂ xy | ε₂ xz | ε₂ yz | n | k | α (1/µm) | R (%) |
| --- | --- | --- | --- | --- | --- | --- | --- | --- | --- | --- | --- | --- | --- | --- | --- | --- |
| 0.0 | 3.51 | 3.38 | 3.40 | -0.23 | -0.06 | 0.00 | 0.00 | 0.00 | 0.00 | 0.00 | 0.00 | 0.00 | 1.853 | 0.000 | 0.00 | 8.9 |
| 0.5 | 3.52 | 3.40 | 3.41 | -0.23 | -0.06 | 0.00 | 0.00 | 0.00 | 0.00 | 0.00 | 0.00 | 0.00 | 1.855 | 0.000 | 0.00 | 9.0 |
| 1.0 | 3.56 | 3.43 | 3.44 | -0.24 | -0.06 | 0.00 | 0.00 | 0.00 | 0.00 | 0.00 | 0.00 | 0.00 | 1.864 | 0.000 | 0.00 | 9.1 |
| 1.5 | 3.63 | 3.49 | 3.49 | -0.25 | -0.07 | 0.00 | 0.00 | 0.00 | 0.00 | 0.00 | 0.00 | 0.00 | 1.880 | 0.000 | 0.00 | 9.3 |
| 1.8 | 3.69 | 3.54 | 3.53 | -0.26 | -0.07 | 0.01 | 0.00 | 0.00 | 0.00 | 0.00 | 0.00 | 0.00 | 1.893 | 0.000 | 0.00 | 9.5 |
| 1.9 | 3.71 | 3.56 | 3.54 | -0.26 | -0.07 | 0.01 | 0.00 | 0.00 | 0.00 | 0.00 | 0.00 | 0.00 | 1.899 | 0.000 | 0.00 | 9.6 |
| 2.0 | 3.74 | 3.58 | 3.56 | -0.27 | -0.07 | 0.01 | 0.00 | 0.00 | 0.00 | 0.00 | 0.00 | 0.00 | 1.905 | 0.000 | 0.00 | 9.7 |
| 2.1 | 3.76 | 3.61 | 3.58 | -0.27 | -0.07 | 0.01 | 0.00 | 0.00 | 0.00 | 0.00 | 0.00 | 0.00 | 1.911 | 0.000 | 0.00 | 9.8 |
| 2.2 | 3.80 | 3.64 | 3.60 | -0.28 | -0.07 | 0.01 | 0.00 | 0.00 | 0.00 | 0.00 | 0.00 | 0.00 | 1.918 | 0.000 | 0.00 | 9.9 |
| 2.3 | 3.83 | 3.67 | 3.63 | -0.28 | -0.07 | 0.02 | 0.00 | 0.00 | 0.00 | 0.00 | 0.00 | 0.00 | 1.926 | 0.000 | 0.00 | 10.0 |
| 2.4 | 3.87 | 3.71 | 3.65 | -0.29 | -0.07 | 0.02 | 0.00 | 0.00 | 0.00 | 0.00 | 0.00 | 0.00 | 1.935 | 0.000 | 0.00 | 10.1 |
| 2.5 | 3.92 | 3.75 | 3.68 | -0.29 | -0.08 | 0.03 | 0.00 | 0.00 | 0.00 | 0.00 | 0.00 | 0.00 | 1.945 | 0.000 | 0.00 | 10.3 |
| 2.6 | 3.97 | 3.80 | 3.71 | -0.30 | -0.08 | 0.03 | 0.00 | 0.00 | 0.00 | 0.00 | 0.00 | 0.00 | 1.956 | 0.000 | 0.00 | 10.4 |
| 2.7 | 4.05 | 3.86 | 3.75 | -0.31 | -0.08 | 0.05 | 0.00 | 0.00 | 0.00 | 0.00 | 0.00 | 0.00 | 1.971 | 0.000 | 0.00 | 10.7 |
| 2.8 | 4.14 | 3.96 | 3.79 | -0.32 | -0.09 | 0.07 | 0.03 | 0.01 | 0.01 | 0.00 | -0.01 | 0.00 | 1.991 | 0.004 | 0.12 | 11.0 |
| 2.9 | 4.23 | 4.09 | 3.84 | -0.33 | -0.08 | 0.10 | 0.09 | 0.08 | 0.03 | 0.00 | -0.02 | 0.03 | 2.013 | 0.017 | 0.50 | 11.3 |
| 3.0 | 4.30 | 4.14 | 3.87 | -0.31 | -0.06 | 0.10 | 0.19 | 0.30 | 0.07 | 0.01 | -0.02 | 0.11 | 2.027 | 0.046 | 1.41 | 11.5 |
| 3.1 | 4.27 | 3.95 | 3.86 | -0.36 | -0.06 | 0.01 | 0.27 | 0.38 | 0.07 | 0.09 | 0.03 | 0.14 | 2.008 | 0.061 | 1.91 | 11.3 |
| 3.2 | 4.35 | 3.95 | 3.91 | -0.50 | -0.12 | -0.02 | 0.22 | 0.23 | 0.05 | 0.06 | 0.03 | 0.08 | 2.018 | 0.041 | 1.34 | 11.4 |
| 3.3 | 4.55 | 4.06 | 3.99 | -0.54 | -0.14 | 0.00 | 0.38 | 0.22 | 0.04 | -0.06 | -0.02 | 0.06 | 2.050 | 0.053 | 1.77 | 11.8 |
| 3.4 | 4.46 | 4.17 | 4.08 | -0.49 | -0.13 | 0.03 | 0.65 | 0.23 | 0.08 | -0.13 | -0.04 | 0.05 | 2.059 | 0.078 | 2.70 | 12.0 |
| 3.5 | 4.31 | 4.33 | 4.15 | -0.47 | -0.11 | 0.07 | 0.62 | 0.31 | 0.19 | -0.13 | -0.10 | 0.10 | 2.067 | 0.091 | 3.22 | 12.2 |
| 3.6 | 4.35 | 4.46 | 4.08 | -0.47 | -0.01 | 0.03 | 0.60 | 0.55 | 0.29 | -0.16 | -0.10 | 0.17 | 2.076 | 0.115 | 4.21 | 12.3 |
| 3.7 | 4.38 | 4.36 | 4.02 | -0.49 | 0.01 | -0.04 | 0.62 | 0.82 | 0.22 | -0.13 | 0.01 | 0.18 | 2.067 | 0.134 | 5.04 | 12.3 |
| 3.8 | 4.47 | 4.16 | 4.11 | -0.60 | -0.07 | -0.09 | 0.60 | 0.89 | 0.14 | -0.18 | 0.03 | 0.15 | 2.065 | 0.131 | 5.06 | 12.2 |
| 3.9 | 4.68 | 4.07 | 4.24 | -0.64 | -0.07 | -0.09 | 0.81 | 0.88 | 0.16 | -0.39 | -0.01 | 0.12 | 2.086 | 0.147 | 5.82 | 12.6 |
| 4.0 | 4.49 | 3.96 | 4.31 | -0.45 | -0.04 | -0.12 | 1.15 | 0.89 | 0.23 | -0.61 | -0.01 | 0.12 | 2.071 | 0.182 | 7.40 | 12.6 |
| 4.1 | 4.21 | 3.83 | 4.37 | -0.15 | -0.02 | -0.16 | 1.00 | 0.71 | 0.28 | -0.50 | 0.03 | 0.07 | 2.040 | 0.163 | 6.77 | 12.1 |
| 4.2 | 4.34 | 3.99 | 4.42 | -0.17 | -0.03 | -0.17 | 0.84 | 0.52 | 0.33 | -0.31 | 0.10 | 0.02 | 2.066 | 0.137 | 5.81 | 12.3 |
| 4.3 | 4.46 | 4.17 | 4.46 | -0.21 | -0.12 | -0.12 | 0.89 | 0.52 | 0.36 | -0.32 | 0.14 | -0.08 | 2.094 | 0.141 | 6.13 | 12.7 |
| 4.4 | 4.59 | 4.35 | 4.55 | -0.15 | -0.22 | 0.01 | 0.96 | 0.56 | 0.37 | -0.27 | 0.11 | -0.08 | 2.125 | 0.148 | 6.60 | 13.2 |
| 4.5 | 4.64 | 4.50 | 4.65 | -0.22 | -0.25 | 0.05 | 1.13 | 0.71 | 0.43 | -0.17 | 0.04 | 0.02 | 2.151 | 0.176 | 8.03 | 13.6 |
| 4.6 | 4.63 | 4.54 | 4.76 | -0.35 | -0.27 | 0.02 | 1.22 | 0.84 | 0.48 | -0.24 | -0.03 | 0.06 | 2.163 | 0.196 | 9.13 | 13.9 |
| 4.7 | 4.73 | 4.64 | 4.89 | -0.29 | -0.23 | 0.02 | 1.35 | 0.92 | 0.58 | -0.39 | -0.13 | 0.08 | 2.190 | 0.217 | 10.34 | 14.4 |
| 4.8 | 4.64 | 4.77 | 4.97 | -0.08 | -0.13 | 0.04 | 1.62 | 1.07 | 0.72 | -0.41 | -0.14 | 0.10 | 2.205 | 0.257 | 12.52 | 14.8 |
| 4.9 | 4.51 | 4.98 | 5.08 | 0.07 | -0.07 | 0.06 | 1.61 | 1.38 | 0.83 | -0.19 | -0.05 | 0.19 | 2.222 | 0.286 | 14.19 | 15.2 |
| 5.0 | 4.58 | 4.80 | 5.23 | -0.09 | -0.17 | -0.02 | 1.73 | 1.95 | 1.01 | 0.10 | 0.05 | 0.29 | 2.235 | 0.349 | 17.69 | 15.7 |
| 5.1 | 4.42 | 4.35 | 5.36 | -0.38 | -0.32 | -0.14 | 1.90 | 2.02 | 1.34 | 0.08 | -0.06 | 0.33 | 2.206 | 0.398 | 20.55 | 15.6 |
| 5.2 | 4.32 | 4.21 | 5.22 | -0.49 | -0.26 | -0.29 | 1.87 | 2.02 | 1.74 | -0.08 | -0.21 | 0.30 | 2.183 | 0.429 | 22.63 | 15.4 |
| 5.3 | 4.31 | 3.93 | 5.06 | -0.47 | -0.22 | -0.38 | 1.91 | 2.02 | 1.89 | -0.21 | -0.26 | 0.17 | 2.153 | 0.451 | 24.21 | 15.1 |
| 5.4 | 4.27 | 3.82 | 4.81 | -0.46 | -0.09 | -0.37 | 1.99 | 1.79 | 2.20 | -0.21 | -0.42 | 0.06 | 2.126 | 0.469 | 25.69 | 14.8 |
| 5.5 | 4.20 | 3.95 | 4.39 | -0.52 | 0.20 | -0.35 | 2.07 | 1.68 | 2.05 | -0.25 | -0.31 | 0.04 | 2.095 | 0.462 | 25.74 | 14.4 |
| 5.6 | 4.13 | 4.06 | 4.43 | -0.55 | 0.26 | -0.45 | 2.12 | 1.81 | 1.83 | -0.38 | -0.06 | 0.00 | 2.101 | 0.457 | 25.96 | 14.4 |
| 5.7 | 4.04 | 3.98 | 4.53 | -0.49 | 0.21 | -0.51 | 2.18 | 1.99 | 1.88 | -0.51 | 0.15 | -0.21 | 2.101 | 0.479 | 27.69 | 14.5 |
| 5.8 | 3.88 | 3.77 | 4.51 | -0.34 | 0.01 | -0.34 | 2.15 | 2.07 | 2.00 | -0.61 | 0.33 | -0.47 | 2.074 | 0.500 | 29.38 | 14.4 |
| 5.9 | 3.87 | 3.59 | 4.39 | -0.14 | -0.27 | -0.02 | 2.03 | 1.92 | 2.00 | -0.54 | 0.30 | -0.48 | 2.046 | 0.485 | 29.03 | 14.1 |
| 6.0 | 3.93 | 3.60 | 4.48 | -0.11 | -0.44 | 0.15 | 1.98 | 1.72 | 1.90 | -0.35 | 0.15 | -0.29 | 2.052 | 0.455 | 27.66 | 13.9 |
| 6.1 | 4.09 | 3.76 | 4.64 | -0.21 | -0.50 | 0.15 | 2.03 | 1.66 | 2.09 | -0.24 | -0.04 | -0.17 | 2.092 | 0.461 | 28.49 | 14.3 |
| 6.2 | 4.10 | 3.82 | 4.56 | -0.35 | -0.50 | 0.21 | 2.25 | 1.70 | 2.25 | -0.23 | -0.24 | -0.11 | 2.099 | 0.492 | 30.92 | 14.6 |
| 6.3 | 4.02 | 3.94 | 4.62 | -0.44 | -0.37 | 0.26 | 2.40 | 1.66 | 2.31 | -0.32 | -0.44 | 0.06 | 2.109 | 0.503 | 32.13 | 14.8 |
| 6.4 | 3.84 | 4.19 | 4.69 | -0.44 | -0.14 | 0.19 | 2.53 | 1.82 | 2.68 | -0.44 | -0.47 | 0.26 | 2.131 | 0.550 | 35.68 | 15.6 |
| 6.5 | 3.60 | 4.15 | 4.30 | -0.39 | -0.06 | -0.01 | 2.51 | 2.21 | 3.01 | -0.45 | -0.39 | 0.41 | 2.095 | 0.615 | 40.51 | 15.8 |
| 6.6 | 3.47 | 3.84 | 3.92 | -0.47 | 0.04 | -0.28 | 2.28 | 2.29 | 2.95 | -0.48 | -0.43 | 0.38 | 2.031 | 0.617 | 41.30 | 15.1 |
| 6.7 | 3.62 | 3.77 | 3.62 | -0.41 | 0.23 | -0.43 | 2.16 | 2.19 | 2.83 | -0.67 | -0.31 | 0.21 | 2.006 | 0.596 | 40.46 | 14.7 |
| 6.8 | 3.63 | 3.79 | 3.52 | -0.20 | 0.22 | -0.44 | 2.20 | 2.19 | 2.44 | -0.63 | -0.06 | 0.03 | 1.993 | 0.571 | 39.35 | 14.2 |
| 6.9 | 3.66 | 3.76 | 3.73 | -0.25 | 0.06 | -0.41 | 2.07 | 2.21 | 2.26 | -0.43 | 0.02 | -0.03 | 2.003 | 0.545 | 38.08 | 14.0 |
| 7.0 | 3.92 | 3.79 | 3.91 | -0.46 | 0.00 | -0.42 | 2.01 | 2.17 | 2.26 | -0.45 | 0.03 | -0.13 | 2.037 | 0.527 | 37.39 | 14.2 |
| 7.1 | 4.16 | 3.90 | 4.05 | -0.56 | -0.14 | -0.33 | 2.25 | 2.23 | 2.35 | -0.65 | 0.05 | -0.22 | 2.082 | 0.547 | 39.39 | 14.9 |
| 7.2 | 4.14 | 3.98 | 4.08 | -0.50 | -0.22 | -0.27 | 2.52 | 2.41 | 2.51 | -0.86 | -0.10 | -0.18 | 2.101 | 0.591 | 43.10 | 15.5 |
| 7.3 | 4.08 | 3.83 | 4.08 | -0.35 | -0.19 | -0.33 | 2.67 | 2.60 | 2.57 | -1.01 | -0.17 | -0.22 | 2.095 | 0.625 | 46.21 | 15.9 |
| 7.4 | 4.05 | 3.75 | 4.13 | -0.15 | -0.20 | -0.28 | 2.81 | 2.57 | 2.75 | -1.05 | -0.24 | -0.35 | 2.097 | 0.647 | 48.49 | 16.2 |
| 7.5 | 3.99 | 3.81 | 3.93 | -0.02 | -0.14 | -0.13 | 2.97 | 2.63 | 2.88 | -0.95 | -0.38 | -0.36 | 2.090 | 0.676 | 51.41 | 16.5 |
| 7.6 | 3.88 | 3.80 | 3.87 | -0.02 | 0.09 | -0.06 | 3.15 | 2.82 | 2.74 | -0.93 | -0.43 | -0.28 | 2.082 | 0.697 | 53.70 | 16.7 |
| 7.7 | 3.70 | 3.63 | 4.05 | 0.06 | 0.25 | -0.07 | 3.27 | 2.93 | 2.73 | -0.97 | -0.22 | -0.21 | 2.076 | 0.717 | 55.95 | 16.9 |
| 7.8 | 3.48 | 3.53 | 4.16 | 0.17 | 0.17 | -0.14 | 3.29 | 2.94 | 2.92 | -0.91 | -0.06 | -0.18 | 2.066 | 0.738 | 58.36 | 17.1 |
| 7.9 | 3.36 | 3.49 | 4.16 | 0.16 | 0.07 | -0.19 | 3.15 | 2.96 | 3.18 | -0.83 | 0.00 | -0.26 | 2.058 | 0.752 | 60.24 | 17.1 |
| 8.0 | 3.45 | 3.48 | 3.97 | 0.15 | -0.04 | -0.12 | 3.05 | 3.02 | 3.34 | -0.88 | -0.06 | -0.34 | 2.053 | 0.764 | 61.96 | 17.2 |
| 8.1 | 3.55 | 3.40 | 3.90 | 0.26 | 0.02 | -0.06 | 3.17 | 3.20 | 3.32 | -0.90 | -0.13 | -0.32 | 2.057 | 0.785 | 64.47 | 17.6 |
| 8.2 | 3.55 | 3.17 | 3.90 | 0.34 | 0.08 | -0.03 | 3.28 | 3.23 | 3.35 | -0.84 | -0.08 | -0.32 | 2.046 | 0.804 | 66.81 | 17.8 |
| 8.3 | 3.60 | 3.07 | 4.06 | 0.37 | 0.08 | 0.03 | 3.45 | 3.11 | 3.45 | -0.74 | 0.02 | -0.28 | 2.057 | 0.811 | 68.19 | 17.9 |
| 8.4 | 3.54 | 3.16 | 4.08 | 0.30 | -0.03 | -0.01 | 3.75 | 3.09 | 3.82 | -0.69 | 0.09 | -0.21 | 2.080 | 0.855 | 72.76 | 18.6 |
| 8.5 | 3.26 | 3.13 | 3.91 | 0.22 | -0.10 | -0.10 | 4.02 | 3.27 | 4.10 | -0.71 | 0.08 | -0.22 | 2.067 | 0.919 | 79.13 | 19.4 |
| 8.6 | 2.87 | 2.99 | 3.67 | 0.22 | -0.22 | -0.13 | 4.06 | 3.32 | 4.42 | -0.87 | 0.11 | -0.36 | 2.029 | 0.970 | 84.55 | 19.8 |
| 8.7 | 2.60 | 2.86 | 3.16 | 0.38 | -0.39 | -0.01 | 3.88 | 3.34 | 4.51 | -0.93 | -0.02 | -0.47 | 1.966 | 0.995 | 87.72 | 19.7 |
| 8.8 | 2.62 | 2.79 | 2.91 | 0.46 | -0.39 | 0.14 | 3.73 | 3.35 | 4.29 | -0.90 | -0.21 | -0.45 | 1.933 | 0.980 | 87.44 | 19.4 |
| 8.9 | 2.58 | 2.66 | 2.87 | 0.57 | -0.33 | 0.21 | 3.79 | 3.37 | 4.19 | -0.88 | -0.34 | -0.37 | 1.917 | 0.986 | 88.98 | 19.4 |
| 9.0 | 2.48 | 2.58 | 2.82 | 0.59 | -0.23 | 0.29 | 3.81 | 3.30 | 4.23 | -0.81 | -0.43 | -0.31 | 1.902 | 0.994 | 90.65 | 19.5 |
| 9.1 | 2.34 | 2.53 | 2.75 | 0.59 | -0.12 | 0.31 | 3.81 | 3.31 | 4.23 | -0.87 | -0.47 | -0.15 | 1.885 | 1.004 | 92.63 | 19.5 |
| 9.2 | 2.24 | 2.39 | 2.68 | 0.77 | 0.02 | 0.20 | 3.79 | 3.24 | 4.37 | -0.99 | -0.45 | -0.06 | 1.864 | 1.019 | 95.04 | 19.8 |
| 9.3 | 2.12 | 2.47 | 2.43 | 1.01 | 0.05 | 0.08 | 3.71 | 3.09 | 4.42 | -0.85 | -0.31 | -0.10 | 1.837 | 1.017 | 95.90 | 19.9 |
| 9.4 | 2.14 | 2.56 | 2.26 | 1.08 | -0.05 | 0.09 | 3.64 | 3.17 | 4.36 | -0.72 | -0.32 | -0.18 | 1.831 | 1.017 | 96.85 | 20.0 |
| 9.5 | 2.11 | 2.56 | 2.14 | 1.22 | -0.02 | 0.13 | 3.69 | 3.23 | 4.28 | -0.60 | -0.40 | -0.17 | 1.822 | 1.024 | 98.63 | 20.2 |
| 9.6 | 2.01 | 2.56 | 2.12 | 1.29 | 0.04 | 0.14 | 3.70 | 3.35 | 4.22 | -0.35 | -0.43 | -0.16 | 1.816 | 1.034 | 100.65 | 20.4 |
| 9.7 | 1.96 | 2.41 | 2.07 | 1.22 | 0.11 | 0.14 | 3.64 | 3.45 | 4.27 | -0.18 | -0.40 | -0.14 | 1.802 | 1.050 | 103.24 | 20.5 |
| 9.8 | 1.98 | 2.30 | 2.01 | 1.21 | 0.11 | 0.09 | 3.65 | 3.34 | 4.29 | -0.07 | -0.38 | -0.12 | 1.790 | 1.051 | 104.41 | 20.4 |
| 9.9 | 1.95 | 2.43 | 1.92 | 1.17 | 0.14 | 0.06 | 3.77 | 3.35 | 4.41 | 0.11 | -0.40 | -0.20 | 1.799 | 1.068 | 107.12 | 20.6 |
| 10.0 | 1.74 | 2.38 | 1.70 | 1.03 | 0.20 | 0.13 | 3.81 | 3.53 | 4.44 | 0.24 | -0.39 | -0.21 | 1.777 | 1.104 | 111.90 | 21.0 |
| 10.1 | 1.72 | 2.29 | 1.57 | 0.94 | 0.25 | 0.10 | 3.69 | 3.57 | 4.40 | 0.26 | -0.34 | -0.23 | 1.756 | 1.106 | 113.26 | 20.9 |
| 10.2 | 1.72 | 2.24 | 1.43 | 0.94 | 0.19 | 0.17 | 3.84 | 3.65 | 4.37 | 0.35 | -0.28 | -0.30 | 1.752 | 1.128 | 116.65 | 21.3 |
| 10.3 | 1.43 | 2.15 | 1.34 | 0.81 | 0.14 | 0.26 | 3.91 | 3.76 | 4.36 | 0.55 | -0.40 | -0.25 | 1.728 | 1.160 | 121.15 | 21.7 |
| 10.4 | 1.28 | 1.93 | 1.20 | 0.50 | 0.32 | 0.27 | 3.69 | 3.84 | 4.40 | 0.59 | -0.50 | -0.23 | 1.689 | 1.177 | 124.02 | 21.7 |
| 10.5 | 1.34 | 1.80 | 1.01 | 0.36 | 0.49 | 0.37 | 3.59 | 3.71 | 4.32 | 0.39 | -0.35 | -0.23 | 1.658 | 1.168 | 124.31 | 21.6 |
| 10.6 | 1.36 | 1.84 | 0.97 | 0.38 | 0.47 | 0.42 | 3.69 | 3.74 | 4.31 | 0.31 | -0.21 | -0.08 | 1.665 | 1.175 | 126.25 | 21.9 |
| 10.7 | 1.17 | 1.70 | 0.67 | 0.34 | 0.45 | 0.35 | 3.72 | 3.80 | 4.37 | 0.26 | -0.18 | -0.03 | 1.630 | 1.215 | 131.80 | 22.7 |
| 10.8 | 1.12 | 1.68 | 0.45 | 0.36 | 0.48 | 0.35 | 3.61 | 3.77 | 4.12 | 0.24 | -0.10 | 0.00 | 1.592 | 1.204 | 131.78 | 22.6 |
| 10.9 | 1.06 | 1.61 | 0.41 | 0.33 | 0.43 | 0.34 | 3.64 | 3.91 | 3.92 | 0.24 | 0.00 | 0.08 | 1.579 | 1.211 | 133.80 | 22.8 |
| 11.0 | 0.97 | 1.44 | 0.44 | 0.32 | 0.34 | 0.22 | 3.59 | 3.97 | 3.79 | 0.23 | 0.01 | 0.14 | 1.557 | 1.215 | 135.49 | 22.7 |
| 11.1 | 0.93 | 1.25 | 0.42 | 0.26 | 0.33 | 0.12 | 3.56 | 4.02 | 3.79 | 0.21 | -0.05 | 0.05 | 1.541 | 1.229 | 138.30 | 22.9 |
| 11.2 | 0.85 | 1.05 | 0.35 | 0.24 | 0.38 | 0.16 | 3.56 | 3.95 | 3.72 | 0.15 | -0.01 | -0.05 | 1.511 | 1.239 | 140.69 | 23.2 |
| 11.3 | 0.76 | 0.93 | 0.31 | 0.25 | 0.35 | 0.22 | 3.53 | 3.91 | 3.70 | 0.07 | 0.06 | -0.04 | 1.490 | 1.246 | 142.71 | 23.4 |
| 11.4 | 0.70 | 0.74 | 0.17 | 0.32 | 0.29 | 0.25 | 3.47 | 3.84 | 3.67 | 0.02 | 0.07 | -0.01 | 1.455 | 1.257 | 145.28 | 23.8 |
| 11.5 | 0.63 | 0.66 | 0.12 | 0.42 | 0.26 | 0.25 | 3.47 | 3.73 | 3.52 | 0.04 | 0.07 | 0.00 | 1.427 | 1.252 | 145.92 | 23.9 |
| 11.6 | 0.51 | 0.50 | 0.11 | 0.46 | 0.23 | 0.28 | 3.39 | 3.67 | 3.51 | 0.16 | 0.03 | -0.01 | 1.400 | 1.258 | 147.96 | 24.2 |
| 11.7 | 0.51 | 0.41 | -0.02 | 0.38 | 0.28 | 0.34 | 3.29 | 3.46 | 3.49 | 0.23 | 0.01 | 0.04 | 1.365 | 1.251 | 148.31 | 24.2 |
| 11.8 | 0.51 | 0.46 | -0.15 | 0.31 | 0.31 | 0.33 | 3.26 | 3.30 | 3.36 | 0.23 | 0.08 | 0.12 | 1.340 | 1.234 | 147.53 | 23.9 |
| 11.9 | 0.52 | 0.53 | -0.19 | 0.25 | 0.24 | 0.30 | 3.28 | 3.31 | 3.21 | 0.16 | 0.15 | 0.16 | 1.335 | 1.223 | 147.46 | 23.7 |
| 12.0 | 0.44 | 0.48 | -0.18 | 0.31 | 0.16 | 0.29 | 3.33 | 3.35 | 3.12 | 0.10 | 0.11 | 0.21 | 1.326 | 1.231 | 149.71 | 24.0 |
| 12.1 | 0.33 | 0.35 | -0.22 | 0.36 | 0.14 | 0.21 | 3.32 | 3.34 | 3.05 | 0.13 | 0.06 | 0.29 | 1.303 | 1.242 | 152.37 | 24.4 |
| 12.2 | 0.19 | 0.24 | -0.26 | 0.37 | 0.14 | 0.11 | 3.29 | 3.21 | 2.96 | 0.14 | -0.01 | 0.25 | 1.267 | 1.244 | 153.84 | 24.6 |
| 12.3 | 0.10 | 0.25 | -0.30 | 0.39 | 0.23 | 0.09 | 3.20 | 3.06 | 2.86 | 0.16 | -0.06 | 0.21 | 1.236 | 1.229 | 153.27 | 24.6 |
| 12.4 | 0.01 | 0.35 | -0.27 | 0.41 | 0.31 | 0.10 | 3.12 | 2.99 | 2.69 | 0.17 | 0.00 | 0.16 | 1.218 | 1.204 | 151.28 | 24.1 |
| 12.5 | -0.03 | 0.45 | -0.20 | 0.48 | 0.32 | 0.13 | 3.00 | 3.09 | 2.69 | 0.22 | 0.04 | 0.19 | 1.225 | 1.194 | 151.26 | 24.0 |
| 12.6 | -0.04 | 0.34 | -0.23 | 0.46 | 0.36 | 0.07 | 2.92 | 3.27 | 2.67 | 0.37 | 0.10 | 0.24 | 1.219 | 1.211 | 154.61 | 24.6 |
| 12.7 | -0.04 | 0.07 | -0.27 | 0.34 | 0.36 | 0.01 | 2.85 | 3.22 | 2.60 | 0.41 | 0.21 | 0.18 | 1.186 | 1.219 | 156.90 | 25.1 |
| 13.0 | -0.15 | -0.08 | -0.12 | 0.19 | 0.15 | 0.07 | 2.77 | 2.98 | 2.42 | 0.42 | 0.17 | 0.14 | 1.142 | 1.193 | 157.17 | 24.3 |
| 13.5 | -0.34 | -0.45 | -0.26 | 0.05 | 0.10 | 0.08 | 2.45 | 2.73 | 2.32 | 0.37 | 0.24 | 0.13 | 1.043 | 1.198 | 163.93 | 25.8 |
| 14.0 | -0.57 | -0.62 | -0.57 | -0.12 | -0.08 | -0.11 | 2.27 | 2.23 | 2.15 | 0.32 | 0.27 | 0.12 | 0.924 | 1.200 | 170.23 | 28.0 |
| 14.5 | -0.50 | -0.61 | -0.51 | 0.00 | -0.01 | -0.10 | 1.89 | 1.92 | 1.79 | 0.14 | 0.05 | 0.07 | 0.837 | 1.114 | 163.75 | 27.5 |
| 15.0 | -0.46 | -0.52 | -0.56 | 0.01 | 0.00 | -0.01 | 1.72 | 1.62 | 1.54 | 0.17 | 0.12 | 0.01 | 0.773 | 1.053 | 160.02 | 27.5 |
| 15.5 | -0.50 | -0.35 | -0.44 | -0.03 | -0.03 | -0.05 | 1.44 | 1.44 | 1.25 | 0.18 | 0.05 | 0.08 | 0.710 | 0.967 | 151.90 | 26.5 |
| 16.0 | -0.40 | -0.33 | -0.31 | -0.08 | -0.08 | -0.06 | 1.15 | 1.20 | 1.14 | 0.08 | 0.06 | 0.04 | 0.659 | 0.884 | 143.28 | 25.3 |
| 16.5 | -0.30 | -0.30 | -0.27 | -0.04 | -0.06 | -0.08 | 1.05 | 1.10 | 0.98 | 0.10 | 0.06 | 0.01 | 0.630 | 0.829 | 138.56 | 24.6 |
| 17.0 | -0.25 | -0.24 | -0.18 | -0.05 | -0.03 | -0.03 | 0.97 | 1.00 | 0.91 | 0.07 | 0.01 | 0.00 | 0.616 | 0.778 | 134.12 | 23.4 |
| 17.5 | -0.15 | -0.16 | -0.13 | -0.07 | -0.03 | 0.00 | 0.86 | 0.88 | 0.87 | 0.03 | 0.00 | -0.02 | 0.605 | 0.718 | 127.39 | 21.7 |
| 18.0 | -0.11 | -0.05 | -0.02 | -0.05 | -0.03 | -0.01 | 0.81 | 0.83 | 0.76 | 0.06 | 0.00 | 0.03 | 0.609 | 0.656 | 119.77 | 19.3 |
| 18.5 | -0.07 | -0.08 | 0.00 | -0.05 | 0.00 | -0.04 | 0.71 | 0.82 | 0.76 | 0.05 | 0.02 | 0.00 | 0.598 | 0.638 | 119.62 | 19.2 |
| 19.0 | 0.00 | -0.03 | 0.02 | -0.03 | -0.04 | -0.02 | 0.62 | 0.69 | 0.71 | 0.01 | -0.01 | -0.01 | 0.578 | 0.583 | 112.26 | 18.3 |
| 19.5 | 0.03 | 0.00 | 0.06 | -0.06 | -0.01 | -0.02 | 0.59 | 0.62 | 0.68 | 0.02 | -0.02 | -0.02 | 0.574 | 0.547 | 108.03 | 17.4 |
| 20.0 | 0.09 | 0.04 | 0.02 | -0.04 | 0.00 | -0.03 | 0.54 | 0.56 | 0.57 | -0.01 | 0.00 | -0.02 | 0.553 | 0.504 | 102.20 | 17.1 |
| 20.5 | 0.13 | 0.09 | 0.06 | -0.02 | 0.01 | -0.01 | 0.51 | 0.52 | 0.52 | -0.01 | -0.01 | -0.01 | 0.557 | 0.463 | 96.15 | 15.6 |
| 21.0 | 0.15 | 0.13 | 0.13 | 0.00 | 0.00 | 0.01 | 0.46 | 0.48 | 0.49 | 0.00 | 0.01 | 0.00 | 0.561 | 0.425 | 90.41 | 14.3 |
| 21.5 | 0.19 | 0.16 | 0.16 | 0.00 | 0.00 | 0.00 | 0.43 | 0.48 | 0.43 | 0.02 | 0.01 | -0.01 | 0.566 | 0.393 | 85.62 | 13.2 |
| 22.0 | 0.21 | 0.20 | 0.20 | -0.01 | 0.00 | 0.00 | 0.42 | 0.41 | 0.43 | 0.00 | 0.01 | 0.00 | 0.580 | 0.364 | 81.07 | 11.7 |
| 22.5 | 0.24 | 0.21 | 0.20 | -0.01 | 0.00 | -0.01 | 0.38 | 0.38 | 0.39 | 0.01 | 0.01 | 0.01 | 0.573 | 0.331 | 75.46 | 11.3 |
| 23.0 | 0.26 | 0.24 | 0.23 | -0.01 | 0.00 | -0.01 | 0.37 | 0.36 | 0.34 | 0.00 | 0.01 | -0.01 | 0.581 | 0.308 | 71.70 | 10.4 |
| 23.5 | 0.27 | 0.28 | 0.25 | -0.02 | -0.01 | 0.00 | 0.34 | 0.32 | 0.32 | 0.00 | 0.01 | -0.02 | 0.586 | 0.276 | 65.80 | 9.6 |
| 24.0 | 0.29 | 0.30 | 0.29 | 0.00 | -0.01 | 0.00 | 0.32 | 0.31 | 0.30 | 0.01 | 0.00 | 0.00 | 0.599 | 0.257 | 62.42 | 8.6 |
| 24.5 | 0.30 | 0.30 | 0.28 | 0.00 | 0.00 | 0.00 | 0.28 | 0.28 | 0.27 | 0.00 | 0.00 | 0.00 | 0.590 | 0.235 | 58.31 | 8.6 |
| 25.0 | 0.32 | 0.32 | 0.32 | -0.01 | 0.00 | 0.00 | 0.25 | 0.26 | 0.24 | 0.01 | 0.00 | 0.00 | 0.602 | 0.209 | 52.97 | 7.8 |

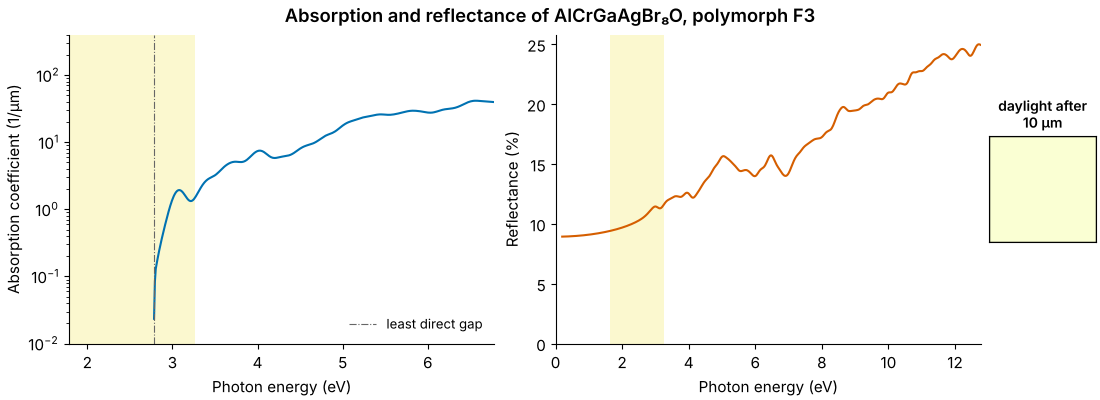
Ordering F3-4 (P1). The absorption coefficient of the mean permittivity (left), and the reflectance face on as a mean over polarisations, smoothed by 0.05 eV (middle), moved up by 0.83 eV to HSE06's gap. Yellow marks the visible range. The square is the colour of daylight after 10 µm of the crystal, with no loss to reflection.

Daylight that has passed 10 µm of the crystal has the CIELAB coordinates L* 100, a* -12, b* 22, which is yellow-green. With no shift it has L* 29, a* 72, b* 50, which is dark red. Daylight and the eye are the CIE's standards, D65 and the observer of 1931.

These are the most prominent peaks of the mean ε₂ between bands below 13 eV, after smoothing by 0.1 eV. The shares are those of the transitions within 0.25 eV of each, by the shells on which they start and end.

| Energy (eV) | ε₂ | Largest shares |
| --- | --- | --- |
| 10.30 | 3.97 | Br p → Br p 15%, Br p → Br d 14% and Br p → Ga s 13% |


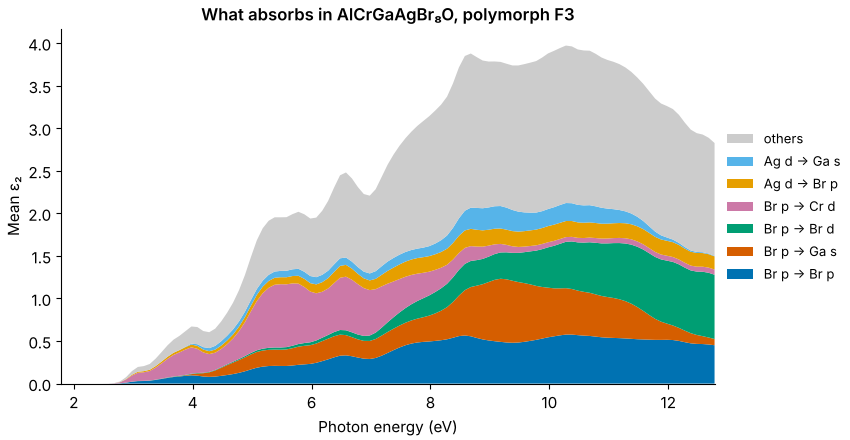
Ordering F3-4 (P1). The mean ε₂, moved up by 0.83 eV to HSE06's gap, smoothed by 0.1 eV and split by the shells on which its transitions start and end. The shares are those at the coarser mesh's points, by the states' weights in the atoms' spheres.

#### Energy loss and films

A fast electron loses energy in proportion to −Im(1/ε), which peaks at a plasmon, where ε₁ passes through zero. A peak at which ε₁ stays far from zero comes from transitions between bands, and the main plasmon can lie above the range shown. Local fields, which are left out, move such peaks, and transitions above 30 eV count here only by their static part.

A free-standing film of thickness d passes the share |(1 − r²) e^(iδ) / (1 − r² e^(2iδ))|² of the light, with r = (√ε − 1)/(√ε + 1) and δ = 2π √ε d/λ. The table gives it in %, for the mean permittivity.

| Wavelength (nm) | 50 nm | 200 nm | 1000 nm |
| --- | --- | --- | --- |
| 193 | 12.2 | 0.0 | 0.0 |
| 248 | 34.3 | 2.1 | 0.0 |
| 355 | 55.9 | 38.1 | 3.2 |
| 405 | 58.7 | 63.1 | 12.0 |
| 486 | 68.1 | 68.4 | 99.7 |
| 589 | 74.1 | 76.2 | 67.5 |
| 656 | 77.4 | 90.4 | 84.7 |
| 1064 | 89.1 | 77.7 | 69.3 |
| 1550 | 94.4 | 69.7 | 71.7 |
| 2500 | 97.7 | 78.2 | 69.8 |

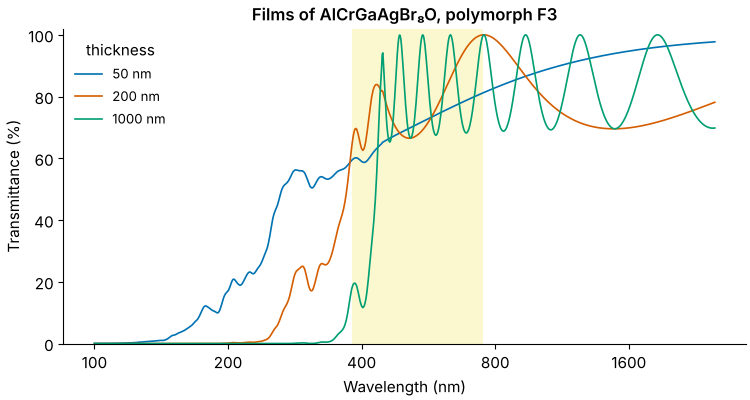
Ordering F3-4 (P1). The transmittance of free-standing films of fine grains, with their interference fringes, moved up by 0.83 eV to HSE06's gap. Yellow marks the visible range.

#### Refractive index

Under the gap the principal indices are the roots of the tensor's eigenvalues, and the birefringence is the greatest less the least. The lattice's part, which lowers the index in the infrared, is left out.

| Wavelength (nm) | Least | Middle | Greatest | Mean | Birefringence |
| --- | --- | --- | --- | --- | --- |
| 486 | 1.883 | 1.919 | 2.045 | 1.949 | 0.162 |
| 589 | 1.844 | 1.892 | 1.995 | 1.910 | 0.151 |
| 656 | 1.832 | 1.882 | 1.978 | 1.897 | 0.147 |
| 1064 | 1.804 | 1.857 | 1.941 | 1.868 | 0.137 |
| 1550 | 1.797 | 1.850 | 1.931 | 1.859 | 0.134 |
| 2500 | 1.792 | 1.846 | 1.925 | 1.855 | 0.133 |
| 5000 | 1.791 | 1.845 | 1.923 | 1.853 | 0.132 |

The Abbe number is (n₅₈₉ − 1)/(n₄₈₆ − n₆₅₆) = 0.9103/0.05198 = 18. Infrared phonons and excitons, which are missing, would both lower it.

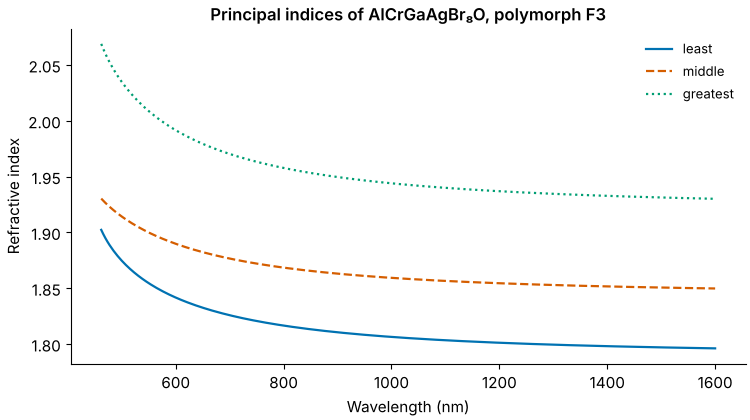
Ordering F3-4 (P1). The three principal refractive indices where the crystal doesn't absorb by direct transitions, moved up by 0.83 eV to HSE06's gap. The lattice's part is left out.

Up to 2.09 eV the mean permittivity fits Sellmeier's form n² = 2.3708 + 1.0616 λ²/(λ² − 0.05959), with λ in µm, and misses by 1.1e-04 as a root mean square. From it come the group index, n − λ dn/dλ, and the dispersion of the group velocity, λ³/(2πc²) d²n/dλ². The lattice's part, which turns the dispersion negative in the infrared, is left out.

| Wavelength (nm) | Index | Group index | Dispersion (fs²/mm) |
| --- | --- | --- | --- |
| 656 | 1.898 | 2.003 | 435 |
| 1064 | 1.869 | 1.902 | 201 |
| 1550 | 1.860 | 1.875 | 126 |
| 2500 | 1.855 | 1.861 | 75 |

#### As a solar absorber

A film of thickness d with a mirror behind it absorbs the share 1 − exp(−2αd) of each energy in the standard spectrum AM1.5G (ASTM G173, 1000 W/m²), which gives its short-circuit current J. Its dark current is taken as the emission of a perfect absorber with its gap of 2.7839 eV, without spin–orbit coupling, at 300 K: J₀ = 2πq (kT)³ (x² + 2x + 2) exp(−x)/(h³c²) = 5.52e-41 mA/cm², with q the electron's charge and x the gap over kT. So a weak edge lowers the current, and isn't allowed to raise the open-circuit voltage, V = kT ln(J/J₀ + 1)/q. The efficiency is the greatest power on the diode's curve, J × V × the fill factor, over the sunlight's. All the sunlight above the gap would give 3.2 mA/cm² and 7.4%, which is Shockley and Queisser's limit. Defects, reflection and transport are left out.

| Thickness (nm) | J (mA/cm²) | Share of the light above the gap (%) | V (V) | Fill factor | Efficiency (%) |
| --- | --- | --- | --- | --- | --- |
| 50 | 0.47 | 15 | 2.377 | 0.940 | 1.1 |
| 100 | 0.84 | 26 | 2.392 | 0.941 | 1.9 |
| 200 | 1.36 | 42 | 2.404 | 0.941 | 3.1 |
| 500 | 2.12 | 66 | 2.416 | 0.941 | 4.8 |
| 1000 | 2.57 | 80 | 2.421 | 0.941 | 5.9 |
| 2000 | 2.86 | 89 | 2.424 | 0.941 | 6.5 |
| 5000 | 3.09 | 96 | 2.426 | 0.941 | 7.1 |

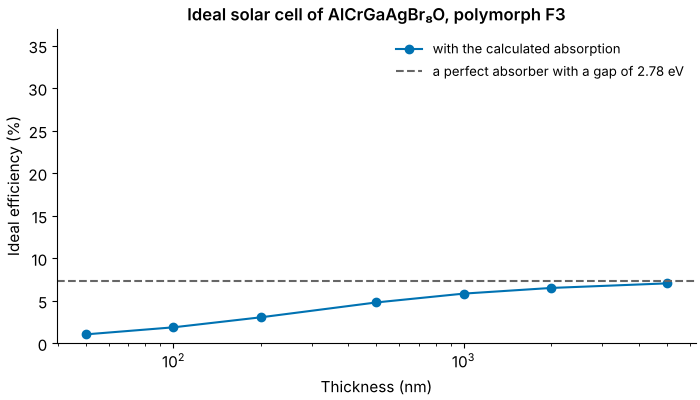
Ordering F3-4 (P1). An ideal solar cell's efficiency against the film's thickness, with two passes of the light and a perfect absorber's dark current.

#### Error bars

Each value was found again from the coarser mesh's spectrum, and with the gap raised by its own error bar. Its error bar is the root of the sum of the two changes' squares. That covers the sampling of the Brillouin zone alone. The last column has each value with r²SCAN+rVV10+U's own gap, and so shows how much it hangs on the functional. Neither covers excitons, local fields or the lattice's motion.

|  | Finer mesh | Coarser mesh | Gap raised by its error bar | ± | With no shift |
| --- | --- | --- | --- | --- | --- |
| Mean electronic permittivity after the shift | 3.432 | 3.478 | 3.432 | 0.045 | 3.707 |
| Least principal permittivity | 3.204 | 3.231 | 3.203 | 0.028 | 3.444 |
| Greatest principal permittivity | 3.693 | 3.744 | 3.692 | 0.051 | 4.021 |
| Mean index at 589 nm | 1.9103 | 1.9249 | 1.9100 | 0.0147 | – |
| Birefringence at 589 nm without local fields | 0.1508 | 0.1570 | 0.1507 | 0.0062 | – |
| Abbe number | 17.5 | 17.1 | 17.5 | 0.4 | – |
| Energy at which absorption first reaches 1 per µm (eV) | 2.962 | 2.980 | 2.964 | 0.018 | 2.171 |
| Absorption 0.5 eV above the least direct gap (1/µm) | 1.63 | 1.57 | 1.63 | 0.06 | 1.20 |
| Absorption 1 eV above the least direct gap (1/µm) | 5.08 | 4.77 | 5.08 | 0.30 | 3.91 |
| Ideal solar efficiency of a 500 nm film (%) | 4.82 | 4.71 | 4.80 | 0.11 | 15.95 |
| Ideal solar efficiency of a 2 µm film (%) | 6.52 | 6.60 | 6.50 | 0.09 | 21.32 |
| Solar limit of a perfect absorber with the same gap (%) | 7.37 | 7.37 | 7.34 | 0.03 | 23.79 |
| Reflectance at 589 nm (%) | 9.78 | 10.00 | 9.78 | 0.22 | 11.93 |

The error bar of HSE06's gaps is the 0.0020 eV between its two meshes, and covers the mesh alone.

### Ordering F3-6 (P1)

#### Set-up

The cell has 52 atoms, and these vectors in Å, which fix the axes x, y and z and all fractional coordinates: a₁ = (9.3121, 0.0030, -0.0150); a₂ = (1.5430, 13.0371, 0.0055); a₃ = (1.5415, 4.1396, 12.5623). The ground state is that of r²SCAN+rVV10 in VASP, at 600 eV on a 2×2×2 mesh, with 444 valence electrons. A Hubbard U − J of 2.3 eV on the d shell of Cr is added, as calculated in VASP for this composition, chosen within the range tried to match HSE06's moment, and the structure is kept as it was relaxed, without a U and with the relaxation's own spins. The spins are parallel, as in the relaxation, which need not be the lowest order.

```
       N       E                     dE             d eps       ncg     rms          rms(c)
DAV:   1    -0.708014246038E+03   -0.70801E+03   -0.16069E-02 13155   0.950E-02    0.140E+00
DAV:   2    -0.708014193464E+03    0.52574E-04   -0.15200E-04 10800   0.460E-02    0.133E+00
DAV:   3    -0.708012688526E+03    0.15049E-02   -0.24010E-04 11130   0.167E-01    0.133E-01
DAV:   4    -0.708012640609E+03    0.47917E-04   -0.69809E-05 11235   0.292E-02    0.114E-01
DAV:   5    -0.708012559225E+03    0.81384E-04   -0.97038E-06  8160   0.378E-02    0.741E-02
DAV:   6    -0.708012574853E+03   -0.15628E-04   -0.15490E-05  8685   0.873E-02    0.143E-02
DAV:   7    -0.708012567979E+03    0.68736E-05   -0.59463E-06  7800   0.192E-02
   1 F= -.70801257E+03 E0= -.70801257E+03  d E =-.247440E-12  mag=    12.0000
```

Its density was then held while many empty bands were found on other meshes. ε₂ is the sum of the squared dipoles of all the vertical transitions at each energy, broadened by Gaussians of 0.1 eV, since tetrahedra need too much memory in so large a cell. This treats electrons and holes as independent, so it has no excitons, no local fields and no transitions that need a phonon. These are the optical run's main settings.

```
ENCUT = 600
NBANDS = 645
ISMEAR = 0
SIGMA = 0.1
ISPIN = 2
LDAU = True
LDAUL = -1 -1 2 -1 -1 -1
LDAUU = 0.0 0.0 2.3 0.0 0.0 0.0
METAGGA = R2SCAN
LUSE_VDW = True
BPARAM = 11.95
CPARAM = 0.0093
ICHARG = 11
LOPTICS = True
OMEGAMAX = 120
NEDOS = 12001
CSHIFT = 1e-06
```

#### Convergence

On the 1×1×1 mesh VASP's real part begins with the static tensor:

```
  frequency dependent      REAL DIELECTRIC FUNCTION (independent particle, no local field effects) density-density
     E(ev)        X           Y           Z
    0.000000    3.865482    3.708288    3.725868
```

On the 2×2×2 mesh VASP's real part begins with the static tensor:

```
  frequency dependent      REAL DIELECTRIC FUNCTION (independent particle, no local field effects) density-density
     E(ev)        X           Y           Z
    0.000000    3.815745    3.658947    3.660216
```

| Mesh | Distinct points | Bands | Complete to (eV) | Least direct gap (eV) | ε₁(0) along x | Along y | Along z | Mean |
| --- | --- | --- | --- | --- | --- | --- | --- | --- |
| 1×1×1 | 1 | 660 | 25.13 | 2.006 | 3.865 | 3.708 | 3.726 | 3.766 |
| 2×2×2 | 8 | 660 | 24.83 | 1.962 | 3.815 | 3.659 | 3.660 | 3.711 |

A run is complete up to its top band's lowest level, measured from the valence top. VASP rounds the number of bands up to suit its processors, so two meshes can have unlike numbers. The finer mesh is the one used from here on. As a check, the static limit was also summed directly from the dipoles at the mesh's points, as ε = 1 + (8π e²/V) Σ w r²/ΔE, where r² is the squared dipole as a mean over x, y and z, with e² = 14.400 eV Å, V = 1525.03 Å³ and w each point's weight with its spins. That gives 3.711, against 3.712 from VASP. Up to 22 eV, where both runs are complete, this sum is 3.726 on the coarser mesh and 3.671 on the finer. The table shows how this sum and the oscillator strengths build up with the transitions' energy.

| Up to (eV) | ε₁(0) so far | Electrons' worth of strength |
| --- | --- | --- |
| 2 | 1.000 | 0.00 |
| 3 | 1.075 | 0.58 |
| 4 | 1.212 | 2.48 |
| 5 | 1.470 | 8.35 |
| 6 | 1.727 | 17.00 |
| 7 | 1.973 | 28.57 |
| 8 | 2.271 | 47.24 |
| 9 | 2.557 | 70.03 |
| 10 | 2.817 | 95.94 |
| 12 | 3.207 | 147.53 |
| 14 | 3.434 | 189.21 |
| 16 | 3.543 | 216.07 |
| 18 | 3.605 | 235.86 |
| 20 | 3.645 | 251.60 |
| 22 | 3.671 | 264.13 |
| 24 | 3.688 | 274.20 |
| 26 | 3.699 | 281.66 |
| 28 | 3.704 | 285.13 |
| 30 | 3.705 | 286.23 |
| all | 3.711 | 302.06 |

A complete set of bands would give about the cell's 444 electrons, so 142 are missing, all in transitions above 24.83 eV. One electron's strength at the energy ΔE adds (4π e² ħ²/mV)/ΔE² = 0.90 eV²/ΔE² to the static permittivity. So the permittivity here is too low, by at most 142 × 0.90/24.83² = 0.21, and by less as far as those transitions lie higher.

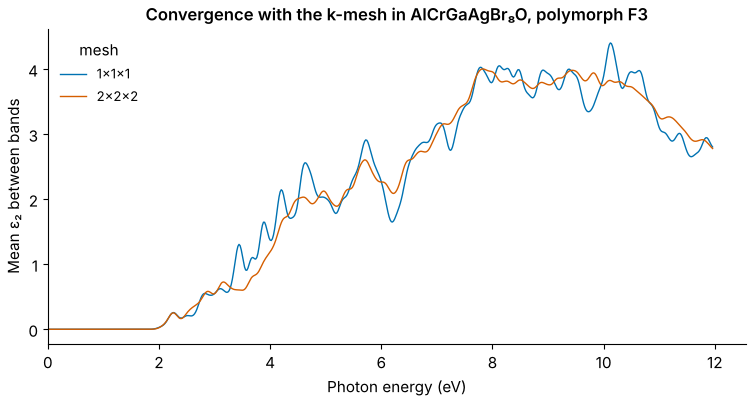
Ordering F3-6 (P1). The mean ε₂ of transitions between bands on each k-mesh, as calculated, with no shift and no further smoothing.

#### The gap

The band edges were sought on the finer mesh and in a further run at the held density, at Γ and at the points where the band edges lay without a U. These are VASP's levels in eV round the gap, where the edges and the least direct gap lie.

```
 spin component 1
 k-point     1 :       0.5000    0.5000    0.0000
  band No.  band energies     occupation
    227      -0.0457      1.00000
    228      -0.0043      1.00000
    229       1.9576      0.00000
    230       2.0920      0.00000
```

So r²SCAN+rVV10+U has the valence top at (0.5, 0.5, 0), spin 1 and the conduction bottom at (0.5, 0.5, 0), spin 1, and its gap is 1.9576 − (-0.0043) = 1.962 eV. The least direct gap is 1.962 eV, at (0.5, 0.5, 0), spin 1.

A semilocal functional tends to make gaps too narrow, so the levels were calculated again in the hybrid HSE06, with no U. A gap needs fewer k-points than a spectrum does. It was run at 500 eV on a 2×1×1 mesh, with the points where the band edges lay without a U added at no weight where the mesh lacks them. r²SCAN+U was run first with the same settings and no rVV10, to give the starting orbitals and a gap to compare with.

```
 spin component 1
 k-point     1 :       0.0000    0.0000    0.0000
  band No.  band energies     occupation
    227      -0.0375      1.00000
    228      -0.0056      1.00000
    229       1.9994      0.00000
    230       2.0532      0.00000
 k-point     2 :       0.5000    0.0000    0.0000
  band No.  band energies     occupation
    227      -0.0405      1.00000
    228      -0.0397      1.00000
    229       2.0433      0.00000
    230       2.0437      0.00000
 k-point     3 :       0.3333    0.5000    0.0000
  band No.  band energies     occupation
    227      -0.0442      1.00000
    228      -0.0006      1.00000
    229       1.9721      0.00000
    230       2.1093      0.00000
 k-point     4 :       0.3333    0.5000    0.5000
  band No.  band energies     occupation
    227      -0.0400      1.00000
    228      -0.0106      1.00000
    229       1.9711      0.00000
    230       2.1069      0.00000
 spin component 2
 k-point     1 :       0.0000    0.0000    0.0000
  band No.  band energies     occupation
    215      -0.0987      1.00000
    216      -0.0397      1.00000
    217       3.4357      0.00000
    218       3.5584      0.00000
 k-point     2 :       0.5000    0.0000    0.0000
  band No.  band energies     occupation
    215      -0.0784      1.00000
    216      -0.0773      1.00000
    217       3.5479      0.00000
    218       3.5485      0.00000
 k-point     3 :       0.3333    0.5000    0.0000
  band No.  band energies     occupation
    215      -0.0744      1.00000
    216      -0.0600      1.00000
    217       3.5165      0.00000
    218       3.5266      0.00000
 k-point     4 :       0.3333    0.5000    0.5000
  band No.  band energies     occupation
    215      -0.0911      1.00000
    216      -0.0538      1.00000
    217       3.4797      0.00000
    218       3.5282      0.00000
```

Its gap is 1.9711 − (-0.0006) = 1.972 eV, and its least direct gap among these few points 1.973 eV. The hybrid then took these settings and cycles.

```
ENCUT = 500
NBANDS = 255
ISPIN = 2
GGA = PE
LHFCALC = True
HFSCREEN = 0.20787
PRECFOCK = Fast
```

```
       N       E                     dE             d eps       ncg     rms          rms(c)
DAV:   1    -0.243728623904E+03   -0.24373E+03   -0.51294E+00  7395   0.259E+01    0.108E+01
DAV:   2    -0.243948712787E+03   -0.22009E+00   -0.20070E+00  6645   0.484E+00    0.997E+00
DAV:   3    -0.243954391142E+03   -0.56784E-02   -0.16080E-01  7830   0.219E+00    0.889E+00
DAV:   4    -0.243946941409E+03    0.74497E-02   -0.34365E-02  7740   0.120E+00    0.710E+00
DAV:   5    -0.243945732440E+03    0.12090E-02   -0.11730E-02  5775   0.675E-01    0.543E+00
DAV:   6    -0.243946190951E+03   -0.45851E-03   -0.63726E-03  4365   0.431E-01    0.409E+00
DAV:   7    -0.243946606063E+03   -0.41511E-03   -0.20770E-03  3285   0.325E-01
   1 F= -.24394661E+03 E0= -.24394661E+03  d E =-.697305E-13  mag=    12.0000
```

These are its levels at every point that was run.

```
 spin component 1
 k-point     1 :       0.0000    0.0000    0.0000
  band No.  band energies     occupation
    227      -0.6438      1.00000
    228      -0.5998      1.00000
    229       2.2390      0.00000
    230       2.2962      0.00000
 k-point     2 :       0.5000    0.0000    0.0000
  band No.  band energies     occupation
    227      -0.6310      1.00000
    228      -0.6301      1.00000
    229       2.2843      0.00000
    230       2.2848      0.00000
 k-point     3 :       0.3333    0.5000    0.0000
  band No.  band energies     occupation
    227      -0.6454      1.00000
    228      -0.5938      1.00000
    229       2.2001      0.00000
    230       2.3622      0.00000
 k-point     4 :       0.3333    0.5000    0.5000
  band No.  band energies     occupation
    227      -0.6394      1.00000
    228      -0.6052      1.00000
    229       2.1988      0.00000
    230       2.3591      0.00000
 spin component 2
 k-point     1 :       0.0000    0.0000    0.0000
  band No.  band energies     occupation
    215      -0.7241      1.00000
    216      -0.6437      1.00000
    217       3.7125      0.00000
    218       3.7803      0.00000
 k-point     2 :       0.5000    0.0000    0.0000
  band No.  band energies     occupation
    215      -0.6792      1.00000
    216      -0.6781      1.00000
    217       3.7481      0.00000
    218       3.7484      0.00000
 k-point     3 :       0.3333    0.5000    0.0000
  band No.  band energies     occupation
    215      -0.6840      1.00000
    216      -0.6681      1.00000
    217       3.7513      0.00000
    218       3.7542      0.00000
 k-point     4 :       0.3333    0.5000    0.5000
  band No.  band energies     occupation
    215      -0.7012      1.00000
    216      -0.6574      1.00000
    217       3.7460      0.00000
    218       3.7472      0.00000
```

The valence top lies at (0.333, 0.5, 0) in spin 1 and the conduction bottom at (0.333, 0.5, 0.5) in spin 1, so the gap is 2.1988 − (-0.5938) = 2.793 eV. Among these points the least direct gap is 2.794 eV, at (0.333, 0.5, 0). At the same settings the hybrid thus changes the gap by +0.821 eV. Those settings, with no rVV10, a lower cutoff and fewer points, take the gap from r²SCAN+rVV10+U's 1.962 to 1.972 eV, which no error bar here covers. Against the gap of the spectrum's own bands, HSE06's lies 2.7926 − 1.9619 = 0.8307 eV higher. Moving all their empty levels up by that puts their least direct gap at 1.962 + 0.831 = 2.79 eV.

These are the gaps within each spin, from the levels of those two runs.

| Spin | r²SCAN+U (eV) | HSE06 (eV) | Change |
| --- | --- | --- | --- |
| 1 | 1.972 | 2.793 | +0.821 |
| 2 | 3.475 | 4.356 | +0.881 |

For an error bar both were run again on a 1×1×1 mesh. First r²SCAN+U, then HSE06:

```
 spin component 1
 k-point     2 :       0.3333    0.5000    0.0000
  band No.  band energies     occupation
    227      -0.0441      1.00000
    228      -0.0010      1.00000
    229       1.9762      0.00000
    230       2.1134      0.00000
 spin component 1
 k-point     3 :       0.3333    0.5000    0.5000
  band No.  band energies     occupation
    227      -0.0395      1.00000
    228      -0.0113      1.00000
    229       1.9752      0.00000
    230       2.1110      0.00000
```

```
 spin component 1
 k-point     2 :       0.3333    0.5000    0.0000
  band No.  band energies     occupation
    227      -0.6428      1.00000
    228      -0.5911      1.00000
    229       2.2030      0.00000
    230       2.3645      0.00000
 spin component 1
 k-point     3 :       0.3333    0.5000    0.5000
  band No.  band energies     occupation
    227      -0.6366      1.00000
    228      -0.6030      1.00000
    229       2.2018      0.00000
    230       2.3614      0.00000
```

Here the gaps are 1.9752 − (-0.0010) = 1.976 eV and 2.2018 − (-0.5911) = 2.793 eV, so the hybrid's change is +0.817 eV. HSE06's gaps on the two meshes differ by |2.7926 − 2.7929| = 0.0003 eV.

Heavy atoms' orbitals make up part of the band edges, so r²SCAN+U was also run with spinors and spin–orbit coupling, self-consistently on a 2×1×1 mesh with the points where the band edges lay without a U added, and with the spins along z. These are the edges without the coupling, and then with it, where each level holds one electron.

```
 spin component 1
 k-point     3 :       0.3333    0.5000    0.0000
  band No.  band energies     occupation
    227      -0.0444      1.00000
    228      -0.0007      1.00000
    229       1.9720      0.00000
    230       2.1092      0.00000
 spin component 1
 k-point     4 :       0.3333    0.5000    0.5000
  band No.  band energies     occupation
    227      -0.0401      1.00000
    228      -0.0107      1.00000
    229       1.9710      0.00000
    230       2.1069      0.00000
```

```
 k-point     3 :       0.3333    0.5000    0.0000
  band No.  band energies     occupation
    441      -0.0467      1.00000
    442      -0.0388      1.00000
    443      -0.0239      1.00000
    444       0.0247      1.00000
    445       1.9771      0.00000
    446       2.1147      0.00000
    447       2.1187      0.00000
    448       2.2051      0.00000
 k-point     4 :       0.3333    0.5000    0.5000
  band No.  band energies     occupation
    441      -0.0468      1.00000
    442      -0.0305      1.00000
    443      -0.0228      1.00000
    444       0.0180      1.00000
    445       1.9760      0.00000
    446       2.1124      0.00000
    447       2.1195      0.00000
    448       2.2021      0.00000
```

The gap goes from 1.9710 − (-0.0007) = 1.972 eV to 1.9760 − 0.0247 = 1.951 eV, a change of -0.020 eV. Added to HSE06's gap, that gives 2.77 eV. The spectrum below leaves the coupling out.

#### Which transitions are allowed

A transition's oscillator strength along an axis is f = ΔE |r|² / (ħ²/2m), with r the dipole between its two states, read from VASP's file WAVEDER. It is added up over degenerate levels, for one spin. ħ²/2m is 3.810 eV Å². Here and below, physical constants are CODATA's. V1 is the highest filled band and C1 the lowest empty one. Here a transition counts as allowed if f reaches 0.05 along some axis, as forbidden if it stays under 0.001, and as weak in between. These are the lowest at the points of the further run, among those from at most the 11 highest filled bands to at most the 7 lowest empty ones, with r²SCAN+rVV10+U's own energies.

At (0.5, 0.5, 0):

| ΔE (eV) | Spin | From | To | r² along x, y, z (Å²) | f along x | f along y | f along z | Kind |
| --- | --- | --- | --- | --- | --- | --- | --- | --- |
| 1.962 | 1 | V1 (Br p 51% and Ag d 44%) | C1 (Cr d 75% and Br p 20%) | 0.0000, 0.0000, 0.0000 | 0.0000 | 0.0000 | 0.0000 | forbidden |
| 2.003 | 1 | V2 (Br p 49% and Ag d 46%) | C1 (Cr d 75% and Br p 20%) | 0.0000, 0.0000, 0.0000 | 0.0000 | 0.0000 | 0.0000 | forbidden |
| 2.082 | 1 | V3 (Br p 52% and Ag d 42%) | C1 (Cr d 75% and Br p 20%) | 0.0000, 0.0034, 0.0023 | 0.0000 | 0.0019 | 0.0013 | weak |
| 2.096 | 1 | V1 (Br p 51% and Ag d 44%) | C2 (Cr d 73% and Br p 23%) | 0.0000, 0.0000, 0.0000 | 0.0000 | 0.0000 | 0.0000 | forbidden |
| 2.110 | 1 | V4 (Br p 60% and Ag d 33%) | C1 (Cr d 75% and Br p 20%) | 0.0256, 0.0203, 0.0135 | 0.0142 | 0.0112 | 0.0075 | weak |
| 2.126 | 1 | V1 (Br p 51% and Ag d 44%) | C3 (Cr d 71% and Br p 25%) | 0.0003, 0.0135, 0.0014 | 0.0001 | 0.0076 | 0.0008 | weak |
| 2.130 | 1 | V5 (Br p 69% and Ag d 22%) | C1 (Cr d 75% and Br p 20%) | 0.0022, 0.0002, 0.0003 | 0.0012 | 0.0001 | 0.0001 | weak |
| 2.138 | 1 | V2 (Br p 49% and Ag d 46%) | C2 (Cr d 73% and Br p 23%) | 0.0000, 0.0000, 0.0000 | 0.0000 | 0.0000 | 0.0000 | forbidden |
| 2.167 | 1 | V2 (Br p 49% and Ag d 46%) | C3 (Cr d 71% and Br p 25%) | 0.0055, 0.0022, 0.0071 | 0.0031 | 0.0013 | 0.0040 | weak |
| 2.199 | 1 | V1 (Br p 51% and Ag d 44%) | C4 (Cr d 71% and Br p 25%) | 0.0102, 0.0433, 0.0093 | 0.0059 | 0.0250 | 0.0054 | weak |
| 2.216 | 1 | V3 (Br p 52% and Ag d 42%) | C2 (Cr d 73% and Br p 23%) | 0.0140, 0.0182, 0.0119 | 0.0082 | 0.0106 | 0.0069 | weak |
| 2.222 | 1 | V6 (Br p 69% and Ag d 26%) | C1 (Cr d 75% and Br p 20%) | 0.0141, 0.0814, 0.0120 | 0.0082 | 0.0475 | 0.0070 | weak |

At (0.333, 0.5, 0):

| ΔE (eV) | Spin | From | To | r² along x, y, z (Å²) | f along x | f along y | f along z | Kind |
| --- | --- | --- | --- | --- | --- | --- | --- | --- |
| 1.972 | 1 | V1 (Br p 51% and Ag d 44%) | C1 (Cr d 75% and Br p 21%) | 0.0000, 0.0000, 0.0000 | 0.0000 | 0.0000 | 0.0000 | forbidden |
| 2.016 | 1 | V2 (Br p 49% and Ag d 45%) | C1 (Cr d 75% and Br p 21%) | 0.0000, 0.0000, 0.0000 | 0.0000 | 0.0000 | 0.0000 | forbidden |
| 2.085 | 1 | V3 (Br p 53% and Ag d 42%) | C1 (Cr d 75% and Br p 21%) | 0.0242, 0.0014, 0.0033 | 0.0132 | 0.0008 | 0.0018 | weak |
| 2.109 | 1 | V4 (Br p 54% and Ag d 39%) | C1 (Cr d 75% and Br p 21%) | 0.0386, 0.0214, 0.0051 | 0.0214 | 0.0118 | 0.0028 | weak |
| 2.112 | 1 | V1 (Br p 51% and Ag d 44%) | C2 (Cr d 72% and Br p 24%) | 0.0073, 0.0304, 0.0060 | 0.0041 | 0.0169 | 0.0033 | weak |
| 2.116 | 1 | V1 (Br p 51% and Ag d 44%) | C3 (Cr d 73% and Br p 23%) | 0.0000, 0.0000, 0.0000 | 0.0000 | 0.0000 | 0.0000 | forbidden |
| 2.140 | 1 | V5 (Br p 72% and Ag d 19%) | C1 (Cr d 75% and Br p 21%) | 0.0044, 0.0085, 0.0003 | 0.0025 | 0.0048 | 0.0002 | weak |
| 2.156 | 1 | V2 (Br p 49% and Ag d 45%) | C2 (Cr d 72% and Br p 24%) | 0.0054, 0.0019, 0.0041 | 0.0031 | 0.0010 | 0.0023 | weak |
| 2.160 | 1 | V2 (Br p 49% and Ag d 45%) | C3 (Cr d 73% and Br p 23%) | 0.0000, 0.0000, 0.0000 | 0.0000 | 0.0000 | 0.0000 | forbidden |
| 2.204 | 1 | V1 (Br p 51% and Ag d 44%) | C4 (Cr d 71% and Br p 25%) | 0.0076, 0.0256, 0.0048 | 0.0044 | 0.0148 | 0.0028 | weak |
| 2.225 | 1 | V3 (Br p 53% and Ag d 42%) | C2 (Cr d 72% and Br p 24%) | 0.0000, 0.0000, 0.0000 | 0.0000 | 0.0000 | 0.0000 | forbidden |
| 2.229 | 1 | V3 (Br p 53% and Ag d 42%) | C3 (Cr d 73% and Br p 23%) | 0.0046, 0.0082, 0.0051 | 0.0027 | 0.0048 | 0.0030 | weak |

At (0.333, 0.5, 0.5):

| ΔE (eV) | Spin | From | To | r² along x, y, z (Å²) | f along x | f along y | f along z | Kind |
| --- | --- | --- | --- | --- | --- | --- | --- | --- |
| 1.981 | 1 | V1 (Br p 50% and Ag d 44%) | C1 (Cr d 75% and Br p 21%) | 0.0000, 0.0000, 0.0000 | 0.0000 | 0.0000 | 0.0000 | forbidden |
| 2.010 | 1 | V2 (Br p 49% and Ag d 45%) | C1 (Cr d 75% and Br p 21%) | 0.0000, 0.0000, 0.0000 | 0.0000 | 0.0000 | 0.0000 | forbidden |
| 2.058 | 1 | V3 (Br p 54% and Ag d 42%) | C1 (Cr d 75% and Br p 21%) | 0.0601, 0.0057, 0.0005 | 0.0325 | 0.0031 | 0.0003 | weak |
| 2.098 | 1 | V4 (Br p 55% and Ag d 37%) | C1 (Cr d 75% and Br p 21%) | 0.0017, 0.0056, 0.0017 | 0.0010 | 0.0031 | 0.0009 | weak |
| 2.120 | 1 | V1 (Br p 50% and Ag d 44%) | C2 (Cr d 72% and Br p 24%) | 0.0040, 0.0330, 0.0002 | 0.0022 | 0.0184 | 0.0001 | weak |
| 2.127 | 1 | V1 (Br p 50% and Ag d 44%) | C3 (Cr d 73% and Br p 23%) | 0.0000, 0.0000, 0.0000 | 0.0000 | 0.0000 | 0.0000 | forbidden |
| 2.144 | 1 | V5 (Br p 72% and Ag d 18%) | C1 (Cr d 75% and Br p 21%) | 0.0048, 0.0140, 0.0001 | 0.0027 | 0.0078 | 0.0001 | weak |
| 2.149 | 1 | V2 (Br p 49% and Ag d 45%) | C2 (Cr d 72% and Br p 24%) | 0.0141, 0.0043, 0.0084 | 0.0080 | 0.0024 | 0.0047 | weak |
| 2.156 | 1 | V2 (Br p 49% and Ag d 45%) | C3 (Cr d 73% and Br p 23%) | 0.0000, 0.0000, 0.0000 | 0.0000 | 0.0000 | 0.0000 | forbidden |
| 2.196 | 1 | V3 (Br p 54% and Ag d 42%) | C2 (Cr d 72% and Br p 24%) | 0.0000, 0.0000, 0.0000 | 0.0000 | 0.0000 | 0.0000 | forbidden |
| 2.203 | 1 | V3 (Br p 54% and Ag d 42%) | C3 (Cr d 73% and Br p 23%) | 0.0207, 0.0105, 0.0031 | 0.0120 | 0.0061 | 0.0018 | weak |
| 2.211 | 1 | V1 (Br p 50% and Ag d 44%) | C4 (Cr d 71% and Br p 25%) | 0.0105, 0.0079, 0.0121 | 0.0061 | 0.0046 | 0.0070 | weak |

At Γ:

| ΔE (eV) | Spin | From | To | r² along x, y, z (Å²) | f along x | f along y | f along z | Kind |
| --- | --- | --- | --- | --- | --- | --- | --- | --- |
| 2.006 | 1 | V1 (Br p 51% and Ag d 44%) | C1 (Cr d 74% and Br p 22%) | 0.0004, 0.0027, 0.0000 | 0.0002 | 0.0014 | 0.0000 | weak |
| 2.038 | 1 | V2 (Br p 48% and Ag d 46%) | C1 (Cr d 74% and Br p 22%) | 0.0252, 0.0003, 0.0025 | 0.0135 | 0.0002 | 0.0014 | weak |
| 2.060 | 1 | V1 (Br p 51% and Ag d 44%) | C2 (Cr d 73% and Br p 23%) | 0.0000, 0.0000, 0.0000 | 0.0000 | 0.0000 | 0.0000 | forbidden |
| 2.089 | 1 | V1 (Br p 51% and Ag d 44%) | C3 (Cr d 75% and Br p 21%) | 0.0071, 0.0029, 0.0058 | 0.0039 | 0.0016 | 0.0032 | weak |
| 2.092 | 1 | V2 (Br p 48% and Ag d 46%) | C2 (Cr d 73% and Br p 23%) | 0.0000, 0.0000, 0.0000 | 0.0000 | 0.0000 | 0.0000 | forbidden |
| 2.116 | 1 | V3 (Br p 54% and Ag d 40%) | C1 (Cr d 74% and Br p 22%) | 0.0000, 0.0000, 0.0000 | 0.0000 | 0.0000 | 0.0000 | forbidden |
| 2.121 | 1 | V2 (Br p 48% and Ag d 46%) | C3 (Cr d 75% and Br p 21%) | 0.0043, 0.0016, 0.0000 | 0.0024 | 0.0009 | 0.0000 | weak |
| 2.137 | 1 | V4 (Br p 51% and Ag d 41%) | C1 (Cr d 74% and Br p 22%) | 0.0000, 0.0000, 0.0000 | 0.0000 | 0.0000 | 0.0000 | forbidden |
| 2.168 | 1 | V5 (Br p 77% and Ag d 17%) | C1 (Cr d 74% and Br p 22%) | 0.0000, 0.0000, 0.0000 | 0.0000 | 0.0000 | 0.0000 | forbidden |
| 2.170 | 1 | V3 (Br p 54% and Ag d 40%) | C2 (Cr d 73% and Br p 23%) | 0.0121, 0.0330, 0.0094 | 0.0069 | 0.0188 | 0.0054 | weak |
| 2.191 | 1 | V4 (Br p 51% and Ag d 41%) | C2 (Cr d 73% and Br p 23%) | 0.0006, 0.0001, 0.0003 | 0.0003 | 0.0001 | 0.0002 | forbidden |
| 2.197 | 1 | V6 (Br p 70% and Ag d 25%) | C1 (Cr d 74% and Br p 22%) | 0.0156, 0.0456, 0.0056 | 0.0090 | 0.0263 | 0.0032 | weak |

The lowest transition, at (0.5, 0.5, 0), goes from Br p 51% and Ag d 44% to Cr d 75% and Br p 20%. It is forbidden. The lowest allowed one at the points listed lies 0.302 eV higher, at (0.5, 0.5, 0).

#### The spectrum

These are rows of VASP's imaginary part, every 0.1 eV and then every 0.5, on the 2×2×2 mesh, from just under the gap, before any shift.

```
  frequency dependent IMAGINARY DIELECTRIC FUNCTION (independent particle, no local field effects) density-density
     E(ev)      X         Y         Z
    1.700000    0.000001    0.000000    0.000000
    1.800000    0.000166    0.000035    0.000025
    1.900000    0.005088    0.001453    0.000804
    2.000000    0.040622    0.020627    0.008744
    2.100000    0.109911    0.116657    0.038407
    2.200000    0.218031    0.344631    0.078600
    2.300000    0.271808    0.357774    0.067999
    2.400000    0.227682    0.213084    0.041336
    2.500000    0.470959    0.223374    0.049816
    2.600000    0.663643    0.244535    0.110649
    2.700000    0.595478    0.364270    0.232096
    2.800000    0.607802    0.639464    0.295590
    2.900000    0.648236    0.884176    0.213734
    3.000000    0.625779    0.869595    0.142832
    3.100000    1.006296    0.863675    0.177180
    3.200000    1.095448    0.808099    0.256139
    3.300000    0.936006    0.655998    0.310403
    3.400000    0.859218    0.558330    0.383145
    3.500000    0.890261    0.551390    0.360354
    3.600000    1.081330    0.623800    0.361881
    3.700000    1.218542    0.789777    0.448886
    3.800000    1.281839    0.873083    0.536189
    3.900000    1.496797    1.011437    0.709997
    4.000000    1.635684    1.134588    0.801569
    4.100000    1.611795    1.612964    0.869042
    4.200000    1.798125    2.058340    1.075038
    4.300000    1.878396    1.907290    1.384735
    4.400000    1.882340    1.999128    1.786381
    4.500000    2.012997    2.040257    1.987379
    4.600000    2.081748    1.837984    2.166412
    4.700000    2.137181    1.735969    1.988118
    4.800000    2.209472    1.816062    1.832708
    4.900000    2.277498    2.060204    1.883771
    5.000000    2.168443    2.098301    2.054459
    5.100000    2.073507    1.801085    2.020777
    5.200000    2.018010    1.621813    2.020703
    5.300000    2.213436    1.602581    2.246467
    5.400000    2.391020    1.644025    2.425351
    5.500000    2.389225    1.663040    2.585218
    5.600000    2.533823    1.986880    2.904823
    5.700000    2.493494    2.318705    3.020102
    5.800000    2.228427    2.331974    2.888848
    5.900000    2.060772    2.290999    2.586640
    6.000000    2.137175    2.322366    2.341652
    6.100000    2.128186    2.346187    2.181738
    6.200000    2.030556    2.166990    2.074238
    6.300000    2.167138    2.145045    2.217290
    6.400000    2.446199    2.359421    2.582236
    6.500000    2.546415    2.551507    2.699248
    6.600000    2.605695    2.642946    2.736846
    6.700000    2.841288    2.669004    2.699546
    6.800000    2.931040    2.636515    2.608590
    6.900000    3.020075    2.724524    2.770521
    7.000000    3.189997    2.829653    3.047981
    7.100000    3.153224    2.918946    3.381875
    7.200000    3.159692    2.938696    3.343861
    7.300000    3.342876    3.145236    3.233582
    7.400000    3.502705    3.212324    3.443180
    7.500000    3.619713    3.086435    3.666569
    7.600000    3.760101    3.211126    3.854000
    7.700000    3.991253    3.479938    4.196042
    7.800000    4.071298    3.509105    4.431225
    7.900000    3.995131    3.483537    4.447887
    8.000000    4.025531    3.481695    4.323508
    8.100000    4.045728    3.308239    4.201764
    8.200000    3.976669    3.250984    4.208937
    8.300000    3.863292    3.319231    4.229887
    8.400000    3.784813    3.221853    4.342851
    8.500000    3.656916    3.188384    4.645074
    8.600000    3.598105    3.197545    4.521182
    8.700000    3.625860    3.202481    4.279930
    8.800000    3.652808    3.387764    4.213651
    8.900000    3.672218    3.427683    4.309568
    9.000000    3.695054    3.252377    4.342811
    9.100000    3.692874    3.296603    4.394984
    9.200000    3.753677    3.504100    4.329301
    9.300000    3.754207    3.603116    4.348073
    9.400000    3.875225    3.697179    4.355598
    9.500000    3.800849    3.820592    4.288913
    9.600000    3.575209    3.768997    4.273786
    9.700000    3.580377    3.697453    4.212410
    9.800000    3.708313    3.704352    4.365891
    9.900000    3.636942    3.644716    4.247213
   10.000000    3.557665    3.712485    3.976060
   10.100000    3.658598    3.920411    3.873667
   10.200000    3.584727    4.042835    3.783204
   10.300000    3.577780    3.998997    3.842819
   10.400000    3.576986    3.906403    3.732491
   10.500000    3.576688    3.930206    3.673177
   10.600000    3.501917    3.865001    3.626398
   10.700000    3.458530    3.778946    3.515018
   10.800000    3.357207    3.605646    3.558173
   10.900000    3.341583    3.451050    3.450469
   11.000000    3.272889    3.250478    3.260450
   11.100000    3.308364    3.288860    3.152169
   11.200000    3.340880    3.401858    3.047303
   11.300000    3.314858    3.341215    2.950064
   11.400000    3.239284    3.153480    2.932293
   11.500000    3.150564    2.992804    2.867095
   11.600000    3.016739    2.975897    2.713208
   11.700000    2.898504    3.145812    2.654536
   11.800000    2.873227    3.244831    2.627812
   11.900000    2.795383    3.137066    2.565729
   12.000000    2.755937    3.059079    2.447016
   12.500000    2.605011    2.916691    2.386502
   13.000000    2.470544    2.467639    2.277667
   13.500000    1.933923    2.051432    1.856460
   14.000000    1.772427    1.697669    1.654311
   14.500000    1.479711    1.418879    1.411373
   15.000000    1.258789    1.290190    1.197308
   15.500000    1.093440    1.168660    1.062890
   16.000000    0.993679    1.049383    0.969321
   16.500000    0.878413    0.904303    0.870798
   17.000000    0.790696    0.827975    0.761871
   17.500000    0.727828    0.827146    0.777887
   18.000000    0.649738    0.705735    0.750239
   18.500000    0.606954    0.643270    0.660133
   19.000000    0.563550    0.586882    0.655350
   19.500000    0.516661    0.540416    0.555106
   20.000000    0.479055    0.491035    0.491240
   20.500000    0.442069    0.470589    0.456950
   21.000000    0.416368    0.406164    0.420482
   21.500000    0.383881    0.398233    0.402458
   22.000000    0.365451    0.365678    0.366579
   22.500000    0.335412    0.322677    0.336712
   23.000000    0.314328    0.310328    0.301179
   23.500000    0.299923    0.294767    0.283376
   24.000000    0.275337    0.284978    0.245687
```

Every transition under 30 eV was moved up by the 0.831 eV that brings the gap to HSE06's, with its dipole kept, and ε₁ was found again. That takes the mean static permittivity from 3.71 to 3.44, with principal values from 3.21 to 3.70.

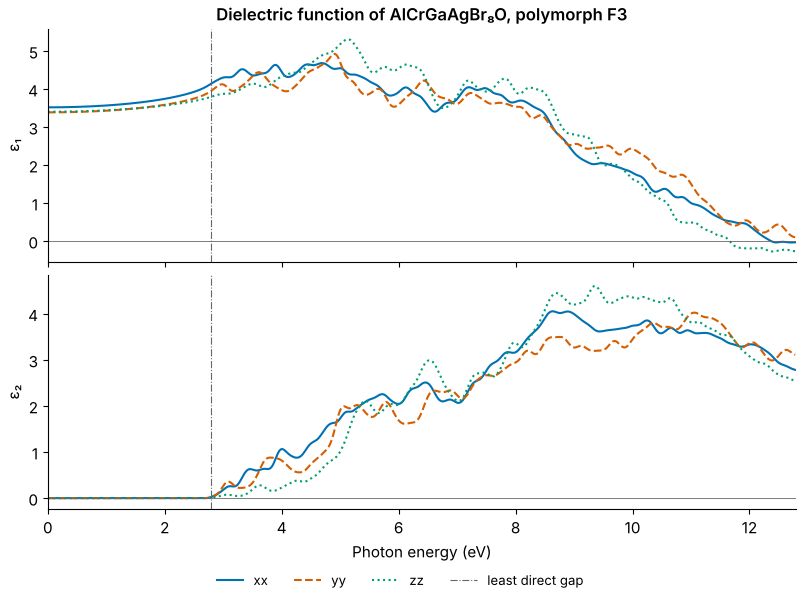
Ordering F3-6 (P1). The real (top) and imaginary (bottom) diagonal parts of the dielectric tensor from independent transitions in r²SCAN+rVV10+U, moved up by 0.83 eV to HSE06's gap, smoothed by 0.05 eV.

The table gives the tensor that results, in the axes above, each value as a mean over 0.02 eV. The complex index is n + ik = √ε, the absorption coefficient is α = 4πk/λ, and the reflectance face on is |(√ε − 1)/(√ε + 1)|². In the table n, k and α are those of the mean of the tensor's diagonal, and R is the mean over its three principal polarisations.

| Energy (eV) | ε₁ xx | ε₁ yy | ε₁ zz | ε₁ xy | ε₁ xz | ε₁ yz | ε₂ xx | ε₂ yy | ε₂ zz | ε₂ xy | ε₂ xz | ε₂ yz | n | k | α (1/µm) | R (%) |
| --- | --- | --- | --- | --- | --- | --- | --- | --- | --- | --- | --- | --- | --- | --- | --- | --- |
| 0.0 | 3.52 | 3.39 | 3.40 | -0.23 | -0.07 | 0.00 | 0.00 | 0.00 | 0.00 | 0.00 | 0.00 | 0.00 | 1.853 | 0.000 | 0.00 | 8.9 |
| 0.5 | 3.53 | 3.40 | 3.41 | -0.23 | -0.07 | 0.00 | 0.00 | 0.00 | 0.00 | 0.00 | 0.00 | 0.00 | 1.856 | 0.000 | 0.00 | 9.0 |
| 1.0 | 3.57 | 3.43 | 3.44 | -0.24 | -0.07 | 0.00 | 0.00 | 0.00 | 0.00 | 0.00 | 0.00 | 0.00 | 1.865 | 0.000 | 0.00 | 9.1 |
| 1.5 | 3.63 | 3.49 | 3.49 | -0.25 | -0.07 | 0.00 | 0.00 | 0.00 | 0.00 | 0.00 | 0.00 | 0.00 | 1.881 | 0.000 | 0.00 | 9.3 |
| 1.8 | 3.69 | 3.54 | 3.53 | -0.26 | -0.07 | 0.01 | 0.00 | 0.00 | 0.00 | 0.00 | 0.00 | 0.00 | 1.894 | 0.000 | 0.00 | 9.5 |
| 1.9 | 3.72 | 3.56 | 3.55 | -0.26 | -0.07 | 0.01 | 0.00 | 0.00 | 0.00 | 0.00 | 0.00 | 0.00 | 1.900 | 0.000 | 0.00 | 9.6 |
| 2.0 | 3.74 | 3.59 | 3.57 | -0.27 | -0.08 | 0.01 | 0.00 | 0.00 | 0.00 | 0.00 | 0.00 | 0.00 | 1.906 | 0.000 | 0.00 | 9.7 |
| 2.1 | 3.77 | 3.61 | 3.59 | -0.27 | -0.08 | 0.01 | 0.00 | 0.00 | 0.00 | 0.00 | 0.00 | 0.00 | 1.912 | 0.000 | 0.00 | 9.8 |
| 2.2 | 3.80 | 3.64 | 3.61 | -0.28 | -0.08 | 0.01 | 0.00 | 0.00 | 0.00 | 0.00 | 0.00 | 0.00 | 1.919 | 0.000 | 0.00 | 9.9 |
| 2.3 | 3.84 | 3.67 | 3.63 | -0.28 | -0.08 | 0.02 | 0.00 | 0.00 | 0.00 | 0.00 | 0.00 | 0.00 | 1.927 | 0.000 | 0.00 | 10.0 |
| 2.4 | 3.88 | 3.71 | 3.65 | -0.29 | -0.08 | 0.02 | 0.00 | 0.00 | 0.00 | 0.00 | 0.00 | 0.00 | 1.936 | 0.000 | 0.00 | 10.1 |
| 2.5 | 3.92 | 3.75 | 3.68 | -0.29 | -0.08 | 0.03 | 0.00 | 0.00 | 0.00 | 0.00 | 0.00 | 0.00 | 1.946 | 0.000 | 0.00 | 10.3 |
| 2.6 | 3.98 | 3.80 | 3.71 | -0.30 | -0.08 | 0.03 | 0.00 | 0.00 | 0.00 | 0.00 | 0.00 | 0.00 | 1.957 | 0.000 | 0.00 | 10.5 |
| 2.7 | 4.05 | 3.86 | 3.75 | -0.31 | -0.09 | 0.05 | 0.00 | 0.00 | 0.00 | 0.00 | 0.00 | 0.00 | 1.972 | 0.000 | 0.00 | 10.7 |
| 2.8 | 4.15 | 3.95 | 3.80 | -0.32 | -0.09 | 0.07 | 0.03 | 0.01 | 0.01 | 0.00 | -0.01 | 0.00 | 1.991 | 0.003 | 0.10 | 11.0 |
| 2.9 | 4.24 | 4.08 | 3.85 | -0.33 | -0.09 | 0.10 | 0.09 | 0.07 | 0.03 | 0.00 | -0.02 | 0.03 | 2.014 | 0.016 | 0.46 | 11.3 |
| 3.0 | 4.31 | 4.16 | 3.88 | -0.32 | -0.07 | 0.11 | 0.18 | 0.27 | 0.07 | 0.00 | -0.02 | 0.10 | 2.029 | 0.042 | 1.29 | 11.5 |
| 3.1 | 4.30 | 3.98 | 3.87 | -0.35 | -0.07 | 0.02 | 0.28 | 0.39 | 0.08 | 0.09 | 0.03 | 0.15 | 2.014 | 0.062 | 1.95 | 11.4 |
| 3.2 | 4.35 | 3.94 | 3.91 | -0.50 | -0.13 | -0.02 | 0.23 | 0.24 | 0.05 | 0.07 | 0.03 | 0.09 | 2.018 | 0.042 | 1.38 | 11.4 |
| 3.3 | 4.55 | 4.06 | 3.99 | -0.55 | -0.14 | 0.00 | 0.38 | 0.22 | 0.05 | -0.07 | -0.02 | 0.07 | 2.051 | 0.052 | 1.75 | 11.8 |
| 3.4 | 4.48 | 4.17 | 4.09 | -0.49 | -0.14 | 0.02 | 0.63 | 0.23 | 0.08 | -0.13 | -0.05 | 0.05 | 2.062 | 0.076 | 2.61 | 12.1 |
| 3.5 | 4.33 | 4.34 | 4.15 | -0.48 | -0.11 | 0.07 | 0.62 | 0.31 | 0.19 | -0.13 | -0.10 | 0.09 | 2.070 | 0.091 | 3.22 | 12.2 |
| 3.6 | 4.39 | 4.47 | 4.11 | -0.49 | -0.03 | 0.04 | 0.59 | 0.54 | 0.29 | -0.16 | -0.08 | 0.16 | 2.083 | 0.113 | 4.14 | 12.4 |
| 3.7 | 4.40 | 4.37 | 4.03 | -0.50 | -0.01 | -0.03 | 0.65 | 0.84 | 0.25 | -0.16 | -0.01 | 0.18 | 2.071 | 0.140 | 5.26 | 12.3 |
| 3.8 | 4.50 | 4.15 | 4.10 | -0.60 | -0.07 | -0.09 | 0.60 | 0.89 | 0.15 | -0.20 | 0.01 | 0.16 | 2.066 | 0.132 | 5.09 | 12.3 |
| 3.9 | 4.70 | 4.06 | 4.24 | -0.62 | -0.06 | -0.10 | 0.87 | 0.87 | 0.16 | -0.41 | -0.02 | 0.13 | 2.087 | 0.152 | 5.99 | 12.6 |
| 4.0 | 4.43 | 3.96 | 4.34 | -0.41 | -0.04 | -0.12 | 1.12 | 0.83 | 0.23 | -0.56 | 0.01 | 0.12 | 2.067 | 0.175 | 7.11 | 12.5 |
| 4.1 | 4.30 | 3.93 | 4.39 | -0.22 | -0.03 | -0.15 | 0.97 | 0.70 | 0.29 | -0.47 | 0.04 | 0.09 | 2.056 | 0.159 | 6.61 | 12.3 |
| 4.2 | 4.35 | 4.03 | 4.44 | -0.21 | -0.05 | -0.19 | 0.89 | 0.58 | 0.36 | -0.35 | 0.11 | 0.01 | 2.072 | 0.147 | 6.26 | 12.4 |
| 4.3 | 4.50 | 4.18 | 4.42 | -0.22 | -0.14 | -0.10 | 0.87 | 0.55 | 0.38 | -0.34 | 0.14 | -0.09 | 2.095 | 0.144 | 6.26 | 12.8 |
| 4.4 | 4.66 | 4.37 | 4.55 | -0.18 | -0.22 | 0.01 | 1.01 | 0.58 | 0.34 | -0.30 | 0.11 | -0.06 | 2.133 | 0.151 | 6.74 | 13.3 |
| 4.5 | 4.63 | 4.49 | 4.68 | -0.24 | -0.30 | 0.06 | 1.21 | 0.75 | 0.43 | -0.21 | 0.05 | 0.01 | 2.152 | 0.185 | 8.45 | 13.7 |
| 4.6 | 4.64 | 4.55 | 4.80 | -0.32 | -0.30 | 0.04 | 1.24 | 0.84 | 0.50 | -0.32 | -0.08 | 0.08 | 2.168 | 0.198 | 9.25 | 14.0 |
| 4.7 | 4.70 | 4.64 | 4.90 | -0.21 | -0.19 | 0.00 | 1.42 | 0.97 | 0.66 | -0.41 | -0.14 | 0.09 | 2.192 | 0.232 | 11.05 | 14.5 |
| 4.8 | 4.61 | 4.76 | 4.94 | -0.07 | -0.16 | 0.05 | 1.60 | 1.08 | 0.78 | -0.35 | -0.07 | 0.08 | 2.200 | 0.262 | 12.74 | 14.7 |
| 4.9 | 4.50 | 4.99 | 5.01 | 0.02 | -0.17 | 0.10 | 1.63 | 1.43 | 0.85 | -0.17 | -0.08 | 0.20 | 2.218 | 0.293 | 14.55 | 15.1 |
| 5.0 | 4.58 | 4.73 | 5.19 | -0.14 | -0.19 | -0.01 | 1.71 | 1.98 | 0.99 | 0.04 | -0.06 | 0.33 | 2.227 | 0.350 | 17.76 | 15.6 |
| 5.1 | 4.43 | 4.29 | 5.32 | -0.38 | -0.26 | -0.16 | 1.91 | 1.98 | 1.27 | 0.03 | -0.08 | 0.35 | 2.198 | 0.391 | 20.22 | 15.5 |
| 5.2 | 4.38 | 4.25 | 5.29 | -0.52 | -0.28 | -0.29 | 1.85 | 1.95 | 1.69 | -0.15 | -0.23 | 0.34 | 2.193 | 0.416 | 21.95 | 15.4 |
| 5.3 | 4.36 | 4.03 | 5.05 | -0.44 | -0.15 | -0.46 | 1.98 | 2.05 | 1.94 | -0.30 | -0.31 | 0.21 | 2.166 | 0.459 | 24.67 | 15.4 |
| 5.4 | 4.30 | 3.84 | 4.81 | -0.40 | -0.04 | -0.44 | 2.06 | 1.90 | 2.12 | -0.29 | -0.35 | 0.02 | 2.131 | 0.476 | 26.04 | 15.0 |
| 5.5 | 4.20 | 3.86 | 4.47 | -0.42 | 0.20 | -0.39 | 2.15 | 1.76 | 2.07 | -0.32 | -0.29 | -0.05 | 2.097 | 0.475 | 26.50 | 14.5 |
| 5.6 | 4.13 | 3.99 | 4.42 | -0.45 | 0.27 | -0.38 | 2.17 | 1.76 | 1.86 | -0.38 | 0.00 | -0.08 | 2.096 | 0.461 | 26.16 | 14.4 |
| 5.7 | 4.02 | 4.02 | 4.57 | -0.43 | 0.13 | -0.43 | 2.27 | 1.98 | 1.83 | -0.52 | 0.20 | -0.22 | 2.105 | 0.482 | 27.85 | 14.6 |
| 5.8 | 3.83 | 3.72 | 4.59 | -0.26 | -0.06 | -0.26 | 2.21 | 2.14 | 2.02 | -0.61 | 0.30 | -0.42 | 2.076 | 0.512 | 30.07 | 14.6 |
| 5.9 | 3.83 | 3.50 | 4.46 | -0.08 | -0.30 | 0.01 | 2.08 | 1.88 | 2.04 | -0.53 | 0.26 | -0.40 | 2.042 | 0.490 | 29.30 | 14.1 |
| 6.0 | 3.90 | 3.58 | 4.54 | -0.01 | -0.43 | 0.13 | 2.02 | 1.67 | 2.00 | -0.33 | 0.11 | -0.21 | 2.054 | 0.462 | 28.12 | 14.0 |
| 6.1 | 4.07 | 3.75 | 4.66 | -0.17 | -0.49 | 0.09 | 2.13 | 1.59 | 2.16 | -0.15 | -0.02 | -0.09 | 2.093 | 0.468 | 28.94 | 14.4 |
| 6.2 | 3.98 | 3.87 | 4.61 | -0.37 | -0.55 | 0.07 | 2.38 | 1.64 | 2.39 | -0.23 | -0.20 | -0.07 | 2.100 | 0.508 | 31.93 | 14.8 |
| 6.3 | 3.85 | 4.02 | 4.58 | -0.39 | -0.46 | 0.15 | 2.37 | 1.64 | 2.51 | -0.33 | -0.44 | -0.01 | 2.101 | 0.517 | 33.01 | 14.9 |
| 6.4 | 3.78 | 4.25 | 4.48 | -0.40 | -0.20 | 0.09 | 2.50 | 1.86 | 2.83 | -0.44 | -0.58 | 0.17 | 2.119 | 0.565 | 36.68 | 15.6 |
| 6.5 | 3.55 | 4.17 | 4.13 | -0.32 | -0.01 | -0.02 | 2.52 | 2.24 | 3.00 | -0.47 | -0.47 | 0.25 | 2.083 | 0.621 | 40.88 | 15.7 |
| 6.6 | 3.37 | 3.91 | 3.74 | -0.35 | 0.09 | -0.23 | 2.32 | 2.35 | 2.96 | -0.48 | -0.41 | 0.27 | 2.017 | 0.630 | 42.17 | 15.1 |
| 6.7 | 3.47 | 3.78 | 3.50 | -0.27 | 0.19 | -0.33 | 2.09 | 2.31 | 2.69 | -0.59 | -0.26 | 0.10 | 1.985 | 0.595 | 40.42 | 14.4 |
| 6.8 | 3.64 | 3.76 | 3.49 | -0.15 | 0.16 | -0.29 | 2.11 | 2.29 | 2.41 | -0.47 | -0.10 | 0.00 | 1.989 | 0.570 | 39.30 | 14.1 |
| 6.9 | 3.63 | 3.67 | 3.60 | -0.28 | 0.05 | -0.28 | 2.16 | 2.36 | 2.22 | -0.39 | 0.02 | -0.02 | 1.989 | 0.565 | 39.52 | 14.0 |
| 7.0 | 3.71 | 3.57 | 3.80 | -0.37 | -0.12 | -0.27 | 2.05 | 2.22 | 2.09 | -0.44 | 0.03 | -0.07 | 1.994 | 0.532 | 37.71 | 13.7 |
| 7.1 | 3.95 | 3.73 | 4.11 | -0.44 | -0.29 | -0.22 | 2.10 | 2.13 | 2.14 | -0.54 | -0.07 | -0.09 | 2.050 | 0.519 | 37.32 | 14.2 |
| 7.2 | 4.08 | 3.91 | 4.27 | -0.48 | -0.30 | -0.21 | 2.36 | 2.28 | 2.47 | -0.68 | -0.35 | 0.00 | 2.099 | 0.565 | 41.20 | 15.3 |
| 7.3 | 3.97 | 3.87 | 4.09 | -0.38 | -0.06 | -0.40 | 2.54 | 2.52 | 2.71 | -0.88 | -0.45 | -0.02 | 2.088 | 0.620 | 45.86 | 15.8 |
| 7.4 | 3.99 | 3.77 | 4.00 | -0.20 | 0.03 | -0.41 | 2.56 | 2.61 | 2.71 | -0.96 | -0.34 | -0.24 | 2.078 | 0.633 | 47.46 | 15.8 |
| 7.5 | 4.05 | 3.65 | 3.91 | 0.01 | 0.04 | -0.25 | 2.77 | 2.68 | 2.72 | -0.93 | -0.38 | -0.32 | 2.074 | 0.657 | 49.91 | 16.2 |
| 7.6 | 3.90 | 3.60 | 3.97 | 0.08 | 0.21 | -0.17 | 2.93 | 2.64 | 2.61 | -0.75 | -0.38 | -0.26 | 2.064 | 0.661 | 50.91 | 16.1 |
| 7.7 | 3.87 | 3.65 | 4.19 | -0.02 | 0.32 | -0.18 | 2.97 | 2.69 | 2.70 | -0.67 | -0.20 | -0.25 | 2.085 | 0.668 | 52.14 | 16.4 |
| 7.8 | 3.80 | 3.63 | 4.29 | -0.09 | 0.22 | -0.16 | 3.15 | 2.79 | 2.96 | -0.75 | -0.03 | -0.25 | 2.099 | 0.706 | 55.84 | 16.9 |
| 7.9 | 3.64 | 3.58 | 4.22 | -0.04 | 0.14 | -0.18 | 3.17 | 2.89 | 3.30 | -0.82 | -0.01 | -0.23 | 2.090 | 0.747 | 59.81 | 17.3 |
| 8.0 | 3.66 | 3.52 | 3.89 | 0.02 | 0.07 | -0.22 | 3.14 | 2.93 | 3.40 | -0.86 | -0.01 | -0.30 | 2.067 | 0.763 | 61.86 | 17.2 |
| 8.1 | 3.71 | 3.55 | 3.86 | 0.07 | 0.08 | -0.15 | 3.29 | 3.06 | 3.24 | -0.89 | -0.04 | -0.39 | 2.074 | 0.770 | 63.25 | 17.4 |
| 8.2 | 3.64 | 3.35 | 4.05 | 0.18 | 0.09 | -0.03 | 3.47 | 3.24 | 3.36 | -0.94 | 0.00 | -0.35 | 2.081 | 0.806 | 66.95 | 18.0 |
| 8.3 | 3.54 | 3.20 | 4.02 | 0.33 | 0.10 | -0.09 | 3.59 | 3.12 | 3.61 | -0.86 | 0.08 | -0.29 | 2.068 | 0.832 | 69.99 | 18.3 |
| 8.4 | 3.47 | 3.33 | 3.98 | 0.31 | -0.05 | -0.09 | 3.70 | 3.13 | 3.78 | -0.69 | 0.17 | -0.40 | 2.078 | 0.851 | 72.45 | 18.6 |
| 8.5 | 3.37 | 3.26 | 3.91 | 0.10 | -0.15 | 0.04 | 3.91 | 3.41 | 4.08 | -0.68 | 0.11 | -0.37 | 2.085 | 0.912 | 78.58 | 19.4 |
| 8.6 | 3.08 | 3.02 | 3.65 | 0.07 | -0.25 | 0.00 | 4.07 | 3.50 | 4.37 | -0.96 | 0.08 | -0.31 | 2.048 | 0.971 | 84.66 | 19.9 |
| 8.7 | 2.82 | 2.86 | 3.26 | 0.28 | -0.30 | -0.01 | 4.03 | 3.48 | 4.47 | -1.08 | -0.02 | -0.41 | 1.995 | 1.001 | 88.24 | 20.0 |
| 8.8 | 2.72 | 2.69 | 2.97 | 0.44 | -0.39 | 0.14 | 4.01 | 3.51 | 4.38 | -1.11 | -0.06 | -0.42 | 1.955 | 1.014 | 90.46 | 20.0 |
| 8.9 | 2.52 | 2.50 | 2.81 | 0.70 | -0.47 | 0.18 | 4.06 | 3.37 | 4.24 | -1.05 | -0.29 | -0.33 | 1.910 | 1.018 | 91.87 | 20.0 |
| 9.0 | 2.32 | 2.56 | 2.82 | 0.70 | -0.32 | 0.21 | 4.00 | 3.24 | 4.18 | -0.83 | -0.51 | -0.31 | 1.891 | 1.006 | 91.75 | 19.7 |
| 9.1 | 2.18 | 2.54 | 2.75 | 0.65 | -0.08 | 0.28 | 3.89 | 3.32 | 4.23 | -0.90 | -0.55 | -0.20 | 1.877 | 1.016 | 93.71 | 19.7 |
| 9.2 | 2.10 | 2.41 | 2.77 | 0.85 | 0.09 | 0.15 | 3.80 | 3.26 | 4.27 | -1.01 | -0.43 | -0.06 | 1.860 | 1.015 | 94.65 | 19.8 |
| 9.3 | 2.01 | 2.44 | 2.64 | 1.16 | 0.06 | 0.00 | 3.71 | 3.18 | 4.59 | -0.84 | -0.24 | -0.17 | 1.852 | 1.033 | 97.34 | 20.5 |
| 9.4 | 2.04 | 2.46 | 2.18 | 1.18 | -0.12 | 0.10 | 3.60 | 3.20 | 4.60 | -0.54 | -0.27 | -0.31 | 1.821 | 1.044 | 99.46 | 20.5 |
| 9.5 | 2.05 | 2.48 | 1.98 | 1.11 | -0.09 | 0.20 | 3.63 | 3.19 | 4.36 | -0.47 | -0.44 | -0.23 | 1.800 | 1.035 | 99.62 | 20.1 |
| 9.6 | 2.01 | 2.54 | 2.02 | 1.23 | 0.05 | 0.18 | 3.65 | 3.32 | 4.19 | -0.39 | -0.47 | -0.18 | 1.803 | 1.031 | 100.33 | 20.2 |
| 9.7 | 1.97 | 2.36 | 2.03 | 1.25 | 0.12 | 0.16 | 3.65 | 3.45 | 4.28 | -0.13 | -0.43 | -0.15 | 1.798 | 1.055 | 103.72 | 20.6 |
| 9.8 | 1.92 | 2.24 | 1.93 | 1.13 | 0.13 | 0.12 | 3.69 | 3.29 | 4.33 | 0.01 | -0.40 | -0.16 | 1.776 | 1.061 | 105.41 | 20.4 |
| 9.9 | 1.87 | 2.40 | 1.80 | 1.06 | 0.15 | 0.14 | 3.68 | 3.25 | 4.38 | 0.09 | -0.41 | -0.19 | 1.775 | 1.063 | 106.64 | 20.3 |
| 10.0 | 1.80 | 2.45 | 1.61 | 1.00 | 0.22 | 0.13 | 3.75 | 3.46 | 4.36 | 0.17 | -0.41 | -0.18 | 1.771 | 1.089 | 110.36 | 20.7 |
| 10.1 | 1.72 | 2.33 | 1.57 | 0.95 | 0.27 | 0.10 | 3.73 | 3.59 | 4.31 | 0.24 | -0.34 | -0.26 | 1.758 | 1.103 | 112.88 | 20.9 |
| 10.2 | 1.65 | 2.24 | 1.41 | 0.90 | 0.23 | 0.23 | 3.85 | 3.66 | 4.38 | 0.36 | -0.30 | -0.33 | 1.747 | 1.134 | 117.25 | 21.4 |
| 10.3 | 1.39 | 2.13 | 1.26 | 0.78 | 0.19 | 0.31 | 3.85 | 3.78 | 4.30 | 0.50 | -0.38 | -0.21 | 1.714 | 1.160 | 121.12 | 21.8 |
| 10.4 | 1.26 | 1.88 | 1.17 | 0.51 | 0.35 | 0.28 | 3.63 | 3.80 | 4.28 | 0.58 | -0.46 | -0.21 | 1.673 | 1.167 | 122.97 | 21.5 |
| 10.5 | 1.37 | 1.82 | 1.07 | 0.30 | 0.50 | 0.38 | 3.55 | 3.69 | 4.22 | 0.36 | -0.30 | -0.20 | 1.658 | 1.152 | 122.62 | 21.3 |
| 10.6 | 1.37 | 1.76 | 1.02 | 0.36 | 0.45 | 0.41 | 3.68 | 3.73 | 4.32 | 0.21 | -0.16 | -0.07 | 1.663 | 1.176 | 126.30 | 21.8 |
| 10.7 | 1.16 | 1.67 | 0.65 | 0.43 | 0.41 | 0.33 | 3.69 | 3.67 | 4.33 | 0.20 | -0.15 | -0.02 | 1.617 | 1.205 | 130.69 | 22.5 |
| 10.8 | 1.15 | 1.75 | 0.49 | 0.44 | 0.44 | 0.36 | 3.55 | 3.65 | 4.04 | 0.27 | -0.12 | -0.01 | 1.589 | 1.180 | 129.16 | 22.1 |
| 10.9 | 1.15 | 1.73 | 0.49 | 0.34 | 0.43 | 0.35 | 3.65 | 3.88 | 3.91 | 0.29 | -0.04 | 0.10 | 1.595 | 1.194 | 131.93 | 22.4 |
| 11.0 | 0.98 | 1.51 | 0.48 | 0.29 | 0.37 | 0.20 | 3.62 | 4.01 | 3.79 | 0.26 | 0.03 | 0.15 | 1.569 | 1.213 | 135.28 | 22.7 |
| 11.1 | 0.96 | 1.25 | 0.48 | 0.20 | 0.29 | 0.08 | 3.56 | 4.03 | 3.83 | 0.19 | -0.01 | 0.04 | 1.551 | 1.227 | 138.09 | 22.8 |
| 11.2 | 0.89 | 1.09 | 0.32 | 0.25 | 0.33 | 0.15 | 3.58 | 3.93 | 3.78 | 0.07 | -0.02 | -0.10 | 1.518 | 1.240 | 140.71 | 23.2 |
| 11.3 | 0.78 | 0.99 | 0.28 | 0.29 | 0.32 | 0.26 | 3.58 | 3.92 | 3.69 | 0.09 | 0.01 | -0.08 | 1.497 | 1.247 | 142.81 | 23.5 |
| 11.4 | 0.67 | 0.80 | 0.20 | 0.32 | 0.32 | 0.30 | 3.52 | 3.88 | 3.65 | 0.01 | 0.04 | -0.01 | 1.463 | 1.258 | 145.41 | 23.8 |
| 11.5 | 0.61 | 0.65 | 0.13 | 0.46 | 0.25 | 0.26 | 3.48 | 3.81 | 3.54 | 0.04 | 0.06 | 0.04 | 1.432 | 1.261 | 146.94 | 24.1 |
| 11.6 | 0.53 | 0.48 | 0.11 | 0.46 | 0.24 | 0.26 | 3.39 | 3.66 | 3.54 | 0.18 | -0.03 | 0.00 | 1.401 | 1.260 | 148.15 | 24.2 |
| 11.7 | 0.52 | 0.42 | -0.08 | 0.39 | 0.33 | 0.33 | 3.34 | 3.50 | 3.51 | 0.22 | 0.01 | 0.04 | 1.369 | 1.260 | 149.47 | 24.5 |
| 11.8 | 0.46 | 0.40 | -0.18 | 0.31 | 0.32 | 0.31 | 3.30 | 3.30 | 3.31 | 0.25 | 0.08 | 0.11 | 1.330 | 1.242 | 148.58 | 24.3 |
| 11.9 | 0.49 | 0.56 | -0.19 | 0.25 | 0.29 | 0.31 | 3.28 | 3.25 | 3.18 | 0.16 | 0.15 | 0.13 | 1.329 | 1.218 | 146.87 | 23.6 |
| 12.0 | 0.40 | 0.52 | -0.20 | 0.30 | 0.17 | 0.31 | 3.34 | 3.38 | 3.07 | 0.10 | 0.15 | 0.20 | 1.326 | 1.231 | 149.76 | 24.0 |
| 12.1 | 0.27 | 0.34 | -0.20 | 0.35 | 0.14 | 0.24 | 3.32 | 3.38 | 2.98 | 0.09 | 0.06 | 0.28 | 1.297 | 1.244 | 152.51 | 24.5 |
| 12.2 | 0.15 | 0.21 | -0.17 | 0.42 | 0.15 | 0.14 | 3.26 | 3.21 | 2.92 | 0.12 | 0.00 | 0.26 | 1.264 | 1.239 | 153.21 | 24.6 |
| 12.3 | 0.06 | 0.24 | -0.24 | 0.43 | 0.24 | 0.11 | 3.18 | 3.03 | 2.91 | 0.21 | -0.04 | 0.22 | 1.236 | 1.229 | 153.24 | 24.6 |
| 12.4 | -0.04 | 0.37 | -0.28 | 0.38 | 0.29 | 0.09 | 3.07 | 2.96 | 2.75 | 0.22 | 0.02 | 0.19 | 1.213 | 1.207 | 151.64 | 24.2 |
| 12.5 | -0.03 | 0.47 | -0.25 | 0.43 | 0.31 | 0.11 | 2.92 | 3.09 | 2.67 | 0.22 | 0.04 | 0.18 | 1.216 | 1.190 | 150.75 | 24.0 |
| 12.6 | -0.02 | 0.33 | -0.22 | 0.44 | 0.36 | 0.09 | 2.89 | 3.24 | 2.62 | 0.34 | 0.10 | 0.22 | 1.214 | 1.201 | 153.35 | 24.4 |
| 12.7 | -0.04 | 0.13 | -0.25 | 0.34 | 0.34 | 0.03 | 2.82 | 3.18 | 2.60 | 0.38 | 0.20 | 0.21 | 1.186 | 1.208 | 155.49 | 24.7 |
| 13.0 | -0.10 | -0.04 | -0.11 | 0.26 | 0.16 | 0.09 | 2.76 | 3.06 | 2.43 | 0.47 | 0.18 | 0.16 | 1.154 | 1.191 | 156.87 | 24.3 |
| 13.5 | -0.31 | -0.45 | -0.26 | 0.03 | 0.13 | 0.09 | 2.48 | 2.75 | 2.34 | 0.40 | 0.24 | 0.13 | 1.050 | 1.201 | 164.40 | 25.8 |
| 14.0 | -0.57 | -0.64 | -0.53 | -0.14 | -0.05 | -0.08 | 2.26 | 2.21 | 2.14 | 0.28 | 0.27 | 0.12 | 0.922 | 1.194 | 169.49 | 27.9 |
| 14.5 | -0.49 | -0.60 | -0.50 | 0.01 | 0.01 | -0.09 | 1.87 | 1.95 | 1.84 | 0.14 | 0.04 | 0.06 | 0.846 | 1.116 | 164.00 | 27.3 |
| 15.0 | -0.49 | -0.51 | -0.56 | 0.03 | -0.01 | -0.01 | 1.68 | 1.60 | 1.56 | 0.18 | 0.12 | 0.02 | 0.767 | 1.053 | 160.07 | 27.7 |
| 15.5 | -0.51 | -0.35 | -0.45 | -0.03 | -0.02 | -0.04 | 1.44 | 1.43 | 1.25 | 0.18 | 0.05 | 0.09 | 0.708 | 0.968 | 152.05 | 26.6 |
| 16.0 | -0.42 | -0.37 | -0.32 | -0.09 | -0.08 | -0.06 | 1.14 | 1.21 | 1.13 | 0.09 | 0.06 | 0.04 | 0.650 | 0.890 | 144.31 | 25.9 |
| 16.5 | -0.31 | -0.30 | -0.28 | -0.05 | -0.05 | -0.07 | 1.06 | 1.09 | 0.99 | 0.11 | 0.05 | 0.00 | 0.629 | 0.832 | 139.08 | 24.8 |
| 17.0 | -0.26 | -0.24 | -0.18 | -0.05 | -0.03 | -0.03 | 0.96 | 0.99 | 0.90 | 0.08 | 0.01 | 0.00 | 0.613 | 0.776 | 133.73 | 23.4 |
| 17.5 | -0.16 | -0.15 | -0.12 | -0.08 | -0.03 | 0.00 | 0.86 | 0.87 | 0.86 | 0.03 | 0.01 | -0.02 | 0.607 | 0.714 | 126.70 | 21.5 |
| 18.0 | -0.11 | -0.06 | -0.04 | -0.04 | -0.02 | -0.01 | 0.80 | 0.81 | 0.76 | 0.05 | -0.01 | 0.02 | 0.604 | 0.656 | 119.76 | 19.5 |
| 18.5 | -0.06 | -0.07 | 0.00 | -0.05 | 0.00 | -0.04 | 0.71 | 0.81 | 0.76 | 0.06 | 0.01 | 0.01 | 0.601 | 0.635 | 119.00 | 19.0 |
| 19.0 | 0.01 | -0.01 | 0.03 | -0.03 | -0.03 | -0.03 | 0.63 | 0.68 | 0.69 | 0.00 | 0.00 | 0.00 | 0.582 | 0.574 | 110.49 | 17.8 |
| 19.5 | 0.03 | 0.00 | 0.06 | -0.05 | 0.00 | -0.02 | 0.58 | 0.62 | 0.67 | 0.03 | -0.01 | -0.02 | 0.573 | 0.546 | 107.88 | 17.4 |
| 20.0 | 0.09 | 0.04 | 0.01 | -0.04 | 0.00 | -0.01 | 0.54 | 0.56 | 0.58 | 0.00 | -0.01 | -0.02 | 0.554 | 0.507 | 102.87 | 17.1 |
| 20.5 | 0.12 | 0.09 | 0.06 | -0.02 | 0.02 | 0.00 | 0.52 | 0.52 | 0.52 | -0.01 | -0.01 | -0.02 | 0.557 | 0.467 | 96.95 | 15.7 |
| 21.0 | 0.15 | 0.14 | 0.13 | 0.00 | 0.00 | 0.02 | 0.46 | 0.48 | 0.49 | 0.00 | 0.01 | 0.00 | 0.565 | 0.422 | 89.80 | 14.0 |
| 21.5 | 0.19 | 0.16 | 0.15 | 0.00 | 0.00 | -0.01 | 0.42 | 0.48 | 0.43 | 0.01 | 0.02 | 0.00 | 0.566 | 0.392 | 85.40 | 13.1 |
| 22.0 | 0.21 | 0.21 | 0.19 | 0.00 | 0.00 | 0.00 | 0.42 | 0.41 | 0.43 | 0.00 | 0.01 | 0.01 | 0.580 | 0.363 | 80.91 | 11.7 |
| 22.5 | 0.25 | 0.21 | 0.21 | 0.00 | 0.00 | 0.00 | 0.38 | 0.38 | 0.39 | 0.01 | 0.01 | 0.00 | 0.578 | 0.332 | 75.71 | 11.1 |
| 23.0 | 0.26 | 0.24 | 0.22 | -0.01 | -0.01 | -0.01 | 0.36 | 0.36 | 0.35 | 0.01 | 0.01 | -0.01 | 0.580 | 0.309 | 72.12 | 10.5 |
| 23.5 | 0.28 | 0.28 | 0.25 | -0.01 | -0.01 | 0.00 | 0.34 | 0.32 | 0.32 | 0.00 | 0.01 | -0.01 | 0.586 | 0.276 | 65.85 | 9.6 |
| 24.0 | 0.30 | 0.30 | 0.28 | 0.00 | 0.00 | 0.00 | 0.32 | 0.31 | 0.29 | 0.01 | 0.00 | 0.00 | 0.599 | 0.254 | 61.90 | 8.6 |
| 24.5 | 0.30 | 0.30 | 0.28 | 0.00 | 0.00 | 0.00 | 0.28 | 0.28 | 0.27 | 0.00 | 0.00 | 0.00 | 0.593 | 0.235 | 58.34 | 8.5 |
| 25.0 | 0.32 | 0.31 | 0.32 | -0.01 | 0.00 | 0.00 | 0.26 | 0.26 | 0.24 | 0.01 | 0.01 | 0.00 | 0.599 | 0.210 | 53.29 | 7.9 |

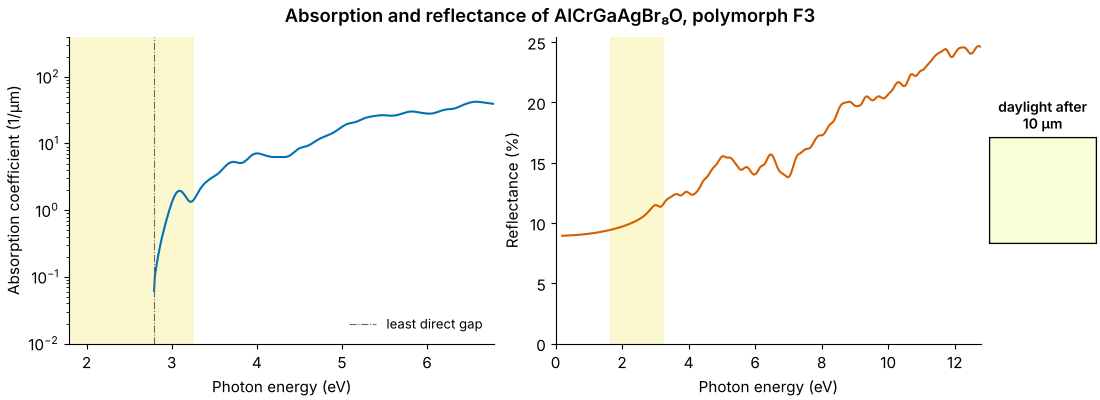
Ordering F3-6 (P1). The absorption coefficient of the mean permittivity (left), and the reflectance face on as a mean over polarisations, smoothed by 0.05 eV (middle), moved up by 0.83 eV to HSE06's gap. Yellow marks the visible range. The square is the colour of daylight after 10 µm of the crystal, with no loss to reflection.

Daylight that has passed 10 µm of the crystal has the CIELAB coordinates L* 100, a* -10, b* 20, which is yellow-green. With no shift it has L* 31, a* 73, b* 53, which is dark red. Daylight and the eye are the CIE's standards, D65 and the observer of 1931.

These are the most prominent peaks of the mean ε₂ between bands below 13 eV, after smoothing by 0.1 eV. The shares are those of the transitions within 0.25 eV of each, by the shells on which they start and end.

| Energy (eV) | ε₂ | Largest shares |
| --- | --- | --- |
| 6.54 | 2.50 | Br p → Cr d 24%, Br p → Br p 14% and Br p → Ga s 12% |
| 8.72 | 3.96 | Br p → Ga s 15% and Br p → Br p 14% |


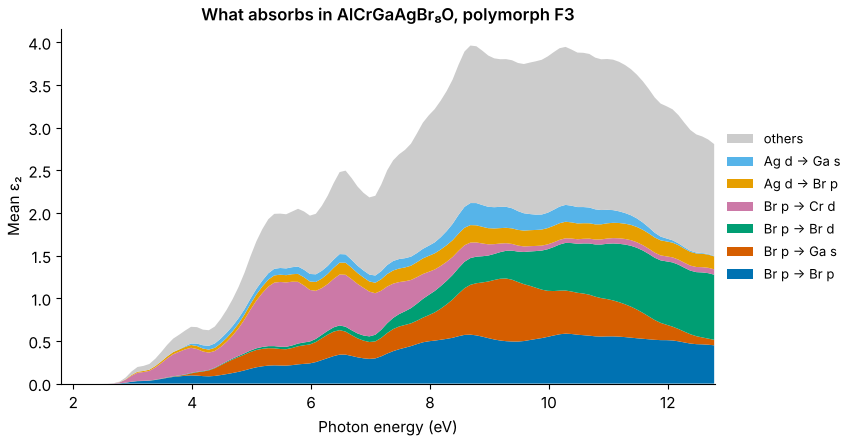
Ordering F3-6 (P1). The mean ε₂, moved up by 0.83 eV to HSE06's gap, smoothed by 0.1 eV and split by the shells on which its transitions start and end. The shares are those at the coarser mesh's points, by the states' weights in the atoms' spheres.

#### Energy loss and films

A fast electron loses energy in proportion to −Im(1/ε), which peaks at a plasmon, where ε₁ passes through zero. A peak at which ε₁ stays far from zero comes from transitions between bands, and the main plasmon can lie above the range shown. Local fields, which are left out, move such peaks, and transitions above 30 eV count here only by their static part.

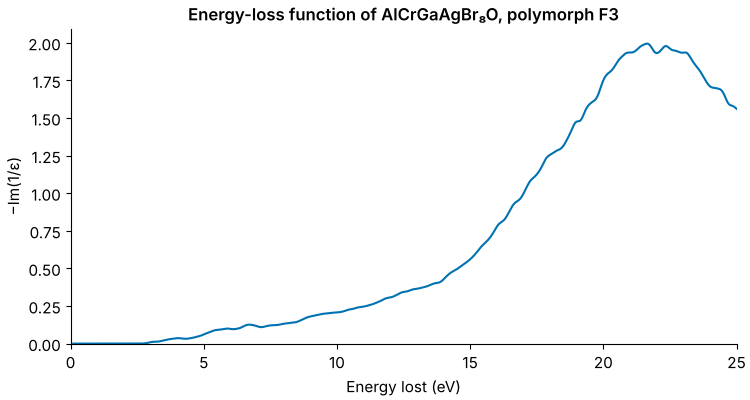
Ordering F3-6 (P1). The loss function of the mean permittivity, as fast electrons would see it at small angles, moved up by 0.83 eV to HSE06's gap, smoothed by 0.1 eV.

| Peak (eV) | −Im(1/ε) | ε₁ there | ε₂ there |
| --- | --- | --- | --- |
| 21.64 | 1.99 | 0.17 | 0.43 |

A free-standing film of thickness d passes the share |(1 − r²) e^(iδ) / (1 − r² e^(2iδ))|² of the light, with r = (√ε − 1)/(√ε + 1) and δ = 2π √ε d/λ. The table gives it in %, for the mean permittivity.

| Wavelength (nm) | 50 nm | 200 nm | 1000 nm |
| --- | --- | --- | --- |
| 193 | 11.7 | 0.0 | 0.0 |
| 248 | 34.2 | 2.1 | 0.0 |
| 355 | 55.9 | 37.9 | 3.2 |
| 405 | 58.6 | 63.7 | 12.7 |
| 486 | 68.1 | 68.4 | 99.5 |
| 589 | 74.1 | 76.1 | 67.5 |
| 656 | 77.3 | 90.4 | 85.0 |
| 1064 | 89.1 | 77.7 | 69.2 |
| 1550 | 94.4 | 69.6 | 71.6 |
| 2500 | 97.7 | 78.1 | 69.8 |

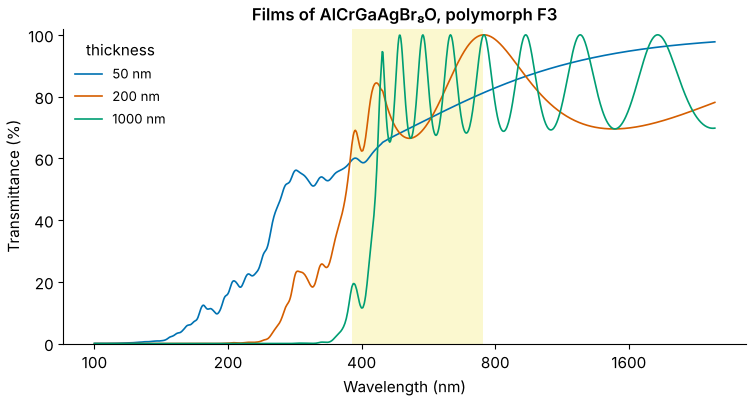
Ordering F3-6 (P1). The transmittance of free-standing films of fine grains, with their interference fringes, moved up by 0.83 eV to HSE06's gap. Yellow marks the visible range.

#### Refractive index

Under the gap the principal indices are the roots of the tensor's eigenvalues, and the birefringence is the greatest less the least. The lattice's part, which lowers the index in the infrared, is left out.

| Wavelength (nm) | Least | Middle | Greatest | Mean | Birefringence |
| --- | --- | --- | --- | --- | --- |
| 486 | 1.883 | 1.921 | 2.047 | 1.950 | 0.164 |
| 589 | 1.845 | 1.893 | 1.996 | 1.911 | 0.152 |
| 656 | 1.832 | 1.883 | 1.980 | 1.898 | 0.147 |
| 1064 | 1.805 | 1.858 | 1.942 | 1.869 | 0.138 |
| 1550 | 1.797 | 1.851 | 1.932 | 1.860 | 0.135 |
| 2500 | 1.793 | 1.847 | 1.926 | 1.855 | 0.133 |
| 5000 | 1.791 | 1.845 | 1.924 | 1.853 | 0.133 |

The Abbe number is (n₅₈₉ − 1)/(n₄₈₆ − n₆₅₆) = 0.9112/0.05189 = 18. Infrared phonons and excitons, which are missing, would both lower it.

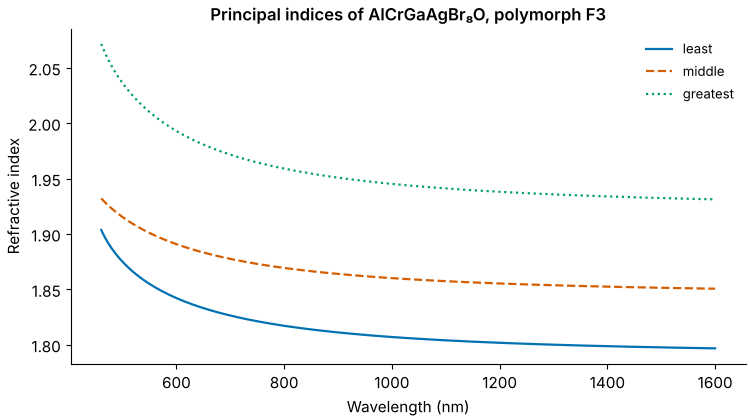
Ordering F3-6 (P1). The three principal refractive indices where the crystal doesn't absorb by direct transitions, moved up by 0.83 eV to HSE06's gap. The lattice's part is left out.

Up to 2.09 eV the mean permittivity fits Sellmeier's form n² = 2.3677 + 1.0678 λ²/(λ² − 0.05944), with λ in µm, and misses by 1.1e-04 as a root mean square. From it come the group index, n − λ dn/dλ, and the dispersion of the group velocity, λ³/(2πc²) d²n/dλ². The lattice's part, which turns the dispersion negative in the infrared, is left out.

| Wavelength (nm) | Index | Group index | Dispersion (fs²/mm) |
| --- | --- | --- | --- |
| 656 | 1.899 | 2.004 | 436 |
| 1064 | 1.869 | 1.903 | 202 |
| 1550 | 1.861 | 1.876 | 127 |
| 2500 | 1.856 | 1.862 | 75 |

#### As a solar absorber

A film of thickness d with a mirror behind it absorbs the share 1 − exp(−2αd) of each energy in the standard spectrum AM1.5G (ASTM G173, 1000 W/m²), which gives its short-circuit current J. Its dark current is taken as the emission of a perfect absorber with its gap of 2.7926 eV, without spin–orbit coupling, at 300 K: J₀ = 2πq (kT)³ (x² + 2x + 2) exp(−x)/(h³c²) = 3.97e-41 mA/cm², with q the electron's charge and x the gap over kT. So a weak edge lowers the current, and isn't allowed to raise the open-circuit voltage, V = kT ln(J/J₀ + 1)/q. The efficiency is the greatest power on the diode's curve, J × V × the fill factor, over the sunlight's. All the sunlight above the gap would give 3.2 mA/cm² and 7.2%, which is Shockley and Queisser's limit. Defects, reflection and transport are left out.

| Thickness (nm) | J (mA/cm²) | Share of the light above the gap (%) | V (V) | Fill factor | Efficiency (%) |
| --- | --- | --- | --- | --- | --- |
| 50 | 0.47 | 15 | 2.385 | 0.941 | 1.0 |
| 100 | 0.82 | 26 | 2.400 | 0.941 | 1.9 |
| 200 | 1.33 | 42 | 2.412 | 0.941 | 3.0 |
| 500 | 2.08 | 66 | 2.424 | 0.941 | 4.7 |
| 1000 | 2.52 | 80 | 2.429 | 0.942 | 5.8 |
| 2000 | 2.81 | 89 | 2.432 | 0.942 | 6.4 |
| 5000 | 3.04 | 96 | 2.434 | 0.942 | 7.0 |

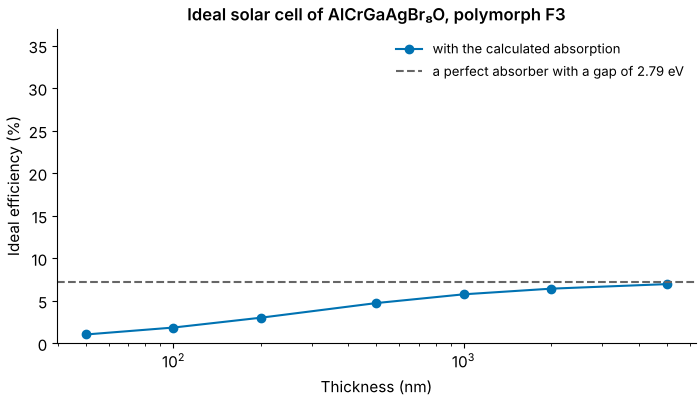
Ordering F3-6 (P1). An ideal solar cell's efficiency against the film's thickness, with two passes of the light and a perfect absorber's dark current.

#### Error bars

Each value was found again from the coarser mesh's spectrum, and with the gap raised by its own error bar. Its error bar is the root of the sum of the two changes' squares. That covers the sampling of the Brillouin zone alone. The last column has each value with r²SCAN+rVV10+U's own gap, and so shows how much it hangs on the functional. Neither covers excitons, local fields or the lattice's motion.

|  | Finer mesh | Coarser mesh | Gap raised by its error bar | ± | With no shift |
| --- | --- | --- | --- | --- | --- |
| Mean electronic permittivity after the shift | 3.435 | 3.481 | 3.435 | 0.045 | 3.711 |
| Least principal permittivity | 3.206 | 3.234 | 3.206 | 0.028 | 3.448 |
| Greatest principal permittivity | 3.697 | 3.748 | 3.697 | 0.051 | 4.028 |
| Mean index at 589 nm | 1.9112 | 1.9260 | 1.9112 | 0.0148 | – |
| Birefringence at 589 nm without local fields | 0.1517 | 0.1581 | 0.1517 | 0.0064 | – |
| Abbe number | 17.6 | 17.1 | 17.6 | 0.4 | – |
| Energy at which absorption first reaches 1 per µm (eV) | 2.972 | 2.976 | 2.972 | 0.004 | 2.180 |
| Absorption 0.5 eV above the least direct gap (1/µm) | 1.68 | 1.58 | 1.68 | 0.10 | 1.23 |
| Absorption 1 eV above the least direct gap (1/µm) | 5.10 | 4.81 | 5.11 | 0.30 | 3.92 |
| Ideal solar efficiency of a 500 nm film (%) | 4.74 | 4.66 | 4.74 | 0.08 | 15.87 |
| Ideal solar efficiency of a 2 µm film (%) | 6.43 | 6.48 | 6.43 | 0.04 | 21.17 |
| Solar limit of a perfect absorber with the same gap (%) | 7.24 | 7.24 | 7.23 | 0.00 | 23.64 |
| Reflectance at 589 nm (%) | 9.80 | 10.02 | 9.80 | 0.22 | 11.94 |

The error bar of HSE06's gaps is the 0.0003 eV between its two meshes, and covers the mesh alone.

### Means over the orderings

The weights are scaled to add to one: 0.514 and 0.486. The spread is the weighted standard deviation, and the error bar is the weighted mean of the orderings' own.

|  | F3-4 (P1) | F3-6 (P1) | Weighted mean | Spread |
| --- | --- | --- | --- | --- |
| Gap in r²SCAN+rVV10+U (eV) | 1.96 | 1.96 | 1.96 | 0.00 |
| Least direct gap in r²SCAN+rVV10+U (eV) | 1.96 | 1.96 | 1.96 | 0.00 |
| Gap in HSE06 (eV) | 2.78 | 2.79 | 2.79 ± 0.01 | 0.00 |
| Least direct gap after the shift (eV) | 2.78 | 2.79 | 2.79 ± 0.01 | 0.00 |
| Change of the gap by spin–orbit coupling (eV) | -0.02 | -0.02 | -0.02 | 0.00 |
| Gap in HSE06 with r²SCAN+U's spin–orbit change (eV) | 2.76 | 2.77 | 2.77 ± 0.01 | 0.00 |
| Mean electronic permittivity after the shift | 3.43 | 3.44 | 3.43 ± 0.05 | 0.00 |
| Most that the missing bands could add to it, by the sum rule | 0.21 | 0.21 | 0.21 | 0.00 |
| Least principal permittivity | 3.20 | 3.21 | 3.20 ± 0.03 | 0.00 |
| Greatest principal permittivity | 3.69 | 3.70 | 3.70 ± 0.05 | 0.00 |
| Mean permittivity with no shift | 3.71 | 3.71 | 3.71 | 0.00 |
| Mean index at 589 nm | 1.910 | 1.911 | 1.911 ± 0.015 | 0.000 |
| Birefringence at 589 nm without local fields | 0.151 | 0.152 | 0.151 ± 0.006 | 0.000 |
| Abbe number | 18 | 18 | 18 ± 1 | 0 |
| Energy at which absorption first reaches 1 per µm (eV) | 2.96 | 2.97 | 2.97 ± 0.01 | 0.00 |
| Absorption 0.5 eV above the least direct gap (1/µm) | 1.6 | 1.7 | 1.7 ± 0.1 | 0.0 |
| Absorption 1 eV above the least direct gap (1/µm) | 5.1 | 5.1 | 5.1 ± 0.3 | 0.0 |
| Ideal solar efficiency of a 500 nm film (%) | 4.8 | 4.7 | 4.8 ± 0.1 | 0.0 |
| Ideal solar efficiency of a 2 µm film (%) | 6.5 | 6.4 | 6.5 ± 0.1 | 0.0 |
| Solar limit of a perfect absorber with the same gap (%) | 7.4 | 7.2 | 7.3 ± 0.1 | 0.1 |
| Reflectance at 589 nm (%) | 9.8 | 9.8 | 9.8 ± 0.2 | 0.0 |

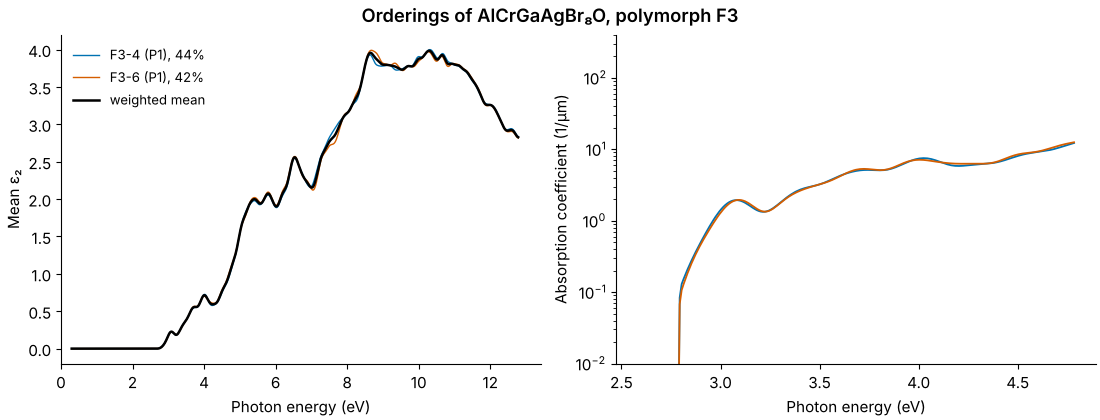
The mean ε₂ of each ordering, with the weight that it stands for at 300 K, and their weighted mean, smoothed by 0.05 eV (left), and each one's absorption near its edge (right). Any shift is each ordering's own.

### Limits

The shift rests on HSE06. Another hybrid can give another gap, which the error bars don't cover.

Local fields differ between the axes, so they can change the birefringence by far more than its error bar here. A self-consistent response to a field includes them, and this spectrum doesn't.

Gaussians at a few k-points give the absorption just above the edge as separate bumps, and what they spill under the least direct gap is cut from ε₂ but kept in ε₁. So the onset and any thin film's efficiency are rough.

Transitions within an open shell (d–d or f–f), which are weak but can set a crystal's colour, aren't described by independent electrons. Nor are the multiplets and the pull of a hole left in such a shell, so an edge that starts on one is rough.



Further known sources of error: the limited number of empty bands.

## Carrier masses

The bands are VASP's, in r²SCAN, with a Hubbard U where the polymorph has one.

### Carrier masses of AlCrGaAgBr8O (F3)

The values are means over the orderings F3-1 (6%), F3-4 (44%) and F3-6 (42%), by the shares that they stand for at 300 K. The other 9% of the polymorph is left out, and may differ. Each is treated as a perfect crystal, so the scattering by disorder among them is left out.

### Ordering F3-1

#### The bands

The cell, in Å, is the one relaxed in r²SCAN+rVV10, with 26 atoms. Tensors below are in its Cartesian frame, directions in square brackets are the nearest short multiples of its vectors, within 8°, and k-points are fractions of its reciprocal vectors.

```
    7.5940    -0.0097     0.0091
    2.8209     8.0221    -0.0106
    2.7562     3.4138    12.5076
```

The density was found in r²SCAN+U without spin–orbit coupling, in VASP, with plane waves to 500 eV on a 4×4×2 mesh. rVV10, which serves the forces, is left out. U − J is 2.3 eV on Cr d, as fixed by matching HSE06's moment in this compound. The moments were started parallel, as in the lowest of the calculated orders that fit this cell, and the cell ended with 6.0 μB. That state is kept at every temperature. That parts the two spins' edges by 36 meV for holes and over 1.2 eV for electrons. Once heat disorders the moments both spins would count alike, which can double a band's effective density of states and add up to (k/e) ln 2 to the size of its Seebeck coefficient.

VASP printed these iterations, with the energy, its change and the residuals:

```
       N       E                     dE             d eps       ncg     rms          rms(c)
DAV:   1     0.244111697192E+04    0.24411E+04   -0.10025E+05 14085   0.137E+03
DAV:   2    -0.992118157283E+01   -0.24510E+04   -0.23123E+04 18615   0.622E+02
DAV:   3    -0.406678600252E+03   -0.39676E+03   -0.38461E+03 21720   0.246E+02
DAV:   4    -0.434577991132E+03   -0.27899E+02   -0.27185E+02 21495   0.668E+01
DAV:   5    -0.436121171446E+03   -0.15432E+01   -0.15186E+01 20205   0.165E+01
DAV:   6    -0.436273557730E+03   -0.15239E+00   -0.15126E+00 21435   0.512E+00    0.353E+01
DAV:   7    -0.359800421977E+03    0.76473E+02   -0.11346E+02 21000   0.689E+01    0.162E+01
DAV:   8    -0.360571244275E+03   -0.77082E+00   -0.84753E+00 23085   0.180E+01    0.126E+01
DAV:   9    -0.360755584522E+03   -0.18434E+00   -0.25330E+00 23250   0.132E+01    0.759E+00
DAV:  10    -0.360944313897E+03   -0.18873E+00   -0.13944E+00 22965   0.784E+00    0.352E+00
DAV:  11    -0.361052238906E+03   -0.10793E+00   -0.33100E-01 20775   0.369E+00    0.180E+00
DAV:  12    -0.361057101650E+03   -0.48627E-02   -0.47458E-02 20235   0.105E+00    0.181E+00
DAV:  13    -0.361057642293E+03   -0.54064E-03   -0.92479E-03 23355   0.593E-01    0.235E+00
DAV:  14    -0.361061843745E+03   -0.42015E-02   -0.42970E-02 22695   0.226E+00    0.130E+00
DAV:  15    -0.361066888485E+03   -0.50447E-02   -0.36937E-02 20850   0.869E-01    0.105E+00
DAV:  16    -0.361063298614E+03    0.35899E-02   -0.62035E-03 22755   0.685E-01    0.119E+00
DAV:  17    -0.361061942814E+03    0.13558E-02   -0.87478E-03 22620   0.685E-01    0.104E+00
DAV:  18    -0.361061840709E+03    0.10210E-03   -0.95138E-04 18225   0.137E-01    0.763E-01
DAV:  19    -0.361061634827E+03    0.20588E-03   -0.18126E-04 14970   0.864E-02    0.555E-01
DAV:  20    -0.361061457460E+03    0.17737E-03   -0.16225E-04 13500   0.115E-01    0.300E-01
DAV:  21    -0.361061334991E+03    0.12247E-03   -0.13303E-04 12810   0.100E-01    0.155E-01
DAV:  22    -0.361061303370E+03    0.31621E-04   -0.16803E-04 15960   0.813E-02    0.154E-01
DAV:  23    -0.361061271205E+03    0.32165E-04   -0.29782E-05 11325   0.476E-02    0.111E-01
DAV:  24    -0.361061223046E+03    0.48158E-04   -0.19341E-05 11295   0.445E-02    0.457E-02
DAV:  25    -0.361061206593E+03    0.16454E-04   -0.15037E-05 11310   0.376E-02    0.241E-02
DAV:  26    -0.361061201473E+03    0.51196E-05   -0.10421E-05 11310   0.333E-02
   1 F= -.36106120E+03 E0= -.36106120E+03  d E =-.448309E-21  mag=     6.0000
```

Transport needs the bands' slopes within a few kT of each edge, which a uniform mesh smooths over where a valley is narrow. So the levels were found on a 6×6×4 mesh. No band bends sharply enough near an edge to need a finer spacing there. The mesh has 76 distinct k-points. 35 valence and 4 conduction levels come within 1.2 eV of the edges, and BoltzTraP2 fitted each by a Fourier series that reaches 92 Å in real space. The density, the levels and the fit took 2382 s on 60 CPUs (AMD EPYC).

These are the levels in eV that VASP returned at those k-points, beginning with the nearest to either edge. V1 is the highest valence level and C1 the lowest conduction level.

| k | V3 | V2 | V1 | C1 | C2 | C3 |
| --- | --- | --- | --- | --- | --- | --- |
| (0, 0, 0) | −0.0225 | −0.0196 | 0.0137 | 2.0288 | 2.0748 | 2.7103 |
| (0.5, 0, 0.5) | −0.1358 | −0.1067 | −0.0857 | 1.9857 | 2.1013 | 2.6711 |
| (0.5, 0, 0.25) | −0.1396 | −0.1285 | −0.1007 | 1.9860 | 2.1013 | 2.6727 |
| (0.5, 0, 0) | −0.1547 | −0.1431 | −0.1167 | 1.9864 | 2.1014 | 2.6742 |
| (0, 0.5, 0) | −0.0435 | −0.0144 | 0.0108 | 2.1552 | 2.1938 | 2.6924 |
| (0, 0.167, 0) | −0.0272 | −0.0168 | 0.0097 | 2.0626 | 2.1029 | 2.7056 |
| (0, 0.333, −0.25) | −0.0487 | −0.0162 | 0.0096 | 2.1263 | 2.1613 | 2.6934 |
| (0, 0, 0.25) | −0.0317 | −0.0154 | 0.0091 | 2.0281 | 2.0735 | 2.7104 |
| (0, 0.167, −0.25) | −0.0384 | −0.0176 | 0.0090 | 2.0615 | 2.1033 | 2.7040 |
| (0, 0.333, 0) | −0.0367 | −0.0140 | 0.0087 | 2.1277 | 2.1604 | 2.6966 |
| (0, 0, 0.5) | −0.0405 | −0.0142 | 0.0075 | 2.0275 | 2.0720 | 2.7102 |
| (0, 0.167, 0.25) | −0.0294 | −0.0134 | 0.0068 | 2.0634 | 2.0992 | 2.7067 |
| (0, 0.5, 0.25) | −0.0417 | −0.0116 | 0.0062 | 2.1527 | 2.1941 | 2.6905 |
| (0, 0.167, 0.5) | −0.0414 | −0.0131 | 0.0053 | 2.0624 | 2.0996 | 2.7049 |
| (0.333, 0, 0.5) | −0.1137 | −0.0857 | −0.0581 | 1.9966 | 2.0960 | 2.6807 |
| (0.333, 0, −0.25) | −0.1257 | −0.1064 | −0.0873 | 1.9973 | 2.0958 | 2.6818 |
| (0.333, 0, 0.25) | −0.1175 | −0.0823 | −0.0548 | 1.9977 | 2.0965 | 2.6790 |
| (0, 0.333, 0.5) | −0.0408 | −0.0094 | 0.0015 | 2.1250 | 2.1590 | 2.6941 |
| (0.333, 0, 0) | −0.1182 | −0.1119 | −0.0815 | 1.9984 | 2.0963 | 2.6798 |
| (0, 0.333, 0.25) | −0.0334 | −0.0074 | 0.0009 | 2.1264 | 2.1580 | 2.6974 |
| (0.5, 0.167, −0.25) | −0.1372 | −0.1213 | −0.0919 | 1.9991 | 2.1542 | 2.6760 |
| (0, 0.5, 0.5) | −0.0399 | −0.0070 | −0.0005 | 2.1501 | 2.1943 | 2.6889 |
| (0.5, 0.167, 0.5) | −0.1430 | −0.1167 | −0.0912 | 1.9999 | 2.1545 | 2.6752 |
| (0.5, 0.167, 0) | −0.1542 | −0.1430 | −0.1144 | 2.0002 | 2.1536 | 2.6737 |
| (0.5, 0.167, 0.25) | −0.1493 | −0.1450 | −0.1113 | 2.0010 | 2.1539 | 2.6732 |
| (0.333, 0.167, −0.25) | −0.1120 | −0.1099 | −0.0712 | 2.0047 | 2.1501 | 2.6906 |
| (0.333, 0.167, 0.5) | −0.1178 | −0.0884 | −0.0577 | 2.0049 | 2.1498 | 2.6879 |
| (0.167, 0, 0.25) | −0.0558 | −0.0422 | −0.0057 | 2.0174 | 2.0838 | 2.6990 |
| (0.333, 0.167, 0) | −0.1353 | −0.1043 | −0.0958 | 2.0057 | 2.1505 | 2.6871 |
| (0.333, 0.167, 0.25) | −0.1189 | −0.1059 | −0.0755 | 2.0059 | 2.1502 | 2.6845 |
| (0.167, −0.333, 0) | −0.0536 | −0.0493 | −0.0074 | 2.1039 | 2.1901 | 2.6910 |
| (0.167, −0.167, 0.25) | −0.0589 | −0.0466 | −0.0082 | 2.0589 | 2.1099 | 2.6931 |
| (0.167, 0.167, 0.5) | −0.0543 | −0.0465 | −0.0106 | 2.0300 | 2.1270 | 2.7046 |
| (0.167, 0.5, −0.25) | −0.0584 | −0.0450 | −0.0108 | 2.1181 | 2.2305 | 2.6891 |
| (0.167, 0.5, 0) | −0.0665 | −0.0482 | −0.0109 | 2.1199 | 2.2297 | 2.6918 |
| (0.167, −0.167, 0) | −0.0536 | −0.0467 | −0.0118 | 2.0605 | 2.1097 | 2.6943 |
| (0.167, 0.333, −0.25) | −0.0676 | −0.0389 | −0.0134 | 2.0847 | 2.1985 | 2.6975 |
| (0.167, −0.333, 0.25) | −0.0610 | −0.0584 | −0.0142 | 2.1027 | 2.1904 | 2.6912 |
| (0.167, 0.167, 0.25) | −0.0522 | −0.0486 | −0.0145 | 2.0305 | 2.1274 | 2.7043 |
| (0.167, 0, 0.5) | −0.0614 | −0.0536 | −0.0148 | 2.0167 | 2.0822 | 2.7016 |
| (0.167, 0.333, 0.5) | −0.0565 | −0.0419 | −0.0160 | 2.0850 | 2.1934 | 2.7000 |
| (0.167, 0, −0.25) | −0.0849 | −0.0441 | −0.0343 | 2.0184 | 2.0819 | 2.7028 |
| (0.167, 0, 0) | −0.0549 | −0.0509 | −0.0203 | 2.0192 | 2.0835 | 2.7000 |
| (0.167, −0.333, −0.25) | −0.0617 | −0.0486 | −0.0225 | 2.1024 | 2.1906 | 2.6894 |
| (0.333, −0.167, 0.25) | −0.1146 | −0.0840 | −0.0545 | 2.0224 | 2.1395 | 2.6810 |
| (0.333, −0.167, 0.5) | −0.1114 | −0.1052 | −0.0756 | 2.0226 | 2.1394 | 2.6802 |
| (0.333, −0.167, 0) | −0.1183 | −0.1019 | −0.0663 | 2.0235 | 2.1390 | 2.6820 |
| (0.333, −0.167, −0.25) | −0.1275 | −0.1137 | −0.0899 | 2.0237 | 2.1389 | 2.6812 |
| (0.167, 0.167, −0.25) | −0.0825 | −0.0421 | −0.0247 | 2.0298 | 2.1297 | 2.7061 |
| (0.167, −0.167, 0.5) | −0.0730 | −0.0565 | −0.0247 | 2.0580 | 2.1096 | 2.6934 |
| (0.167, 0.5, 0.25) | −0.0770 | −0.0486 | −0.0256 | 2.1186 | 2.2278 | 2.6962 |
| (0.167, 0.5, 0.5) | −0.0667 | −0.0451 | −0.0264 | 2.1167 | 2.2286 | 2.6932 |
| (0.167, 0.333, 0) | −0.0731 | −0.0406 | −0.0265 | 2.0856 | 2.1974 | 2.7007 |
| (0.167, 0.167, 0) | −0.0647 | −0.0441 | −0.0320 | 2.0304 | 2.1302 | 2.7058 |
| (0.167, 0.333, 0.25) | −0.0631 | −0.0418 | −0.0312 | 2.0858 | 2.1922 | 2.7033 |
| (0.167, −0.333, 0.5) | −0.0792 | −0.0514 | −0.0315 | 2.1012 | 2.1909 | 2.6896 |
| (0.167, −0.167, −0.25) | −0.0737 | −0.0446 | −0.0351 | 2.0595 | 2.1093 | 2.6948 |
| (0.5, 0.333, −0.25) | −0.1428 | −0.1324 | −0.0962 | 2.0410 | 2.2438 | 2.6858 |
| (0.5, 0.333, 0) | −0.1491 | −0.1382 | −0.1075 | 2.0412 | 2.2430 | 2.6827 |
| (0.5, 0.333, 0.5) | −0.1517 | −0.1473 | −0.1141 | 2.0414 | 2.2442 | 2.6835 |
| (0.5, 0.333, 0.25) | −0.1586 | −0.1541 | −0.1262 | 2.0417 | 2.2434 | 2.6804 |
| (0.333, 0.333, −0.25) | −0.1122 | −0.1044 | −0.0699 | 2.0511 | 2.2321 | 2.6948 |
| (0.333, 0.333, 0) | −0.1335 | −0.1055 | −0.0861 | 2.0514 | 2.2314 | 2.6956 |
| (0.333, 0.333, 0.5) | −0.1143 | −0.1130 | −0.0810 | 2.0517 | 2.2297 | 2.6930 |
| (0.333, 0.333, 0.25) | −0.1335 | −0.1099 | −0.1013 | 2.0520 | 2.2291 | 2.6937 |
| (0.333, −0.333, 0.5) | −0.1260 | −0.1209 | −0.0885 | 2.0612 | 2.2295 | 2.6863 |
| (0.333, −0.333, 0.25) | −0.1167 | −0.1110 | −0.0700 | 2.0615 | 2.2288 | 2.6864 |
| (0.333, −0.333, −0.25) | −0.1239 | −0.1220 | −0.0807 | 2.0620 | 2.2287 | 2.6823 |
| (0.333, −0.333, 0) | −0.1166 | −0.1063 | −0.0634 | 2.0623 | 2.2280 | 2.6822 |
| (0.5, 0.5, 0) | −0.1448 | −0.1361 | −0.1009 | 2.0655 | 2.2832 | 2.6900 |
| (0.5, 0.5, 0.25) | −0.1595 | −0.1434 | −0.1185 | 2.0656 | 2.2836 | 2.6887 |
| (0.5, 0.5, 0.5) | −0.1574 | −0.1514 | −0.1399 | 2.0656 | 2.2840 | 2.6876 |
| (0.333, 0.5, 0) | −0.1240 | −0.1079 | −0.0716 | 2.0811 | 2.2683 | 2.6903 |
| (0.333, 0.5, −0.25) | −0.1220 | −0.1106 | −0.0754 | 2.0802 | 2.2694 | 2.6881 |
| (0.333, 0.5, 0.5) | −0.1341 | −0.1207 | −0.0932 | 2.0801 | 2.2682 | 2.6921 |
| (0.333, 0.5, 0.25) | −0.1366 | −0.1177 | −0.0884 | 2.0809 | 2.2670 | 2.6942 |

BoltzTraP2 returned 0.0137 eV for the valence band's top and 1.9857 eV for the conduction band's bottom. Their difference is a gap of 1.972 eV, against 1.778 eV in the run that relaxed the cell, which had rVV10 and other settings, and no Hubbard term. The gap is left as it is, with no hybrid's correction.

A series can swing between its points, so 40 further k-points beside the edges were calculated and kept out of the fit:

| k | V1 calculated | V1 fitted | C1 calculated | C1 fitted |
| --- | --- | --- | --- | --- |
| (0.005, −0.012, −0.011) | 0.0136 | 0.0136 | 2.0291 | 2.0290 |
| (−0.026, −0.009, 0.028) | 0.0120 | 0.0120 | 2.0284 | 2.0284 |
| (−0.016, 0.032, −0.071) | 0.0133 | 0.0132 | 2.0305 | 2.0303 |
| (−0.068, 0.059, 0.057) | 0.0057 | 0.0053 | 2.0365 | 2.0355 |
| (0.005, −0.012, 0.239) | 0.0098 | 0.0097 | 2.0283 | 2.0282 |
| (−0.026, −0.009, 0.278) | 0.0046 | 0.0052 | 2.0276 | 2.0277 |
| (−0.016, 0.032, 0.179) | 0.0090 | 0.0090 | 2.0306 | 2.0305 |
| (−0.068, 0.059, 0.307) | −0.0073 | −0.0045 | 2.0360 | 2.0349 |
| (0.005, 0.155, −0.011) | 0.0097 | 0.0098 | 2.0574 | 2.0576 |
| (−0.026, 0.158, 0.028) | 0.0100 | 0.0099 | 2.0640 | 2.0626 |
| (−0.016, 0.199, −0.071) | 0.0097 | 0.0101 | 2.0776 | 2.0767 |
| (−0.068, 0.226, 0.057) | 0.0050 | 0.0047 | 2.0940 | 2.0907 |
| (0.005, 0.322, −0.261) | 0.0096 | 0.0094 | 2.1215 | 2.1218 |
| (−0.026, 0.325, −0.222) | 0.0091 | 0.0094 | 2.1267 | 2.1252 |
| (−0.016, 0.365, −0.321) | 0.0067 | 0.0064 | 2.1362 | 2.1353 |
| (−0.068, 0.392, −0.193) | 0.0057 | 0.0056 | 2.1382 | 2.1382 |
| (0.005, 0.488, −0.011) | 0.0108 | 0.0108 | 2.1550 | 2.1550 |
| (−0.026, 0.491, 0.028) | 0.0105 | 0.0106 | 2.1536 | 2.1540 |
| (−0.016, −0.468, −0.071) | 0.0094 | 0.0093 | 2.1529 | 2.1532 |
| (−0.068, −0.441, 0.057) | 0.0078 | 0.0075 | 2.1395 | 2.1421 |
| (0.338, −0.012, 0.239) | −0.0563 | −0.0564 | 1.9983 | 1.9981 |
| (0.307, −0.009, 0.278) | −0.0446 | −0.0444 | 2.0016 | 2.0016 |
| (0.317, 0.032, 0.179) | −0.0585 | −0.0583 | 1.9976 | 1.9980 |
| (0.265, 0.059, 0.307) | −0.0344 | −0.0338 | 2.0018 | 2.0022 |
| (0.338, −0.012, 0.489) | −0.0594 | −0.0594 | 1.9973 | 1.9971 |
| (0.307, −0.009, −0.472) | −0.0544 | −0.0548 | 2.0007 | 2.0006 |
| (0.317, 0.032, 0.429) | −0.0481 | −0.0477 | 1.9962 | 1.9965 |
| (0.265, 0.059, −0.443) | −0.0408 | −0.0413 | 2.0010 | 2.0014 |
| (−0.495, −0.012, −0.011) | −0.1167 | −0.1166 | 1.9864 | 1.9864 |
| (0.474, −0.009, 0.028) | −0.1141 | −0.1144 | 1.9869 | 1.9868 |
| (0.484, 0.032, −0.071) | −0.1155 | −0.1149 | 1.9864 | 1.9865 |
| (0.432, 0.059, 0.057) | −0.1087 | −0.1092 | 1.9883 | 1.9884 |
| (−0.495, −0.012, 0.239) | −0.1018 | −0.1016 | 1.9859 | 1.9860 |
| (0.474, −0.009, 0.278) | −0.0929 | −0.0934 | 1.9864 | 1.9864 |
| (0.484, 0.032, 0.179) | −0.1065 | −0.1068 | 1.9868 | 1.9867 |
| (0.432, 0.059, 0.307) | −0.0847 | −0.0853 | 1.9880 | 1.9881 |
| (−0.495, −0.012, 0.489) | −0.0857 | −0.0857 | 1.9857 | 1.9857 |
| (0.474, −0.009, −0.472) | −0.0861 | −0.0859 | 1.9862 | 1.9861 |
| (0.484, 0.032, 0.429) | −0.0865 | −0.0866 | 1.9861 | 1.9861 |
| (0.432, 0.059, −0.443) | −0.0803 | −0.0804 | 1.9869 | 1.9872 |

Over all the bands, weighted by how near each level is to its edge, the root mean square miss is 0.8 meV. The series doesn't overshoot the calculated edges.

#### Valleys and band edges

A valley is a minimum of a band's distance from the gap. Minima with a barrier of under 15 meV between them count as one valley, which is placed at a point of symmetry if it holds one, and its depth is that of its lowest point. These lie within 0.3 eV of their edge. Copies are those that symmetry makes, less any that are joined in that way, and more copies or bands hold more carriers at the same energy. Each band here holds one electron to a cell, since the two spins are counted apart.

| Carriers | k | Depth (eV) | Copies | Bands |
| --- | --- | --- | --- | --- |
| holes | (0, 0, 0) | 0.000 | 1 | 1 |
| holes | (0, 0.5, 0.5) | 0.020 | 1 | 1 |
| holes | (0, 0, 0) | 0.036 | 1 | 1 |
| holes | (0, 0.5, 0) | 0.066 | 1 | 1 |
| holes | (0.5, 0, 0) | 0.168 | 1 | 1 |
| holes | (0.5, 0, 0.5) | 0.234 | 1 | 1 |
| holes | (0.5, 0.5, 0.5) | 0.259 | 1 | 1 |
| electrons | (0.5, 0, 0.5) | 0.000 | 1 | 1 |
| electrons | (0, 0, 0.5) | 0.086 | 1 | 1 |

The highest valence band is 0.15 eV wide among the calculated points, and the lowest conduction band 0.17 eV.

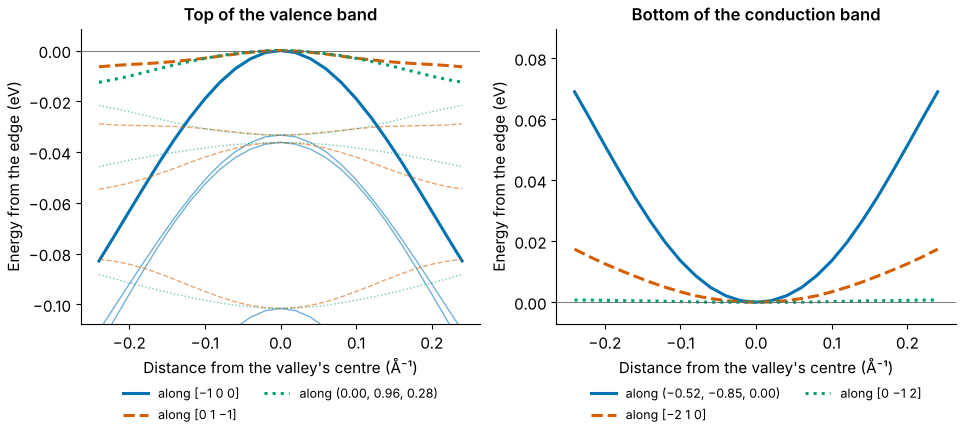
The interpolated bands of ordering F3-1 of AlCrGaAgBr8O (F3) near each edge, in r²SCAN+U, along the three principal axes of that side's conductivity. Thick lines are the band at the edge, and thin ones any of the next three that come into view. The two panels have their own scales.

The band at the holes' edge, in eV from that edge, through k = (0, 0, 0):

| Distance (Å⁻¹) | Along [−1 0 0] | Along [0 1 −1] | Along (0.00, 0.96, 0.28) |
| --- | --- | --- | --- |
| −0.24 | −0.0829 | −0.0064 | −0.0125 |
| −0.22 | −0.0732 | −0.0059 | −0.0114 |
| −0.20 | −0.0633 | −0.0055 | −0.0101 |
| −0.18 | −0.0535 | −0.0052 | −0.0086 |
| −0.16 | −0.0439 | −0.0048 | −0.0071 |
| −0.14 | −0.0349 | −0.0043 | −0.0056 |
| −0.12 | −0.0265 | −0.0037 | −0.0043 |
| −0.10 | −0.0190 | −0.0030 | −0.0031 |
| −0.08 | −0.0125 | −0.0022 | −0.0020 |
| −0.06 | −0.0072 | −0.0014 | −0.0012 |
| −0.04 | −0.0033 | −0.0007 | −0.0006 |
| −0.02 | −0.0008 | −0.0002 | −0.0001 |
| 0.00 | 0.0000 | 0.0000 | 0.0000 |
| 0.02 | −0.0008 | −0.0002 | −0.0001 |
| 0.04 | −0.0033 | −0.0007 | −0.0006 |
| 0.06 | −0.0072 | −0.0014 | −0.0012 |
| 0.08 | −0.0125 | −0.0022 | −0.0020 |
| 0.10 | −0.0190 | −0.0030 | −0.0031 |
| 0.12 | −0.0265 | −0.0037 | −0.0043 |
| 0.14 | −0.0349 | −0.0043 | −0.0056 |
| 0.16 | −0.0439 | −0.0048 | −0.0071 |
| 0.18 | −0.0535 | −0.0052 | −0.0086 |
| 0.20 | −0.0633 | −0.0055 | −0.0101 |
| 0.22 | −0.0732 | −0.0059 | −0.0114 |
| 0.24 | −0.0829 | −0.0064 | −0.0125 |

Its rise is its mean move away from the gap at ±0.04 Å⁻¹, and a parabola has m/mₑ = 3.81 eV Å² × k² over that rise. These masses are the fitted series' at this one point, and the next section's average over all the warm carriers. A rise that is smaller than the fit's miss of 0.8 meV gives only a rough one.

| Along | Rise (meV) | Mass (mₑ) |
| --- | --- | --- |
| [−1 0 0] | 3.30 | 1.8 |
| [0 1 −1] | 0.70 | 8.7 |
| (0.00, 0.96, 0.28) | 0.60 | 10 |

The band at the electrons' edge, in eV from that edge, through k = (0.5, 0, 0.5):

| Distance (Å⁻¹) | Along (−0.52, −0.85, 0.00) | Along [−2 1 0] | Along [0 −1 2] |
| --- | --- | --- | --- |
| −0.24 | 0.0690 | 0.0174 | 0.0007 |
| −0.22 | 0.0603 | 0.0149 | 0.0007 |
| −0.20 | 0.0514 | 0.0126 | 0.0006 |
| −0.18 | 0.0427 | 0.0105 | 0.0005 |
| −0.16 | 0.0343 | 0.0085 | 0.0005 |
| −0.14 | 0.0266 | 0.0066 | 0.0004 |
| −0.12 | 0.0196 | 0.0049 | 0.0003 |
| −0.10 | 0.0136 | 0.0034 | 0.0002 |
| −0.08 | 0.0087 | 0.0021 | 0.0001 |
| −0.06 | 0.0048 | 0.0012 | 0.0000 |
| −0.04 | 0.0021 | 0.0005 | 0.0000 |
| −0.02 | 0.0005 | 0.0001 | 0.0000 |
| 0.00 | 0.0000 | 0.0000 | 0.0000 |
| 0.02 | 0.0005 | 0.0001 | 0.0000 |
| 0.04 | 0.0021 | 0.0005 | 0.0000 |
| 0.06 | 0.0048 | 0.0012 | 0.0000 |
| 0.08 | 0.0087 | 0.0021 | 0.0001 |
| 0.10 | 0.0136 | 0.0034 | 0.0002 |
| 0.12 | 0.0196 | 0.0049 | 0.0003 |
| 0.14 | 0.0266 | 0.0066 | 0.0004 |
| 0.16 | 0.0343 | 0.0085 | 0.0005 |
| 0.18 | 0.0427 | 0.0105 | 0.0005 |
| 0.20 | 0.0514 | 0.0126 | 0.0006 |
| 0.22 | 0.0603 | 0.0149 | 0.0007 |
| 0.24 | 0.0690 | 0.0174 | 0.0007 |

Its rises and masses are found in the same way. A rise that is smaller than the fit's miss gives only a rough mass.

| Along | Rise (meV) | Mass (mₑ) |
| --- | --- | --- |
| (−0.52, −0.85, 0.00) | 2.10 | 2.9 |
| [−2 1 0] | 0.50 | 12 |
| [0 −1 2] | 0.00 | flat |

#### Effective masses

The mass that counts for conduction averages over every valley and band that the carriers occupy. With one time τ between collisions, σ = ne²τ/m, so the calculated σ/τ and n give the tensor 1/m without any knowledge of τ.

For holes at 300 K, BoltzTraP2 returned these densities and conductivities, with σ/τ in 10¹⁶ S/(m s):

| Fermi level into the band (eV) | Holes per cm³ | xx | xy | xz | yy | yz | zz |
| --- | --- | --- | --- | --- | --- | --- | --- |
| −0.280 | 1.01×10¹⁶ | 0.0094 | 0.0000 | −0.0002 | 0.0002 | −0.0002 | 0.0009 |
| −0.260 | 2.19×10¹⁶ | 0.0203 | 0.0001 | −0.0004 | 0.0005 | −0.0005 | 0.0020 |
| −0.240 | 4.74×10¹⁶ | 0.0440 | 0.0002 | −0.0009 | 0.0011 | −0.0010 | 0.0043 |
| −0.220 | 1.03×10¹⁷ | 0.0954 | 0.0004 | −0.0019 | 0.0023 | −0.0022 | 0.0093 |
| −0.200 | 2.23×10¹⁷ | 0.2068 | 0.0009 | −0.0041 | 0.0051 | −0.0047 | 0.0201 |
| −0.180 | 4.82×10¹⁷ | 0.4481 | 0.0020 | −0.0089 | 0.0110 | −0.0102 | 0.0436 |
| −0.160 | 1.05×10¹⁸ | 0.9708 | 0.0043 | −0.0192 | 0.0237 | −0.0221 | 0.0944 |
| −0.140 | 2.26×10¹⁸ | 2.1021 | 0.0094 | −0.0416 | 0.0514 | −0.0478 | 0.2043 |
| −0.120 | 4.90×10¹⁸ | 4.5456 | 0.0204 | −0.0901 | 0.1111 | −0.1034 | 0.4418 |
| −0.100 | 1.06×10¹⁹ | 9.8022 | 0.0443 | −0.1950 | 0.2394 | −0.2230 | 0.9522 |
| −0.080 | 2.27×10¹⁹ | 21.0131 | 0.0968 | −0.4209 | 0.5128 | −0.4780 | 2.0390 |
| −0.060 | 4.82×10¹⁹ | 44.4949 | 0.2130 | −0.9044 | 1.0843 | −1.0119 | 4.3085 |

Between those rows, the 1.0×10¹⁷ holes per cm³ of a net doping of 10¹⁷ have this σ/τ, in the same unit:

```
    0.092888     0.000413    -0.001836
    0.000413     0.002270    -0.002114
   -0.001836    -0.002114     0.009032
```

Dividing by ne²/mₑ = 0.2818, also in that unit, gives 1/m in 1/mₑ:

```
    0.32963     0.00147    -0.00652
    0.00147     0.00806    -0.00750
   -0.00652    -0.00750     0.03205
```

Its principal masses are 3.0 along [1 0 0], 29 along [0 −1 1] and over 30 along (0.00, 0.96, 0.28). The conductivity mass of grains side by side is their harmonic mean, 8.11 mₑ. The Fermi level lies 0.221 eV from the edge, inside the gap, where one parabolic band of free electrons would hold 4.92×10¹⁵ per cm³. The density-of-states mass is therefore (1.00×10¹⁷/4.92×10¹⁵)^(2/3) = 7.45 mₑ.

With four different tenths of the k-points left out of the fit, though never the two at the edges, the conductivity mass is 8.120, 8.099, 8.232 and 8.100. Its largest change, 0.12 mₑ, is taken as the error from the sampling.

For electrons at 300 K, BoltzTraP2 returned these densities and conductivities, with σ/τ in 10¹⁶ S/(m s):

| Fermi level into the band (eV) | Electrons per cm³ | xx | xy | xz | yy | yz | zz |
| --- | --- | --- | --- | --- | --- | --- | --- |
| −0.262 | 1.02×10¹⁶ | 0.0040 | 0.0029 | 0.0000 | 0.0070 | 0.0000 | 0.0000 |
| −0.242 | 2.20×10¹⁶ | 0.0086 | 0.0062 | 0.0000 | 0.0151 | 0.0000 | 0.0000 |
| −0.222 | 4.77×10¹⁶ | 0.0187 | 0.0135 | 0.0000 | 0.0327 | 0.0000 | 0.0000 |
| −0.202 | 1.03×10¹⁷ | 0.0406 | 0.0292 | 0.0000 | 0.0709 | −0.0001 | 0.0001 |
| −0.182 | 2.24×10¹⁷ | 0.0880 | 0.0632 | 0.0000 | 0.1536 | −0.0002 | 0.0002 |
| −0.162 | 4.85×10¹⁷ | 0.1907 | 0.1370 | 0.0000 | 0.3328 | −0.0004 | 0.0004 |
| −0.142 | 1.05×10¹⁸ | 0.4128 | 0.2965 | 0.0000 | 0.7206 | −0.0010 | 0.0008 |
| −0.122 | 2.27×10¹⁸ | 0.8919 | 0.6406 | −0.0001 | 1.5581 | −0.0021 | 0.0018 |
| −0.102 | 4.90×10¹⁸ | 1.9202 | 1.3794 | −0.0002 | 3.3592 | −0.0045 | 0.0038 |
| −0.082 | 1.05×10¹⁹ | 4.1022 | 2.9478 | −0.0004 | 7.1977 | −0.0096 | 0.0081 |
| −0.062 | 2.23×10¹⁹ | 8.6236 | 6.2005 | −0.0007 | 15.2254 | −0.0203 | 0.0169 |
| −0.042 | 4.62×10¹⁹ | 17.5572 | 12.6372 | −0.0012 | 31.3878 | −0.0414 | 0.0339 |
| −0.022 | 9.17×10¹⁹ | 33.7106 | 24.3016 | −0.0017 | 61.6879 | −0.0801 | 0.0631 |

Between those rows, the 1.0×10¹⁷ electrons per cm³ of a net doping of 10¹⁷ have this σ/τ, in the same unit:

```
    0.039301     0.028226    -0.000004
    0.028226     0.068577    -0.000092
   -0.000004    -0.000092     0.000079
```

Dividing by ne²/mₑ = 0.2818, also in that unit, gives 1/m in 1/mₑ:

```
    0.13947     0.10017    -0.00001
    0.10017     0.24336    -0.00033
   -0.00001    -0.00033     0.00028
```

Its principal masses are 3.3 along (0.52, 0.85, 0.00), 13 along [2 −1 0] and over 30 along [0 −1 2]. The conductivity mass of grains side by side is their harmonic mean, 7.83 mₑ. The Fermi level lies 0.203 eV from the edge, inside the gap, where one parabolic band of free electrons would hold 9.82×10¹⁵ per cm³. The density-of-states mass is therefore (1.00×10¹⁷/9.82×10¹⁵)^(2/3) = 4.70 mₑ.

With four different tenths of the k-points left out of the fit, though never the two at the edges, the conductivity mass is 7.834, 7.837, 7.837 and 7.839. Its largest change, 0.0083 mₑ, is taken as the error from the sampling. BoltzTraP2's four fits and sums, for both carriers, took 20 s on 4 CPUs (AMD EPYC).

Hotter carriers reach further from the edge, where a band is no longer a parabola and other valleys begin:

| Carriers | T (K) | Lightest | Middle | Heaviest | Conductivity mass | Density-of-states mass |
| --- | --- | --- | --- | --- | --- | --- |
| holes | 300 | 3.03 | 29.4 | over 30 | 8.11 | 7.45 |
| holes | 600 | 4.35 | over 30 | over 30 | 11.5 | 6.60 |
| holes | 900 | 6.02 | over 30 | over 30 | 15.8 | 5.99 |
| electrons | 300 | 3.29 | 12.7 | over 30 | 7.83 | 4.70 |
| electrons | 600 | 4.47 | 17.5 | over 30 | 10.7 | 3.84 |
| electrons | 900 | 5.59 | 22.8 | over 30 | 13.5 | 3.31 |

#### The undoped crystal

A band holds carriers as N = 2(m kT/2πħ²)^(3/2) levels at its edge would, with m the density-of-states mass above. Heat then excites nᵢ = √(N_c N_v) exp(−E_g/2kT) of each kind. The gap is 1.972 eV, as these bands have it, and is kept at its value for atoms at rest.

| T (K) | N_c (per cm³) | N_v (per cm³) | E_g/2kT | nᵢ (per cm³) | Fermi level above the valence top (eV) |
| --- | --- | --- | --- | --- | --- |
| 300 | 2.56×10²⁰ | 5.10×10²⁰ | 38.14 | 9850 | 0.995 |
| 600 | 5.33×10²⁰ | 1.20×10²¹ | 19.07 | 4.19×10¹² | 1.007 |
| 900 | 7.84×10²⁰ | 1.91×10²¹ | 12.71 | 3.68×10¹⁵ | 1.021 |

### Ordering F3-4

#### The bands

The cell, in Å, is the one relaxed in r²SCAN+rVV10, with 52 atoms. Tensors below are in its Cartesian frame, directions in square brackets are the nearest short multiples of its vectors, within 8°, and k-points are fractions of its reciprocal vectors.

```
    9.3306     0.0000     0.0000
    1.5713    13.0319     0.0000
    1.5202     4.1082    12.5443
```

The density was found in r²SCAN+U without spin–orbit coupling, in VASP, with plane waves to 500 eV on a 3×2×2 mesh. rVV10, which serves the forces, is left out. The last run stopped on the change in energy, with the density's residual still at 0.036. U − J is 2.3 eV on Cr d, as fixed by matching HSE06's moment in this compound. The moments were started parallel, which needn't be the lowest order, and the cell ended with 12.0 μB. That state is kept at every temperature. That parts the two spins' edges by 41 meV for holes and over 1.2 eV for electrons. Once heat disorders the moments both spins would count alike, which can double a band's effective density of states and add up to (k/e) ln 2 to the size of its Seebeck coefficient.

VASP printed these iterations, with the energy, its change and the residuals:

```
       N       E                     dE             d eps       ncg     rms          rms(c)
DAV:   1     0.514130340659E+04    0.51413E+04   -0.19564E+05 10440   0.145E+03
DAV:   2     0.151784236617E+03   -0.49895E+04   -0.47018E+04 12495   0.578E+02
DAV:   3    -0.766427929846E+03   -0.91821E+03   -0.88491E+03 18000   0.345E+02
DAV:   4    -0.860785552354E+03   -0.94358E+02   -0.91031E+02 18150   0.124E+02
DAV:   5    -0.870622552815E+03   -0.98370E+01   -0.95004E+01 18225   0.432E+01
DAV:   6    -0.872244339706E+03   -0.16218E+01   -0.15724E+01 18210   0.141E+01    0.503E+01
DAV:   7    -0.718702484305E+03    0.15354E+03   -0.13238E+02 16335   0.733E+01    0.231E+01
DAV:   8    -0.720859615800E+03   -0.21571E+01   -0.27903E+01 17565   0.233E+01    0.180E+01
DAV:   9    -0.721491621875E+03   -0.63201E+00   -0.61456E+00 17955   0.131E+01    0.113E+01
DAV:  10    -0.721795185164E+03   -0.30356E+00   -0.31400E+00 17340   0.980E+00    0.525E+00
DAV:  11    -0.722100866053E+03   -0.30568E+00   -0.11015E+00 17295   0.479E+00    0.225E+00
DAV:  12    -0.722115551865E+03   -0.14686E-01   -0.19275E-01 17670   0.240E+00    0.219E+00
DAV:  13    -0.722116141070E+03   -0.58920E-03   -0.23215E-02 18120   0.639E-01    0.269E+00
DAV:  14    -0.722113698802E+03    0.24423E-02   -0.56205E-02 16800   0.242E+00    0.179E+00
DAV:  15    -0.722121632218E+03   -0.79334E-02   -0.72127E-02 17520   0.102E+00    0.163E+00
DAV:  16    -0.722120257787E+03    0.13744E-02   -0.99615E-03 17475   0.512E-01    0.187E+00
DAV:  17    -0.722118704006E+03    0.15538E-02   -0.11071E-02 16395   0.770E-01    0.168E+00
DAV:  18    -0.722118647485E+03    0.56521E-04   -0.40639E-03 16410   0.235E-01    0.158E+00
DAV:  19    -0.722118282792E+03    0.36469E-03   -0.10037E-03 10680   0.147E-01    0.145E+00
DAV:  20    -0.722117825674E+03    0.45712E-03   -0.12629E-03 13875   0.172E-01    0.115E+00
DAV:  21    -0.722117681601E+03    0.14407E-03   -0.49291E-04 10410   0.139E-01    0.103E+00
DAV:  22    -0.722117300535E+03    0.38107E-03   -0.34330E-04  9390   0.130E-01    0.758E-01
DAV:  23    -0.722117156641E+03    0.14389E-03   -0.27741E-04  9615   0.955E-02    0.658E-01
DAV:  24    -0.722116915673E+03    0.24097E-03   -0.17875E-04  9075   0.936E-02    0.488E-01
DAV:  25    -0.722116733234E+03    0.18244E-03   -0.13012E-04  8505   0.992E-02    0.364E-01
DAV:  26    -0.722116739660E+03   -0.64252E-05   -0.78803E-05  7875   0.787E-02
   1 F= -.72211674E+03 E0= -.72211674E+03  d E =-.864368E-25  mag=    11.9995
```

Transport needs the bands' slopes within a few kT of each edge, which a uniform mesh smooths over where a valley is narrow. So the levels were found on a 6×4×4 mesh. No band bends sharply enough near an edge to need a finer spacing there. The mesh has 52 distinct k-points. 67 valence and 8 conduction levels come within 1.2 eV of the edges, and BoltzTraP2 fitted each by a Fourier series that reaches 102 Å in real space. The density, the levels and the fit took 10110 s on 60 CPUs (AMD EPYC).

These are the levels in eV that VASP returned at those k-points, beginning with the nearest to either edge. V1 is the highest valence level and C1 the lowest conduction level.

| k | V3 | V2 | V1 | C1 | C2 | C3 |
| --- | --- | --- | --- | --- | --- | --- |
| (0.5, 0.5, 0.5) | −0.0425 | −0.0223 | 0.0013 | 1.9667 | 2.0754 | 2.1499 |
| (0.5, 0.5, 0.25) | −0.0429 | −0.0242 | 0.0068 | 1.9671 | 2.0754 | 2.1522 |
| (0.5, 0.5, 0) | −0.0428 | −0.0258 | 0.0117 | 1.9675 | 2.0755 | 2.1546 |
| (0.333, 0.5, 0.25) | −0.0507 | −0.0301 | −0.0057 | 1.9685 | 2.0865 | 2.1349 |
| (0.333, 0.5, 0.5) | −0.0451 | −0.0291 | −0.0031 | 1.9687 | 2.0867 | 2.1333 |
| (0, 0, 0.5) | −0.0373 | −0.0304 | 0.0106 | 1.9922 | 2.0522 | 2.0829 |
| (0.333, 0.5, 0) | −0.0515 | −0.0336 | 0.0051 | 1.9698 | 2.0864 | 2.1364 |
| (0.333, 0.5, −0.25) | −0.0450 | −0.0317 | 0.0070 | 1.9699 | 2.0866 | 2.1348 |
| (0.167, 0.25, −0.25) | −0.0405 | −0.0301 | 0.0092 | 1.9965 | 2.0764 | 2.1077 |
| (0.167, 0.25, 0.5) | −0.0377 | −0.0279 | 0.0077 | 1.9962 | 2.0769 | 2.1042 |
| (0.333, 0.25, −0.25) | −0.0455 | −0.0328 | 0.0076 | 1.9896 | 2.1025 | 2.1264 |
| (0, 0, 0.25) | −0.0340 | −0.0288 | 0.0075 | 1.9927 | 2.0530 | 2.0832 |
| (0, 0, 0) | −0.0292 | −0.0289 | 0.0064 | 1.9934 | 2.0538 | 2.0834 |
| (0.333, 0.25, 0) | −0.0371 | −0.0287 | 0.0064 | 1.9890 | 2.1028 | 2.1264 |
| (0.167, 0, −0.25) | −0.0397 | −0.0396 | 0.0033 | 2.0009 | 2.0588 | 2.0862 |
| (0.167, 0.25, 0) | −0.0368 | −0.0276 | 0.0025 | 1.9964 | 2.0766 | 2.1073 |
| (0.167, 0.25, 0.25) | −0.0341 | −0.0268 | 0.0022 | 1.9961 | 2.0770 | 2.1037 |
| (0.5, 0.25, 0) | −0.0469 | −0.0463 | −0.0002 | 1.9866 | 2.0863 | 2.1371 |
| (0.333, 0.25, 0.5) | −0.0487 | −0.0296 | −0.0005 | 1.9887 | 2.1008 | 2.1261 |
| (0.167, 0.5, 0.25) | −0.0682 | −0.0510 | −0.0329 | 1.9801 | 2.0815 | 2.1293 |
| (0.167, 0.5, 0.5) | −0.0608 | −0.0505 | −0.0195 | 1.9801 | 2.0810 | 2.1291 |
| (0.167, 0, 0) | −0.0373 | −0.0373 | −0.0015 | 2.0020 | 2.0591 | 2.0862 |
| (0.167, 0.5, 0) | −0.0743 | −0.0522 | −0.0239 | 1.9810 | 2.0811 | 2.1303 |
| (0.333, 0.25, 0.25) | −0.0397 | −0.0256 | −0.0016 | 1.9881 | 2.1012 | 2.1262 |
| (0.167, 0.5, −0.25) | −0.0669 | −0.0495 | −0.0131 | 1.9811 | 2.0807 | 2.1301 |
| (0.167, 0, 0.5) | −0.0533 | −0.0398 | −0.0019 | 2.0006 | 2.0574 | 2.0856 |
| (0.167, −0.25, 0.5) | −0.0733 | −0.0699 | −0.0288 | 1.9828 | 2.0631 | 2.1009 |
| (0.167, −0.25, 0.25) | −0.0819 | −0.0704 | −0.0454 | 1.9838 | 2.0632 | 2.1015 |
| (0.167, −0.25, −0.25) | −0.0622 | −0.0590 | −0.0269 | 1.9838 | 2.0636 | 2.1015 |
| (0, 0.25, 0.5) | −0.0512 | −0.0434 | −0.0046 | 1.9915 | 2.0626 | 2.0965 |
| (0.333, −0.25, 0.5) | −0.0706 | −0.0590 | −0.0440 | 1.9848 | 2.0650 | 2.1175 |
| (0.167, −0.25, 0) | −0.0714 | −0.0633 | −0.0448 | 1.9849 | 2.0638 | 2.1021 |
| (0.5, 0.25, −0.25) | −0.0583 | −0.0506 | −0.0062 | 1.9868 | 2.0859 | 2.1363 |
| (0.333, −0.25, 0.25) | −0.0843 | −0.0714 | −0.0374 | 1.9857 | 2.0650 | 2.1187 |
| (0.333, −0.25, −0.25) | −0.0686 | −0.0482 | −0.0264 | 1.9858 | 2.0655 | 2.1184 |
| (0.5, 0.25, 0.25) | −0.0525 | −0.0421 | −0.0116 | 1.9858 | 2.0858 | 2.1360 |
| (0.5, 0.25, 0.5) | −0.0669 | −0.0440 | −0.0197 | 1.9860 | 2.0854 | 2.1353 |
| (0.333, −0.25, 0) | −0.0721 | −0.0674 | −0.0217 | 1.9867 | 2.0655 | 2.1196 |
| (0, 0.25, 0.25) | −0.0461 | −0.0434 | −0.0076 | 1.9920 | 2.0623 | 2.0970 |
| (0.167, 0, 0.25) | −0.0509 | −0.0355 | −0.0091 | 2.0017 | 2.0578 | 2.0856 |
| (0, 0.25, −0.25) | −0.0632 | −0.0436 | −0.0130 | 1.9917 | 2.0632 | 2.0980 |
| (0.333, 0, −0.25) | −0.0640 | −0.0512 | −0.0126 | 2.0139 | 2.0676 | 2.1085 |
| (0, 0.25, 0) | −0.0525 | −0.0441 | −0.0182 | 1.9922 | 2.0628 | 2.0985 |
| (0, 0.5, 0.25) | −0.0743 | −0.0650 | −0.0491 | 1.9925 | 2.0613 | 2.1405 |
| (0, 0.5, 0.5) | −0.0764 | −0.0535 | −0.0437 | 1.9925 | 2.0615 | 2.1393 |
| (0, 0.5, 0) | −0.0762 | −0.0682 | −0.0612 | 1.9926 | 2.0611 | 2.1417 |
| (0.333, 0, 0) | −0.0599 | −0.0521 | −0.0177 | 2.0145 | 2.0683 | 2.1084 |
| (0.333, 0, 0.5) | −0.0750 | −0.0636 | −0.0266 | 2.0132 | 2.0665 | 2.1084 |
| (0.5, 0, 0) | −0.0697 | −0.0413 | −0.0315 | 2.0183 | 2.0701 | 2.1441 |
| (0.333, 0, 0.25) | −0.0745 | −0.0559 | −0.0355 | 2.0138 | 2.0672 | 2.1083 |
| (0.5, 0, 0.25) | −0.0735 | −0.0617 | −0.0357 | 2.0179 | 2.0694 | 2.1445 |
| (0.5, 0, 0.5) | −0.0838 | −0.0655 | −0.0556 | 2.0173 | 2.0686 | 2.1449 |

BoltzTraP2 returned 0.0129 eV for the valence band's top and 1.9665 eV for the conduction band's bottom. Their difference is a gap of 1.954 eV, against 1.773 eV in the run that relaxed the cell, which had rVV10 and other settings, and no Hubbard term. The gap is left as it is, with no hybrid's correction.

A series can swing between its points, so 36 further k-points beside the edges were calculated and kept out of the fit:

| k | V1 calculated | V1 fitted | C1 calculated | C1 fitted |
| --- | --- | --- | --- | --- |
| (−0.007, 0.007, 0.232) | 0.0077 | 0.0077 | 1.9928 | 1.9928 |
| (0.019, −0.039, 0.237) | 0.0044 | 0.0047 | 1.9926 | 1.9927 |
| (−0.047, −0.024, 0.298) | 0.0092 | 0.0093 | 1.9936 | 1.9937 |
| (0.038, −0.102, 0.338) | 0.0004 | 0.0009 | 1.9911 | 1.9917 |
| (−0.007, 0.007, 0.482) | 0.0106 | 0.0106 | 1.9922 | 1.9922 |
| (0.019, −0.039, 0.487) | 0.0095 | 0.0096 | 1.9919 | 1.9921 |
| (−0.047, −0.024, −0.452) | 0.0095 | 0.0097 | 1.9935 | 1.9936 |
| (0.038, −0.102, −0.412) | 0.0060 | 0.0068 | 1.9908 | 1.9915 |
| (0.159, 0.257, 0.482) | 0.0070 | 0.0069 | 1.9960 | 1.9958 |
| (0.185, 0.211, 0.487) | 0.0073 | 0.0079 | 1.9985 | 1.9983 |
| (0.12, 0.226, −0.452) | 0.0084 | 0.0087 | 1.9977 | 1.9970 |
| (0.205, 0.148, −0.412) | 0.0069 | 0.0080 | 2.0027 | 2.0019 |
| (0.159, 0.257, −0.268) | 0.0088 | 0.0088 | 1.9962 | 1.9961 |
| (0.185, 0.211, −0.263) | 0.0104 | 0.0108 | 1.9987 | 1.9986 |
| (0.12, 0.226, −0.202) | 0.0054 | 0.0060 | 1.9978 | 1.9972 |
| (0.205, 0.148, −0.162) | 0.0082 | 0.0093 | 2.0030 | 2.0022 |
| (0.326, −0.493, 0.232) | −0.0066 | −0.0069 | 1.9688 | 1.9688 |
| (0.352, 0.461, 0.237) | −0.0004 | 0.0002 | 1.9686 | 1.9688 |
| (0.286, 0.476, 0.298) | −0.0100 | −0.0097 | 1.9710 | 1.9713 |
| (0.371, 0.398, 0.338) | 0.0009 | 0.0024 | 1.9710 | 1.9710 |
| (0.326, −0.493, 0.482) | −0.0051 | −0.0053 | 1.9688 | 1.9688 |
| (0.352, 0.461, 0.487) | 0.0002 | 0.0014 | 1.9688 | 1.9690 |
| (0.286, 0.476, −0.452) | −0.0009 | −0.0007 | 1.9716 | 1.9719 |
| (0.371, 0.398, −0.412) | 0.0054 | 0.0070 | 1.9719 | 1.9720 |
| (0.493, −0.493, −0.018) | 0.0116 | 0.0117 | 1.9675 | 1.9675 |
| (−0.481, 0.461, −0.013) | 0.0111 | 0.0113 | 1.9680 | 1.9679 |
| (0.453, 0.476, 0.048) | 0.0108 | 0.0112 | 1.9676 | 1.9675 |
| (−0.462, 0.398, 0.088) | 0.0080 | 0.0085 | 1.9710 | 1.9701 |
| (0.493, −0.493, 0.232) | 0.0071 | 0.0072 | 1.9671 | 1.9671 |
| (−0.481, 0.461, 0.237) | 0.0069 | 0.0069 | 1.9677 | 1.9675 |
| (0.453, 0.476, 0.298) | 0.0036 | 0.0038 | 1.9669 | 1.9668 |
| (−0.462, 0.398, 0.338) | −0.0007 | −0.0014 | 1.9704 | 1.9695 |
| (0.493, −0.493, 0.482) | 0.0012 | 0.0012 | 1.9667 | 1.9667 |
| (−0.481, 0.461, 0.487) | 0.0002 | 0.0002 | 1.9673 | 1.9670 |
| (0.453, 0.476, −0.452) | 0.0022 | 0.0026 | 1.9671 | 1.9670 |
| (−0.462, 0.398, −0.412) | −0.0044 | −0.0053 | 1.9704 | 1.9695 |

Over all the bands, weighted by how near each level is to its edge, the root mean square miss is 1.1 meV. The series overshoots the calculated edges by 1 meV at most.

#### Valleys and band edges

A valley is a minimum of a band's distance from the gap. Minima with a barrier of under 15 meV between them count as one valley, which is placed at a point of symmetry if it holds one, and its depth is that of its lowest point. These lie within 0.3 eV of their edge. Copies are those that symmetry makes, less any that are joined in that way, and more copies or bands hold more carriers at the same energy. Each band here holds one electron to a cell, since the two spins are counted apart.

| Carriers | k | Depth (eV) | Copies | Bands |
| --- | --- | --- | --- | --- |
| holes | (0.5, 0.5, 0) | 0.000 | 1 | 1 |
| holes | (0.5, 0.5, 0.5) | 0.034 | 1 | 1 |
| holes | (0, 0, 0) | 0.041 | 1 | 1 |
| holes | (0.5, 0.5, 0) | 0.075 | 1 | 1 |
| holes | (0, 0.5, 0) | 0.075 | 1 | 1 |
| holes | (0, 0.5, 0.5) | 0.101 | 1 | 1 |
| holes | (0.5, 0, 0.5) | 0.155 | 1 | 1 |
| holes | (0, 0, 0.5) | 0.171 | 1 | 1 |
| holes | (0, 0, 0) | 0.208 | 1 | 1 |
| holes | (0.5, 0, 0) | 0.261 | 1 | 1 |
| electrons | (0.5, 0.5, 0.5) | 0.000 | 1 | 1 |
| electrons | (0, 0, 0.5) | 0.086 | 1 | 1 |
| electrons | (0, 0, 0.5) | 0.116 | 1 | 1 |
| electrons | (0.5, 0, 0) | 0.216 | 1 | 1 |

The highest valence band is 0.07 eV wide among the calculated points, and the lowest conduction band 0.05 eV.

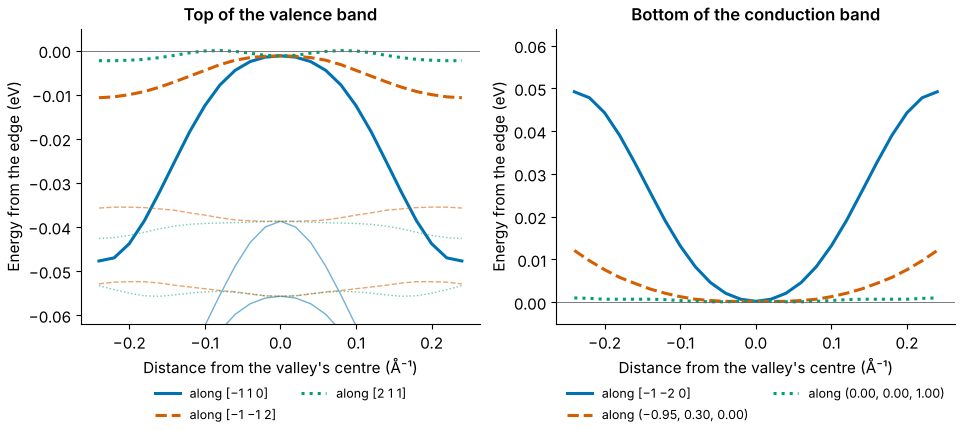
The interpolated bands of ordering F3-4 of AlCrGaAgBr8O (F3) near each edge, in r²SCAN+U, along the three principal axes of that side's conductivity. Thick lines are the band at the edge, and thin ones any of the next three that come into view. The two panels have their own scales.

The band at the holes' edge, in eV from that edge, through k = (0.5, 0.5, 0):

| Distance (Å⁻¹) | Along [−1 1 0] | Along [−1 −1 2] | Along [2 1 1] |
| --- | --- | --- | --- |
| −0.24 | −0.0477 | −0.0107 | −0.0023 |
| −0.22 | −0.0470 | −0.0105 | −0.0023 |
| −0.20 | −0.0438 | −0.0100 | −0.0022 |
| −0.18 | −0.0386 | −0.0093 | −0.0020 |
| −0.16 | −0.0321 | −0.0083 | −0.0016 |
| −0.14 | −0.0252 | −0.0071 | −0.0011 |
| −0.12 | −0.0184 | −0.0058 | −0.0005 |
| −0.10 | −0.0125 | −0.0045 | −0.0001 |
| −0.08 | −0.0078 | −0.0032 | 0.0000 |
| −0.06 | −0.0045 | −0.0022 | −0.0002 |
| −0.04 | −0.0025 | −0.0016 | −0.0006 |
| −0.02 | −0.0015 | −0.0013 | −0.0011 |
| 0.00 | −0.0012 | −0.0012 | −0.0012 |
| 0.02 | −0.0015 | −0.0013 | −0.0011 |
| 0.04 | −0.0025 | −0.0016 | −0.0006 |
| 0.06 | −0.0045 | −0.0022 | −0.0002 |
| 0.08 | −0.0078 | −0.0032 | 0.0000 |
| 0.10 | −0.0125 | −0.0045 | −0.0001 |
| 0.12 | −0.0184 | −0.0058 | −0.0005 |
| 0.14 | −0.0252 | −0.0071 | −0.0011 |
| 0.16 | −0.0321 | −0.0083 | −0.0016 |
| 0.18 | −0.0386 | −0.0093 | −0.0020 |
| 0.20 | −0.0438 | −0.0100 | −0.0022 |
| 0.22 | −0.0470 | −0.0105 | −0.0023 |
| 0.24 | −0.0477 | −0.0107 | −0.0023 |

Its rise is its mean move away from the gap at ±0.04 Å⁻¹, and a parabola has m/mₑ = 3.81 eV Å² × k² over that rise. These masses are the fitted series' at this one point, and the next section's average over all the warm carriers. A rise that is smaller than the fit's miss of 1.1 meV gives only a rough one.

| Along | Rise (meV) | Mass (mₑ) |
| --- | --- | --- |
| [−1 1 0] | 1.30 | 4.7 |
| [−1 −1 2] | 0.40 | 15 |
| [2 1 1] | −0.60 | bends towards the gap |

The band at the electrons' edge, in eV from that edge, through k = (0.5, 0.5, 0.5):

| Distance (Å⁻¹) | Along [−1 −2 0] | Along (−0.95, 0.30, 0.00) | Along (0.00, 0.00, 1.00) |
| --- | --- | --- | --- |
| −0.24 | 0.0492 | 0.0121 | 0.0010 |
| −0.22 | 0.0478 | 0.0097 | 0.0009 |
| −0.20 | 0.0443 | 0.0076 | 0.0007 |
| −0.18 | 0.0390 | 0.0058 | 0.0007 |
| −0.16 | 0.0326 | 0.0044 | 0.0007 |
| −0.14 | 0.0258 | 0.0031 | 0.0007 |
| −0.12 | 0.0191 | 0.0021 | 0.0006 |
| −0.10 | 0.0132 | 0.0013 | 0.0004 |
| −0.08 | 0.0083 | 0.0007 | 0.0002 |
| −0.06 | 0.0046 | 0.0004 | 0.0001 |
| −0.04 | 0.0021 | 0.0002 | 0.0001 |
| −0.02 | 0.0007 | 0.0002 | 0.0002 |
| 0.00 | 0.0002 | 0.0002 | 0.0002 |
| 0.02 | 0.0007 | 0.0002 | 0.0002 |
| 0.04 | 0.0021 | 0.0002 | 0.0001 |
| 0.06 | 0.0046 | 0.0004 | 0.0001 |
| 0.08 | 0.0083 | 0.0007 | 0.0002 |
| 0.10 | 0.0132 | 0.0013 | 0.0004 |
| 0.12 | 0.0191 | 0.0021 | 0.0006 |
| 0.14 | 0.0258 | 0.0031 | 0.0007 |
| 0.16 | 0.0326 | 0.0044 | 0.0007 |
| 0.18 | 0.0390 | 0.0058 | 0.0007 |
| 0.20 | 0.0443 | 0.0076 | 0.0007 |
| 0.22 | 0.0478 | 0.0097 | 0.0009 |
| 0.24 | 0.0492 | 0.0121 | 0.0010 |

Its rises and masses are found in the same way.

| Along | Rise (meV) | Mass (mₑ) |
| --- | --- | --- |
| [−1 −2 0] | 1.90 | 3.2 |
| (−0.95, 0.30, 0.00) | 0.00 | flat |
| (0.00, 0.00, 1.00) | −0.10 | flat |

#### Effective masses

The mass that counts for conduction averages over every valley and band that the carriers occupy. With one time τ between collisions, σ = ne²τ/m, so the calculated σ/τ and n give the tensor 1/m without any knowledge of τ.

For holes at 300 K, BoltzTraP2 returned these densities and conductivities, with σ/τ in 10¹⁶ S/(m s):

| Fermi level into the band (eV) | Holes per cm³ | xx | xy | xz | yy | yz | zz |
| --- | --- | --- | --- | --- | --- | --- | --- |
| −0.270 | 1.32×10¹⁶ | 0.0029 | −0.0041 | −0.0003 | 0.0071 | 0.0000 | 0.0008 |
| −0.250 | 2.86×10¹⁶ | 0.0062 | −0.0088 | −0.0006 | 0.0153 | 0.0000 | 0.0018 |
| −0.230 | 6.20×10¹⁶ | 0.0134 | −0.0191 | −0.0013 | 0.0332 | 0.0001 | 0.0038 |
| −0.210 | 1.34×10¹⁷ | 0.0291 | −0.0414 | −0.0028 | 0.0720 | 0.0001 | 0.0083 |
| −0.190 | 2.91×10¹⁷ | 0.0630 | −0.0897 | −0.0061 | 0.1560 | 0.0003 | 0.0179 |
| −0.170 | 6.31×10¹⁷ | 0.1365 | −0.1943 | −0.0133 | 0.3379 | 0.0006 | 0.0387 |
| −0.150 | 1.37×10¹⁸ | 0.2956 | −0.4208 | −0.0288 | 0.7317 | 0.0012 | 0.0839 |
| −0.130 | 2.96×10¹⁸ | 0.6393 | −0.9101 | −0.0623 | 1.5825 | 0.0026 | 0.1815 |
| −0.110 | 6.39×10¹⁸ | 1.3792 | −1.9633 | −0.1342 | 3.4139 | 0.0054 | 0.3915 |
| −0.090 | 1.38×10¹⁹ | 2.9593 | −4.2114 | −0.2870 | 7.3246 | 0.0104 | 0.8403 |
| −0.070 | 2.94×10¹⁹ | 6.2775 | −8.9279 | −0.6044 | 15.5344 | 0.0166 | 1.7838 |
| −0.050 | 6.19×10¹⁹ | 13.0094 | −18.4772 | −1.2343 | 32.1793 | 0.0107 | 3.7035 |

Between those rows, the 1.0×10¹⁷ holes per cm³ of a net doping of 10¹⁷ have this σ/τ, in the same unit:

```
    0.021638    -0.030808    -0.002112
   -0.030808     0.053564     0.000093
   -0.002112     0.000093     0.006141
```

Dividing by ne²/mₑ = 0.2818, also in that unit, gives 1/m in 1/mₑ:

```
    0.07679    -0.10933    -0.00749
   -0.10933     0.19008     0.00033
   -0.00749     0.00033     0.02179
```

Its principal masses are 3.9 along [−1 1 0], over 30 along [−1 −1 2] and over 30 along [2 1 1]. The conductivity mass of grains side by side is their harmonic mean, 10.4 mₑ. The Fermi level lies 0.218 eV from the edge, inside the gap, where one parabolic band of free electrons would hold 5.54×10¹⁵ per cm³. The density-of-states mass is therefore (1.00×10¹⁷/5.54×10¹⁵)^(2/3) = 6.88 mₑ.

With four different tenths of the k-points left out of the fit, though never the two at the edges, the conductivity mass is 10.93, 10.61, 10.30 and 10.40. Its largest change, 0.53 mₑ, is taken as the error from the sampling.

For electrons at 300 K, BoltzTraP2 returned these densities and conductivities, with σ/τ in 10¹⁶ S/(m s):

| Fermi level into the band (eV) | Electrons per cm³ | xx | xy | xz | yy | yz | zz |
| --- | --- | --- | --- | --- | --- | --- | --- |
| −0.264 | 1.15×10¹⁶ | 0.0010 | 0.0011 | 0.0000 | 0.0041 | 0.0000 | 0.0000 |
| −0.244 | 2.50×10¹⁶ | 0.0023 | 0.0023 | 0.0000 | 0.0089 | 0.0000 | 0.0000 |
| −0.224 | 5.42×10¹⁶ | 0.0049 | 0.0051 | 0.0000 | 0.0192 | 0.0000 | 0.0000 |
| −0.204 | 1.17×10¹⁷ | 0.0106 | 0.0110 | 0.0000 | 0.0416 | 0.0000 | 0.0001 |
| −0.184 | 2.55×10¹⁷ | 0.0229 | 0.0239 | 0.0000 | 0.0902 | 0.0000 | 0.0002 |
| −0.164 | 5.52×10¹⁷ | 0.0497 | 0.0517 | 0.0000 | 0.1954 | 0.0000 | 0.0003 |
| −0.144 | 1.19×10¹⁸ | 0.1074 | 0.1119 | 0.0000 | 0.4227 | 0.0000 | 0.0007 |
| −0.124 | 2.58×10¹⁸ | 0.2320 | 0.2416 | −0.0001 | 0.9124 | −0.0001 | 0.0016 |
| −0.104 | 5.57×10¹⁸ | 0.4985 | 0.5191 | −0.0002 | 1.9603 | −0.0001 | 0.0034 |
| −0.084 | 1.19×10¹⁹ | 1.0606 | 1.1036 | −0.0003 | 4.1687 | −0.0002 | 0.0073 |
| −0.064 | 2.53×10¹⁹ | 2.2103 | 2.2964 | −0.0007 | 8.6778 | −0.0004 | 0.0150 |
| −0.044 | 5.22×10¹⁹ | 4.4193 | 4.5740 | −0.0012 | 17.3022 | −0.0006 | 0.0294 |

Between those rows, the 1.0×10¹⁷ electrons per cm³ of a net doping of 10¹⁷ have this σ/τ, in the same unit:

```
    0.009009     0.009387    -0.000003
    0.009387     0.035445    -0.000002
   -0.000003    -0.000002     0.000062
```

Dividing by ne²/mₑ = 0.2818, also in that unit, gives 1/m in 1/mₑ:

```
    0.03197     0.03331    -0.00001
    0.03331     0.12578    -0.00001
   -0.00001    -0.00001     0.00022
```

Its principal masses are 7.3 along [1 2 0], over 30 along (0.95, −0.30, 0.00) and over 30 along (0.00, 0.00, 1.00). The conductivity mass of grains side by side is their harmonic mean, 19.0 mₑ. The Fermi level lies 0.208 eV from the edge, inside the gap, where one parabolic band of free electrons would hold 8.13×10¹⁵ per cm³. The density-of-states mass is therefore (1.00×10¹⁷/8.13×10¹⁵)^(2/3) = 5.33 mₑ.

With four different tenths of the k-points left out of the fit, though never the two at the edges, the conductivity mass is 19.36, 19.14, 19.15 and 18.75. Its largest change, 0.37 mₑ, is taken as the error from the sampling. BoltzTraP2's four fits and sums, for both carriers, took 13 s on 4 CPUs (AMD EPYC).

Hotter carriers reach further from the edge, where a band is no longer a parabola and other valleys begin:

| Carriers | T (K) | Lightest | Middle | Heaviest | Conductivity mass | Density-of-states mass |
| --- | --- | --- | --- | --- | --- | --- |
| holes | 300 | 3.90 | over 30 | over 30 | 10.4 | 6.88 |
| holes | 600 | 7.31 | over 30 | over 30 | 18.8 | 6.29 |
| holes | 900 | 11.1 | over 30 | over 30 | 27.6 | 5.80 |
| electrons | 300 | 7.33 | over 30 | over 30 | 19.0 | 5.33 |
| electrons | 600 | 13.7 | over 30 | over 30 | over 30 | 3.94 |
| electrons | 900 | 19.1 | over 30 | over 30 | over 30 | 3.29 |

#### The undoped crystal

A band holds carriers as N = 2(m kT/2πħ²)^(3/2) levels at its edge would, with m the density-of-states mass above. Heat then excites nᵢ = √(N_c N_v) exp(−E_g/2kT) of each kind. The gap is 1.954 eV, as these bands have it, and is kept at its value for atoms at rest.

| T (K) | N_c (per cm³) | N_v (per cm³) | E_g/2kT | nᵢ (per cm³) | Fermi level above the valence top (eV) |
| --- | --- | --- | --- | --- | --- |
| 300 | 3.09×10²⁰ | 4.53×10²⁰ | 37.78 | 14600 | 0.982 |
| 600 | 5.56×10²⁰ | 1.12×10²¹ | 18.89 | 4.92×10¹² | 0.995 |
| 900 | 7.80×10²⁰ | 1.82×10²¹ | 12.59 | 4.04×10¹⁵ | 1.010 |

### Ordering F3-6

#### The bands

The cell, in Å, is the one relaxed in r²SCAN+rVV10, with 52 atoms. Tensors below are in its Cartesian frame, directions in square brackets are the nearest short multiples of its vectors, within 8°, and k-points are fractions of its reciprocal vectors.

```
    9.3121     0.0030    -0.0150
    1.5430    13.0371     0.0055
    1.5415     4.1396    12.5623
```

The density was found in r²SCAN+U without spin–orbit coupling, in VASP, with plane waves to 500 eV on a 3×2×2 mesh. rVV10, which serves the forces, is left out. U − J is 2.3 eV on Cr d, as fixed by matching HSE06's moment in this compound. The moments were started parallel, which needn't be the lowest order, and the cell ended with 12.0 μB. That state is kept at every temperature. That parts the two spins' edges by 44 meV for holes and over 1.2 eV for electrons. Once heat disorders the moments both spins would count alike, which can double a band's effective density of states and add up to (k/e) ln 2 to the size of its Seebeck coefficient.

VASP printed these iterations, with the energy, its change and the residuals:

```
       N       E                     dE             d eps       ncg     rms          rms(c)
DAV:   1     0.515527547202E+04    0.51553E+04   -0.19564E+05 10470   0.145E+03
DAV:   2     0.153507517019E+03   -0.50018E+04   -0.47151E+04 12540   0.581E+02
DAV:   3    -0.765454475101E+03   -0.91896E+03   -0.88576E+03 17925   0.344E+02
DAV:   4    -0.860766651616E+03   -0.95312E+02   -0.91928E+02 18165   0.125E+02
DAV:   5    -0.870696797536E+03   -0.99301E+01   -0.95919E+01 18240   0.432E+01
DAV:   6    -0.872343636426E+03   -0.16468E+01   -0.15983E+01 18225   0.142E+01    0.514E+01
DAV:   7    -0.718441488764E+03    0.15390E+03   -0.15123E+02 16350   0.739E+01    0.236E+01
DAV:   8    -0.720764827979E+03   -0.23233E+01   -0.26382E+01 17595   0.237E+01    0.182E+01
DAV:   9    -0.721449780718E+03   -0.68495E+00   -0.67874E+00 17910   0.137E+01    0.113E+01
DAV:  10    -0.721773014441E+03   -0.32323E+00   -0.29560E+00 17250   0.915E+00    0.541E+00
DAV:  11    -0.722073517065E+03   -0.30050E+00   -0.10709E+00 17535   0.475E+00    0.220E+00
DAV:  12    -0.722093126337E+03   -0.19609E-01   -0.18504E-01 17370   0.229E+00    0.211E+00
DAV:  13    -0.722093825259E+03   -0.69892E-03   -0.23569E-02 18030   0.561E-01    0.246E+00
DAV:  14    -0.722091389145E+03    0.24361E-02   -0.20986E-02 17115   0.138E+00    0.246E+00
DAV:  15    -0.722098592752E+03   -0.72036E-02   -0.61464E-02 16455   0.182E+00    0.285E+00
DAV:  16    -0.722101891260E+03   -0.32985E-02   -0.31816E-02 18105   0.820E-01    0.384E+00
DAV:  17    -0.722105137630E+03   -0.32464E-02   -0.16885E-02 17700   0.464E-01    0.529E+00
DAV:  18    -0.722108325472E+03   -0.31878E-02   -0.50163E-03 17220   0.489E-01    0.616E+00
DAV:  19    -0.722106406528E+03    0.19189E-02   -0.14611E-03 16125   0.350E-01    0.533E+00
DAV:  20    -0.722104474886E+03    0.19316E-02   -0.12265E-03 14745   0.220E-01    0.483E+00
DAV:  21    -0.722105403815E+03   -0.92893E-03   -0.50513E-04 11400   0.229E-01    0.511E+00
DAV:  22    -0.722095109409E+03    0.10294E-01   -0.20458E-02 14310   0.137E+00    0.200E+00
DAV:  23    -0.722094706328E+03    0.40308E-03   -0.24770E-02 17610   0.560E-01    0.126E+00
DAV:  24    -0.722094876257E+03   -0.16993E-03   -0.23524E-03 15840   0.181E-01    0.152E+00
DAV:  25    -0.722094744605E+03    0.13165E-03   -0.67583E-04 10485   0.994E-02    0.144E+00
DAV:  26    -0.722094389055E+03    0.35555E-03   -0.44613E-04  9690   0.788E-02    0.125E+00
DAV:  27    -0.722092171708E+03    0.22173E-02   -0.26966E-03 16395   0.382E-01    0.353E-01
DAV:  28    -0.722092014356E+03    0.15735E-03   -0.23806E-03 16995   0.234E-01    0.698E-01
DAV:  29    -0.722092083609E+03   -0.69253E-04   -0.19558E-04  9360   0.758E-02    0.548E-01
DAV:  30    -0.722092446658E+03   -0.36305E-03   -0.18802E-04  9255   0.151E-01    0.896E-02
DAV:  31    -0.722092838849E+03   -0.39219E-03   -0.11463E-03 14715   0.187E-01    0.303E-01
DAV:  32    -0.722092609927E+03    0.22892E-03   -0.12673E-04  7845   0.854E-02    0.110E-01
DAV:  33    -0.722092395589E+03    0.21434E-03   -0.57094E-05  7800   0.587E-02    0.746E-02
DAV:  34    -0.722092379228E+03    0.16360E-04   -0.36672E-05  7800   0.687E-02    0.841E-02
DAV:  35    -0.722092514480E+03   -0.13525E-03   -0.24938E-05  7800   0.472E-02    0.361E-02
DAV:  36    -0.722092595924E+03   -0.81445E-04   -0.18895E-05  7800   0.466E-02    0.107E-01
DAV:  37    -0.722092557187E+03    0.38737E-04   -0.14540E-05  7800   0.322E-02    0.744E-02
DAV:  38    -0.722092476270E+03    0.80917E-04   -0.12329E-05  7800   0.374E-02    0.673E-03
DAV:  39    -0.722092436904E+03    0.39366E-04   -0.12112E-05  7800   0.302E-02    0.300E-02
DAV:  40    -0.722092442933E+03   -0.60288E-05   -0.97922E-06  7725   0.297E-02
   1 F= -.72209244E+03 E0= -.72209244E+03  d E =-.251965E-23  mag=    12.0000
```

Transport needs the bands' slopes within a few kT of each edge, which a uniform mesh smooths over where a valley is narrow. So the levels were found on a 6×4×4 mesh. No band bends sharply enough near an edge to need a finer spacing there. The mesh has 52 distinct k-points. 69 valence and 8 conduction levels come within 1.2 eV of the edges, and BoltzTraP2 fitted each by a Fourier series that reaches 102 Å in real space. The density, the levels and the fit took 9579 s on 60 CPUs (AMD EPYC).

These are the levels in eV that VASP returned at those k-points, beginning with the nearest to either edge. V1 is the highest valence level and C1 the lowest conduction level.

| k | V3 | V2 | V1 | C1 | C2 | C3 |
| --- | --- | --- | --- | --- | --- | --- |
| (0.5, 0.5, 0.5) | −0.0521 | −0.0347 | −0.0071 | 1.9663 | 2.1002 | 2.1245 |
| (0.5, 0.5, 0.25) | −0.0532 | −0.0359 | −0.0013 | 1.9666 | 2.1000 | 2.1260 |
| (0.5, 0.5, 0) | −0.0544 | −0.0370 | 0.0040 | 1.9669 | 2.0999 | 2.1275 |
| (0, 0, 0.5) | −0.0438 | −0.0408 | 0.0025 | 1.9969 | 2.0526 | 2.0811 |
| (0.167, 0.25, −0.25) | −0.0482 | −0.0406 | 0.0014 | 2.0161 | 2.0422 | 2.1283 |
| (0.333, 0.5, 0.25) | −0.0614 | −0.0418 | −0.0132 | 1.9703 | 2.1075 | 2.1140 |
| (0.333, 0.5, 0.5) | −0.0546 | −0.0405 | −0.0115 | 1.9704 | 2.1063 | 2.1145 |
| (0.333, 0.5, −0.25) | −0.0528 | −0.0426 | −0.0002 | 1.9716 | 2.1075 | 2.1142 |
| (0.167, 0.25, 0.5) | −0.0456 | −0.0388 | −0.0006 | 2.0158 | 2.0421 | 2.1250 |
| (0.333, 0.5, 0) | −0.0609 | −0.0448 | −0.0014 | 1.9715 | 2.1086 | 2.1137 |
| (0.333, 0.25, −0.25) | −0.0557 | −0.0432 | −0.0008 | 1.9969 | 2.0837 | 2.1547 |
| (0, 0, 0.25) | −0.0432 | −0.0387 | −0.0027 | 1.9977 | 2.0526 | 2.0816 |
| (0.333, 0.25, 0) | −0.0482 | −0.0390 | −0.0029 | 1.9963 | 2.0845 | 2.1544 |
| (0, 0, 0) | −0.0404 | −0.0381 | −0.0065 | 1.9987 | 2.0525 | 2.0821 |
| (0.5, 0.25, 0) | −0.0574 | −0.0545 | −0.0070 | 1.9885 | 2.1007 | 2.1225 |
| (0.167, 0, −0.25) | −0.0501 | −0.0483 | −0.0071 | 2.0089 | 2.0506 | 2.0896 |
| (0.167, 0.25, 0) | −0.0476 | −0.0375 | −0.0076 | 2.0157 | 2.0430 | 2.1274 |
| (0.167, 0.25, 0.25) | −0.0449 | −0.0371 | −0.0087 | 2.0153 | 2.0428 | 2.1239 |
| (0.333, 0.25, 0.5) | −0.0575 | −0.0410 | −0.0089 | 1.9960 | 2.0827 | 2.1529 |
| (0.167, 0, 0.5) | −0.0615 | −0.0493 | −0.0107 | 2.0083 | 2.0504 | 2.0883 |
| (0.333, 0.25, 0.25) | −0.0500 | −0.0369 | −0.0110 | 1.9954 | 2.0834 | 2.1526 |
| (0.5, 0.25, −0.25) | −0.0672 | −0.0609 | −0.0129 | 1.9887 | 2.0998 | 2.1225 |
| (0.333, −0.25, 0.5) | −0.0774 | −0.0633 | −0.0542 | 1.9845 | 2.0904 | 2.0951 |
| (0.167, 0, 0) | −0.0488 | −0.0460 | −0.0138 | 2.0102 | 2.0507 | 2.0892 |
| (0, 0.25, 0.5) | −0.0602 | −0.0519 | −0.0139 | 2.0040 | 2.0434 | 2.1068 |
| (0.333, −0.25, 0.25) | −0.0888 | −0.0830 | −0.0424 | 1.9853 | 2.0915 | 2.0947 |
| (0.167, −0.25, 0.5) | −0.0797 | −0.0796 | −0.0388 | 1.9855 | 2.0702 | 2.0942 |
| (0.333, −0.25, −0.25) | −0.0799 | −0.0535 | −0.0337 | 1.9855 | 2.0913 | 2.0954 |
| (0.333, −0.25, 0) | −0.0814 | −0.0738 | −0.0262 | 1.9862 | 2.0924 | 2.0950 |
| (0.167, −0.25, 0.25) | −0.0854 | −0.0782 | −0.0553 | 1.9865 | 2.0709 | 2.0938 |
| (0.167, −0.25, −0.25) | −0.0695 | −0.0683 | −0.0384 | 1.9866 | 2.0705 | 2.0948 |
| (0.167, −0.25, 0) | −0.0781 | −0.0684 | −0.0569 | 1.9877 | 2.0711 | 2.0944 |
| (0.5, 0.25, 0.25) | −0.0609 | −0.0525 | −0.0196 | 1.9877 | 2.0995 | 2.1230 |
| (0.5, 0.25, 0.5) | −0.0761 | −0.0544 | −0.0275 | 1.9879 | 2.0986 | 2.1230 |
| (0.167, 0.5, 0.25) | −0.0788 | −0.0600 | −0.0424 | 1.9883 | 2.0671 | 2.1444 |
| (0.167, 0.5, 0.5) | −0.0709 | −0.0599 | −0.0285 | 1.9883 | 2.0664 | 2.1446 |
| (0.167, 0.5, 0) | −0.0836 | −0.0620 | −0.0307 | 1.9892 | 2.0671 | 2.1443 |
| (0.167, 0.5, −0.25) | −0.0747 | −0.0590 | −0.0200 | 1.9893 | 2.0664 | 2.1445 |
| (0.167, 0, 0.25) | −0.0602 | −0.0453 | −0.0195 | 2.0096 | 2.0505 | 2.0879 |
| (0, 0.25, 0.25) | −0.0545 | −0.0541 | −0.0196 | 2.0048 | 2.0431 | 2.1067 |
| (0.333, 0, −0.25) | −0.0721 | −0.0603 | −0.0213 | 2.0307 | 2.0471 | 2.1167 |
| (0, 0.25, −0.25) | −0.0715 | −0.0528 | −0.0216 | 2.0044 | 2.0436 | 2.1084 |
| (0.333, 0, 0) | −0.0684 | −0.0612 | −0.0274 | 2.0317 | 2.0471 | 2.1165 |
| (0, 0.25, 0) | −0.0633 | −0.0523 | −0.0300 | 2.0052 | 2.0433 | 2.1083 |
| (0.333, 0, 0.5) | −0.0847 | −0.0718 | −0.0348 | 2.0300 | 2.0463 | 2.1163 |
| (0.5, 0, 0) | −0.0780 | −0.0414 | −0.0406 | 2.0427 | 2.0430 | 2.1675 |
| (0.5, 0, 0.25) | −0.0803 | −0.0660 | −0.0413 | 2.0418 | 2.0428 | 2.1676 |
| (0.333, 0, 0.25) | −0.0769 | −0.0648 | −0.0449 | 2.0310 | 2.0464 | 2.1160 |
| (0, 0.5, 0.25) | −0.0821 | −0.0747 | −0.0595 | 2.0224 | 2.0235 | 2.1709 |
| (0, 0.5, 0.5) | −0.0854 | −0.0594 | −0.0585 | 2.0225 | 2.0233 | 2.1713 |
| (0, 0.5, 0) | −0.0864 | −0.0750 | −0.0743 | 2.0226 | 2.0234 | 2.1733 |
| (0.5, 0, 0.5) | −0.0913 | −0.0672 | −0.0667 | 2.0416 | 2.0420 | 2.1681 |

BoltzTraP2 returned 0.0050 eV for the valence band's top and 1.9659 eV for the conduction band's bottom. Their difference is a gap of 1.961 eV, against 1.783 eV in the run that relaxed the cell, which had rVV10 and other settings, and no Hubbard term. The gap is left as it is, with no hybrid's correction.

A series can swing between its points, so 36 further k-points beside the edges were calculated and kept out of the fit:

| k | V1 calculated | V1 fitted | C1 calculated | C1 fitted |
| --- | --- | --- | --- | --- |
| (−0.007, 0.007, 0.482) | 0.0024 | 0.0024 | 1.9969 | 1.9969 |
| (0.019, −0.039, 0.487) | 0.0013 | 0.0015 | 1.9966 | 1.9967 |
| (−0.047, −0.024, −0.452) | 0.0012 | 0.0014 | 1.9989 | 1.9991 |
| (0.038, −0.102, −0.412) | −0.0033 | −0.0023 | 1.9958 | 1.9959 |
| (0.159, 0.257, 0.482) | −0.0015 | −0.0016 | 2.0158 | 2.0156 |
| (0.185, 0.211, 0.487) | −0.0011 | −0.0005 | 2.0188 | 2.0168 |
| (0.12, 0.226, −0.452) | 0.0004 | 0.0008 | 2.0262 | 2.0156 |
| (0.205, 0.148, −0.412) | −0.0014 | −0.0003 | 2.0266 | 2.0177 |
| (0.159, 0.257, −0.268) | 0.0011 | 0.0011 | 2.0162 | 2.0159 |
| (0.185, 0.211, −0.263) | 0.0023 | 0.0025 | 2.0192 | 2.0171 |
| (0.12, 0.226, −0.202) | −0.0029 | −0.0023 | 2.0263 | 2.0158 |
| (0.205, 0.148, −0.162) | −0.0014 | −0.0005 | 2.0268 | 2.0181 |
| (0.326, −0.493, 0.232) | −0.0140 | −0.0142 | 1.9707 | 1.9703 |
| (0.352, 0.461, 0.237) | −0.0084 | −0.0076 | 1.9705 | 1.9712 |
| (0.286, 0.476, 0.298) | −0.0182 | −0.0180 | 1.9746 | 1.9745 |
| (0.371, 0.398, 0.338) | −0.0077 | −0.0060 | 1.9734 | 1.9733 |
| (0.326, −0.493, 0.482) | −0.0135 | −0.0138 | 1.9706 | 1.9703 |
| (0.352, 0.461, 0.487) | −0.0082 | −0.0069 | 1.9707 | 1.9714 |
| (0.286, 0.476, −0.452) | −0.0091 | −0.0085 | 1.9751 | 1.9751 |
| (0.371, 0.398, −0.412) | −0.0028 | −0.0011 | 1.9743 | 1.9743 |
| (0.326, −0.493, −0.268) | −0.0015 | −0.0017 | 1.9718 | 1.9715 |
| (0.352, 0.461, −0.263) | 0.0016 | 0.0024 | 1.9718 | 1.9726 |
| (0.286, 0.476, −0.202) | −0.0004 | 0.0003 | 1.9761 | 1.9763 |
| (0.371, 0.398, −0.162) | 0.0039 | 0.0048 | 1.9749 | 1.9750 |
| (0.493, −0.493, −0.018) | 0.0040 | 0.0040 | 1.9669 | 1.9669 |
| (−0.481, 0.461, −0.013) | 0.0036 | 0.0038 | 1.9674 | 1.9670 |
| (0.453, 0.476, 0.048) | 0.0031 | 0.0035 | 1.9674 | 1.9672 |
| (−0.462, 0.398, 0.088) | 0.0008 | 0.0014 | 1.9705 | 1.9682 |
| (0.493, −0.493, 0.232) | −0.0009 | −0.0008 | 1.9666 | 1.9666 |
| (−0.481, 0.461, 0.237) | −0.0012 | −0.0012 | 1.9672 | 1.9667 |
| (0.453, 0.476, 0.298) | −0.0046 | −0.0044 | 1.9668 | 1.9666 |
| (−0.462, 0.398, 0.338) | −0.0089 | −0.0096 | 1.9700 | 1.9676 |
| (0.493, −0.493, 0.482) | −0.0071 | −0.0071 | 1.9663 | 1.9663 |
| (−0.481, 0.461, 0.487) | −0.0081 | −0.0082 | 1.9668 | 1.9664 |
| (0.453, 0.476, −0.452) | −0.0062 | −0.0057 | 1.9670 | 1.9667 |
| (−0.462, 0.398, −0.412) | −0.0124 | −0.0133 | 1.9699 | 1.9677 |

Over all the bands, weighted by how near each level is to its edge, the root mean square miss is 2.1 meV. The series overshoots the calculated edges by 1 meV at most.

#### Valleys and band edges

A valley is a minimum of a band's distance from the gap. Minima with a barrier of under 15 meV between them count as one valley, which is placed at a point of symmetry if it holds one, and its depth is that of its lowest point. These lie within 0.3 eV of their edge. Copies are those that symmetry makes, less any that are joined in that way, and more copies or bands hold more carriers at the same energy. Each band here holds one electron to a cell, since the two spins are counted apart.

| Carriers | k | Depth (eV) | Copies | Bands |
| --- | --- | --- | --- | --- |
| holes | (0.5, 0.5, 0) | 0.000 | 1 | 1 |
| holes | (0.5, 0.5, 0.5) | 0.037 | 1 | 1 |
| holes | (0, 0, 0) | 0.044 | 1 | 1 |
| holes | (0.312, −0.056, 0.028) | 0.072 | 1 | 1 |
| holes | (0.5, 0.5, 0) | 0.073 | 1 | 1 |
| holes | (0, 0.5, 0.5) | 0.091 | 1 | 1 |
| holes | (0.5, −0.278, −0.278) | 0.107 | 1 | 1 |
| holes | (0.5, 0, 0.5) | 0.142 | 1 | 1 |
| holes | (0, 0, 0.5) | 0.168 | 1 | 1 |
| holes | (0, 0, 0) | 0.203 | 1 | 1 |
| electrons | (0.5, 0.5, 0.5) | 0.000 | 1 | 1 |
| electrons | (0, 0.5, 0.5) | 0.057 | 1 | 1 |
| electrons | (0, 0, 0.5) | 0.114 | 1 | 1 |

The highest valence band is 0.08 eV wide among the calculated points, and the lowest conduction band 0.08 eV.

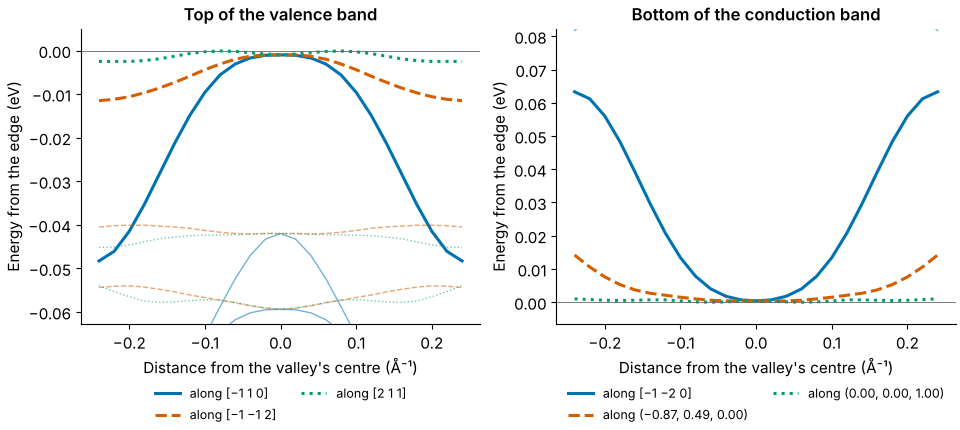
The interpolated bands of ordering F3-6 of AlCrGaAgBr8O (F3) near each edge, in r²SCAN+U, along the three principal axes of that side's conductivity. Thick lines are the band at the edge, and thin ones any of the next three that come into view. The two panels have their own scales.

The band at the holes' edge, in eV from that edge, through k = (0.5, 0.5, 0):

| Distance (Å⁻¹) | Along [−1 1 0] | Along [−1 −1 2] | Along [2 1 1] |
| --- | --- | --- | --- |
| −0.24 | −0.0483 | −0.0115 | −0.0025 |
| −0.22 | −0.0461 | −0.0112 | −0.0025 |
| −0.20 | −0.0415 | −0.0106 | −0.0025 |
| −0.18 | −0.0353 | −0.0097 | −0.0023 |
| −0.16 | −0.0283 | −0.0086 | −0.0019 |
| −0.14 | −0.0213 | −0.0073 | −0.0013 |
| −0.12 | −0.0149 | −0.0059 | −0.0007 |
| −0.10 | −0.0096 | −0.0044 | −0.0003 |
| −0.08 | −0.0056 | −0.0031 | −0.0001 |
| −0.06 | −0.0031 | −0.0020 | −0.0002 |
| −0.04 | −0.0017 | −0.0013 | −0.0005 |
| −0.02 | −0.0011 | −0.0010 | −0.0008 |
| 0.00 | −0.0010 | −0.0010 | −0.0010 |
| 0.02 | −0.0011 | −0.0010 | −0.0008 |
| 0.04 | −0.0017 | −0.0013 | −0.0005 |
| 0.06 | −0.0031 | −0.0020 | −0.0002 |
| 0.08 | −0.0056 | −0.0031 | −0.0001 |
| 0.10 | −0.0096 | −0.0044 | −0.0003 |
| 0.12 | −0.0149 | −0.0059 | −0.0007 |
| 0.14 | −0.0213 | −0.0073 | −0.0013 |
| 0.16 | −0.0283 | −0.0086 | −0.0019 |
| 0.18 | −0.0353 | −0.0097 | −0.0023 |
| 0.20 | −0.0415 | −0.0106 | −0.0025 |
| 0.22 | −0.0461 | −0.0112 | −0.0025 |
| 0.24 | −0.0483 | −0.0115 | −0.0025 |

Its rise is its mean move away from the gap at ±0.04 Å⁻¹, and a parabola has m/mₑ = 3.81 eV Å² × k² over that rise. These masses are the fitted series' at this one point, and the next section's average over all the warm carriers. A rise that is smaller than the fit's miss of 2.1 meV gives only a rough one.

| Along | Rise (meV) | Mass (mₑ) |
| --- | --- | --- |
| [−1 1 0] | 0.70 | 8.7 |
| [−1 −1 2] | 0.30 | 20 |
| [2 1 1] | −0.50 | bends towards the gap |

The band at the electrons' edge, in eV from that edge, through k = (0.5, 0.5, 0.5):

| Distance (Å⁻¹) | Along [−1 −2 0] | Along (−0.87, 0.49, 0.00) | Along (0.00, 0.00, 1.00) |
| --- | --- | --- | --- |
| −0.24 | 0.0633 | 0.0142 | 0.0010 |
| −0.22 | 0.0612 | 0.0106 | 0.0008 |
| −0.20 | 0.0560 | 0.0076 | 0.0006 |
| −0.18 | 0.0483 | 0.0053 | 0.0005 |
| −0.16 | 0.0391 | 0.0037 | 0.0006 |
| −0.14 | 0.0296 | 0.0027 | 0.0007 |
| −0.12 | 0.0208 | 0.0021 | 0.0007 |
| −0.10 | 0.0134 | 0.0015 | 0.0004 |
| −0.08 | 0.0078 | 0.0010 | 0.0001 |
| −0.06 | 0.0040 | 0.0006 | 0.0000 |
| −0.04 | 0.0018 | 0.0004 | 0.0001 |
| −0.02 | 0.0007 | 0.0004 | 0.0003 |
| 0.00 | 0.0004 | 0.0004 | 0.0004 |
| 0.02 | 0.0007 | 0.0004 | 0.0003 |
| 0.04 | 0.0018 | 0.0004 | 0.0001 |
| 0.06 | 0.0040 | 0.0006 | 0.0000 |
| 0.08 | 0.0078 | 0.0010 | 0.0001 |
| 0.10 | 0.0134 | 0.0015 | 0.0004 |
| 0.12 | 0.0208 | 0.0021 | 0.0007 |
| 0.14 | 0.0296 | 0.0027 | 0.0007 |
| 0.16 | 0.0391 | 0.0037 | 0.0006 |
| 0.18 | 0.0483 | 0.0053 | 0.0005 |
| 0.20 | 0.0560 | 0.0076 | 0.0006 |
| 0.22 | 0.0612 | 0.0106 | 0.0008 |
| 0.24 | 0.0633 | 0.0142 | 0.0010 |

Its rises and masses are found in the same way. A rise that is smaller than the fit's miss gives only a rough mass.

| Along | Rise (meV) | Mass (mₑ) |
| --- | --- | --- |
| [−1 −2 0] | 1.40 | 4.4 |
| (−0.87, 0.49, 0.00) | 0.00 | flat |
| (0.00, 0.00, 1.00) | −0.30 | bends towards the gap |

#### Effective masses

The mass that counts for conduction averages over every valley and band that the carriers occupy. With one time τ between collisions, σ = ne²τ/m, so the calculated σ/τ and n give the tensor 1/m without any knowledge of τ.

For holes at 300 K, BoltzTraP2 returned these densities and conductivities, with σ/τ in 10¹⁶ S/(m s):

| Fermi level into the band (eV) | Holes per cm³ | xx | xy | xz | yy | yz | zz |
| --- | --- | --- | --- | --- | --- | --- | --- |
| −0.270 | 1.28×10¹⁶ | 0.0029 | −0.0039 | −0.0004 | 0.0067 | 0.0001 | 0.0009 |
| −0.250 | 2.77×10¹⁶ | 0.0063 | −0.0084 | −0.0008 | 0.0145 | 0.0001 | 0.0020 |
| −0.230 | 6.01×10¹⁶ | 0.0137 | −0.0181 | −0.0017 | 0.0315 | 0.0003 | 0.0044 |
| −0.210 | 1.30×10¹⁷ | 0.0296 | −0.0393 | −0.0037 | 0.0683 | 0.0007 | 0.0096 |
| −0.190 | 2.82×10¹⁷ | 0.0642 | −0.0852 | −0.0080 | 0.1481 | 0.0015 | 0.0208 |
| −0.170 | 6.12×10¹⁷ | 0.1390 | −0.1846 | −0.0174 | 0.3209 | 0.0033 | 0.0451 |
| −0.150 | 1.33×10¹⁸ | 0.3010 | −0.3997 | −0.0376 | 0.6949 | 0.0071 | 0.0976 |
| −0.130 | 2.87×10¹⁸ | 0.6512 | −0.8646 | −0.0812 | 1.5030 | 0.0153 | 0.2110 |
| −0.110 | 6.20×10¹⁸ | 1.4052 | −1.8653 | −0.1750 | 3.2430 | 0.0328 | 0.4552 |
| −0.090 | 1.34×10¹⁹ | 3.0167 | −4.0026 | −0.3744 | 6.9601 | 0.0694 | 0.9766 |
| −0.070 | 2.85×10¹⁹ | 6.4062 | −8.4913 | −0.7893 | 14.7716 | 0.1430 | 2.0713 |
| −0.050 | 6.01×10¹⁹ | 13.3064 | −17.5990 | −1.6155 | 30.6425 | 0.2779 | 4.2931 |

Between those rows, the 1.0×10¹⁷ holes per cm³ of a net doping of 10¹⁷ have this σ/τ, in the same unit:

```
    0.022719    -0.030169    -0.002838
   -0.030169     0.052442     0.000536
   -0.002838     0.000536     0.007363
```

Dividing by ne²/mₑ = 0.2818, also in that unit, gives 1/m in 1/mₑ:

```
    0.08062    -0.10706    -0.01007
   -0.10706     0.18610     0.00190
   -0.01007     0.00190     0.02613
```

Its principal masses are 4.0 along [−1 1 0], over 30 along [−1 −1 2] and over 30 along [2 1 1]. The conductivity mass of grains side by side is their harmonic mean, 10.2 mₑ. The Fermi level lies 0.217 eV from the edge, inside the gap, where one parabolic band of free electrons would hold 5.71×10¹⁵ per cm³. The density-of-states mass is therefore (1.00×10¹⁷/5.71×10¹⁵)^(2/3) = 6.74 mₑ.

With four different tenths of the k-points left out of the fit, though never the two at the edges, the conductivity mass is 10.74, 10.47, 10.18 and 10.23. Its largest change, 0.50 mₑ, is taken as the error from the sampling.

For electrons at 300 K, BoltzTraP2 returned these densities and conductivities, with σ/τ in 10¹⁶ S/(m s):

| Fermi level into the band (eV) | Electrons per cm³ | xx | xy | xz | yy | yz | zz |
| --- | --- | --- | --- | --- | --- | --- | --- |
| −0.261 | 1.05×10¹⁶ | 0.0036 | 0.0031 | 0.0000 | 0.0075 | 0.0000 | 0.0000 |
| −0.241 | 2.28×10¹⁶ | 0.0079 | 0.0067 | 0.0000 | 0.0163 | 0.0000 | 0.0000 |
| −0.221 | 4.94×10¹⁶ | 0.0171 | 0.0146 | 0.0000 | 0.0353 | 0.0000 | 0.0000 |
| −0.201 | 1.07×10¹⁷ | 0.0371 | 0.0317 | 0.0000 | 0.0765 | 0.0000 | 0.0001 |
| −0.181 | 2.32×10¹⁷ | 0.0804 | 0.0687 | −0.0001 | 0.1658 | 0.0000 | 0.0002 |
| −0.161 | 5.03×10¹⁷ | 0.1742 | 0.1487 | −0.0002 | 0.3590 | 0.0000 | 0.0005 |
| −0.141 | 1.09×10¹⁸ | 0.3770 | 0.3219 | −0.0005 | 0.7769 | −0.0001 | 0.0011 |
| −0.121 | 2.35×10¹⁸ | 0.8145 | 0.6953 | −0.0010 | 1.6779 | −0.0002 | 0.0023 |
| −0.101 | 5.08×10¹⁸ | 1.7533 | 1.4959 | −0.0021 | 3.6084 | −0.0004 | 0.0049 |
| −0.081 | 1.09×10¹⁹ | 3.7447 | 3.1913 | −0.0045 | 7.6903 | −0.0009 | 0.0103 |
| −0.061 | 2.30×10¹⁹ | 7.8672 | 6.6885 | −0.0095 | 16.0845 | −0.0018 | 0.0214 |
| −0.041 | 4.75×10¹⁹ | 15.9934 | 13.5289 | −0.0191 | 32.4017 | −0.0035 | 0.0423 |
| −0.021 | 9.38×10¹⁹ | 30.5982 | 25.6188 | −0.0360 | 60.9092 | −0.0058 | 0.0771 |

Between those rows, the 1.0×10¹⁷ electrons per cm³ of a net doping of 10¹⁷ have this σ/τ, in the same unit:

```
    0.034642     0.029584    -0.000042
    0.029584     0.071423    -0.000009
   -0.000042    -0.000009     0.000097
```

Dividing by ne²/mₑ = 0.2818, also in that unit, gives 1/m in 1/mₑ:

```
    0.12293     0.10499    -0.00015
    0.10499     0.25346    -0.00003
   -0.00015    -0.00003     0.00034
```

Its principal masses are 3.2 along [1 2 0], 15 along (0.87, −0.49, 0.00) and over 30 along (0.00, 0.00, 1.00). The conductivity mass of grains side by side is their harmonic mean, 7.96 mₑ. The Fermi level lies 0.203 eV from the edge, inside the gap, where one parabolic band of free electrons would hold 9.86×10¹⁵ per cm³. The density-of-states mass is therefore (1.00×10¹⁷/9.86×10¹⁵)^(2/3) = 4.69 mₑ.

With four different tenths of the k-points left out of the fit, though never the two at the edges, the conductivity mass is 8.301, 7.979, 8.050 and 7.866. Its largest change, 0.34 mₑ, is taken as the error from the sampling. BoltzTraP2's four fits and sums, for both carriers, took 28 s on 4 CPUs (AMD EPYC).

Hotter carriers reach further from the edge, where a band is no longer a parabola and other valleys begin:

| Carriers | T (K) | Lightest | Middle | Heaviest | Conductivity mass | Density-of-states mass |
| --- | --- | --- | --- | --- | --- | --- |
| holes | 300 | 3.95 | over 30 | over 30 | 10.2 | 6.74 |
| holes | 600 | 7.40 | over 30 | over 30 | 18.3 | 6.30 |
| holes | 900 | 11.1 | over 30 | over 30 | 26.5 | 5.84 |
| electrons | 300 | 3.21 | 15.5 | over 30 | 7.96 | 4.69 |
| electrons | 600 | 5.27 | 22.5 | over 30 | 12.8 | 3.73 |
| electrons | 900 | 7.11 | 29.5 | over 30 | 17.2 | 3.20 |

#### The undoped crystal

A band holds carriers as N = 2(m kT/2πħ²)^(3/2) levels at its edge would, with m the density-of-states mass above. Heat then excites nᵢ = √(N_c N_v) exp(−E_g/2kT) of each kind. The gap is 1.961 eV, as these bands have it, and is kept at its value for atoms at rest.

| T (K) | N_c (per cm³) | N_v (per cm³) | E_g/2kT | nᵢ (per cm³) | Fermi level above the valence top (eV) |
| --- | --- | --- | --- | --- | --- |
| 300 | 2.55×10²⁰ | 4.39×10²⁰ | 37.93 | 11300 | 0.988 |
| 600 | 5.12×10²⁰ | 1.12×10²¹ | 18.96 | 4.41×10¹² | 1.001 |
| 900 | 7.47×10²⁰ | 1.84×10²¹ | 12.64 | 3.79×10¹⁵ | 1.015 |

### The polymorph's means

Each ordering counts by the share that it stands for at 300 K, among those that have the value.

| Ordering | Share | Holes' mass | Electrons' mass |
| --- | --- | --- | --- |
| F3-1 | 0.056 | 8.11 | 7.83 |
| F3-4 | 0.440 | 10.4 | 19.0 |
| F3-6 | 0.416 | 10.2 | 7.96 |
| Mean | 0.911 | 10.2 | 13.3 |

#### Limits

A mass's error bar is its largest change when a tenth of the k-points is left out of the fit. That covers the sampling alone, and not the functional or the model. Two of the holes' bands meet within 0.1 eV of the edge. The series rounds such a crossing, which can move the mass by more than its error bar. Spin–orbit coupling is left out of F3-1, F3-4 and F3-6, though heavy elements make up much of a band edge in the run that relaxed the cell, so that side's mass is uncertain. U − J is 2.3 eV on Cr d, as fixed by matching HSE06's moment in this compound. For F3-1: The moments were started parallel, as in the lowest of the calculated orders that fit this cell, and the cell ended with 6.0 μB. That state is kept at every temperature. That parts the two spins' edges by 36 meV for holes and over 1.2 eV for electrons. For F3-4: The moments were started parallel, which needn't be the lowest order, and the cell ended with 12.0 μB. That state is kept at every temperature. That parts the two spins' edges by 41 meV for holes and over 1.2 eV for electrons. For F3-6: The moments were started parallel, which needn't be the lowest order, and the cell ended with 12.0 μB. That state is kept at every temperature. That parts the two spins' edges by 44 meV for holes and over 1.2 eV for electrons. Once heat disorders the moments both spins would count alike, which can double a band's effective density of states and add up to (k/e) ln 2 to the size of its Seebeck coefficient. Any open shell's filling is the one in which the run settled, and wasn't compared with others. No Boltzmann mobility is given. Moments that heat has disordered would scatter the carriers and change their bands, which this calculation leaves out. Whether the crystal can be doped is a question for its defects.

## Thermoelectric transport

The bands are VASP's, in r²SCAN, with a Hubbard U where the polymorph has one.

### Thermoelectric transport in AlCrGaAgBr8O (F3)

The values are means over the orderings F3-1 (6%), F3-4 (44%) and F3-6 (42%), by the shares that they stand for at 300 K. The other 9% of the polymorph is left out, and may differ. Each is treated as a perfect crystal, so the scattering by disorder among them is left out. The bands, and any rates of scattering, are those of the calculation of the carriers.

### Ordering F3-1

#### From the bands alone

The Seebeck coefficient S is the mean entropy that a carrier takes with it, over its charge. It depends on how the time between collisions changes with energy, and not on its size, so with few carriers, all of one kind, the bands nearly settle it. Rigid bands are filled to each doping. Two simple models show how much it hangs on the scattering: one time for all carriers, and a rate in proportion to the density of states, as sound waves give. σ/τ is the conductivity for each second of that one time. A mean S is tr(σS)/tr σ, in which each direction counts by its conductivity, so off-diagonal terms can put it outside the three entries shown. The second model's rate can turn the sign of S, which is that model's doing and no prediction. Where heat excites about as many carriers as the doping gives, electrons and holes cancel in S, which then hangs on the gap and on the ratio of their times.

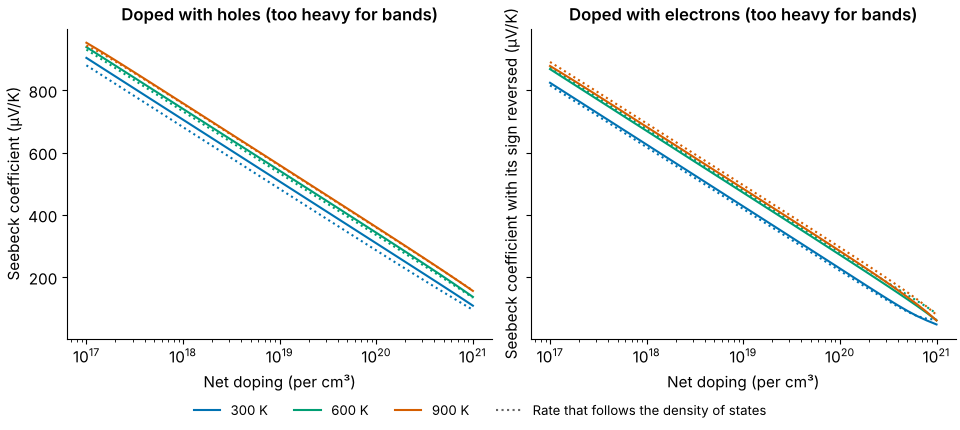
The Seebeck coefficient of ordering F3-1 of AlCrGaAgBr8O (F3) from its bands alone, for grains side by side. Solid lines give every carrier the same time between collisions, and dotted ones a rate of scattering in proportion to the density of states. Where the carriers are too heavy for bands, the values are only formal.

With holes, which are too heavy for band transport, so that these are formal values, BoltzTraP2's sums give the following, with S in μV/K:

| T (K) | Net doping per cm³ | Fermi level into the band (eV) | S xx | S yy | S zz | Mean S | Mean S in the second model | σ/τ (S/(m s)) |
| --- | --- | --- | --- | --- | --- | --- | --- | --- |
| 300 | 10¹⁷ | −0.221 | +903 | +918 | +901 | +904 | +880 | 3.47×10¹⁴ |
| 300 | 3×10¹⁷ | −0.192 | +809 | +824 | +807 | +809 | +785 | 1.04×10¹⁵ |
| 300 | 10¹⁸ | −0.161 | +705 | +720 | +703 | +705 | +681 | 3.47×10¹⁵ |
| 300 | 3×10¹⁸ | −0.133 | +610 | +625 | +608 | +611 | +587 | 1.04×10¹⁶ |
| 300 | 10¹⁹ | −0.101 | +506 | +522 | +505 | +507 | +483 | 3.47×10¹⁶ |
| 300 | 3×10¹⁹ | −0.073 | +412 | +428 | +411 | +412 | +389 | 1.04×10¹⁷ |
| 300 | 10²⁰ | −0.040 | +308 | +326 | +308 | +308 | +286 | 3.43×10¹⁷ |
| 300 | 3×10²⁰ | −0.007 | +212 | +238 | +216 | +214 | +193 | 1.00×10¹⁸ |
| 300 | 10²¹ | +0.039 | +106 | +146 | +117 | +108 | +95 | 3.00×10¹⁸ |
| 600 | 10¹⁷ | −0.486 | +936 | +1002 | +941 | +938 | +930 | 2.44×10¹⁴ |
| 600 | 3×10¹⁷ | −0.429 | +842 | +907 | +846 | +844 | +836 | 7.33×10¹⁴ |
| 600 | 10¹⁸ | −0.367 | +738 | +803 | +743 | +740 | +732 | 2.44×10¹⁵ |
| 600 | 3×10¹⁸ | −0.310 | +643 | +709 | +648 | +645 | +637 | 7.33×10¹⁵ |
| 600 | 10¹⁹ | −0.247 | +539 | +605 | +544 | +542 | +534 | 2.44×10¹⁶ |
| 600 | 3×10¹⁹ | −0.190 | +445 | +511 | +449 | +447 | +439 | 7.30×10¹⁶ |
| 600 | 10²⁰ | −0.127 | +340 | +407 | +345 | +342 | +335 | 2.41×10¹⁷ |
| 600 | 3×10²⁰ | −0.066 | +244 | +314 | +249 | +246 | +240 | 7.00×10¹⁷ |
| 600 | 10²¹ | +0.009 | +134 | +214 | +139 | +136 | +134 | 2.07×10¹⁸ |
| 900 | 10¹⁷ | −0.764 | +951 | +960 | +960 | +952 | +944 | 1.79×10¹⁴ |
| 900 | 3×10¹⁷ | −0.679 | +858 | +937 | +865 | +861 | +859 | 5.35×10¹⁴ |
| 900 | 10¹⁸ | −0.586 | +754 | +841 | +762 | +758 | +756 | 1.78×10¹⁵ |
| 900 | 3×10¹⁸ | −0.501 | +660 | +748 | +667 | +663 | +661 | 5.35×10¹⁵ |
| 900 | 10¹⁹ | −0.407 | +556 | +644 | +563 | +560 | +558 | 1.78×10¹⁶ |
| 900 | 3×10¹⁹ | −0.322 | +461 | +549 | +468 | +465 | +463 | 5.33×10¹⁶ |
| 900 | 10²⁰ | −0.227 | +357 | +446 | +364 | +360 | +359 | 1.76×10¹⁷ |
| 900 | 3×10²⁰ | −0.138 | +260 | +351 | +268 | +264 | +263 | 5.11×10¹⁷ |
| 900 | 10²¹ | −0.031 | +151 | +248 | +160 | +156 | +157 | 1.52×10¹⁸ |

With four different tenths of the k-points left out of the fit, the mean S at 300 K and 10¹⁹ holes per cm³ is +506.8, +506.3, +507.2 and +506.8.

With electrons, which are too heavy for band transport, so that these are formal values, BoltzTraP2's sums give the following, with S in μV/K:

| T (K) | Net doping per cm³ | Fermi level into the band (eV) | S xx | S yy | S zz | Mean S | Mean S in the second model | σ/τ (S/(m s)) |
| --- | --- | --- | --- | --- | --- | --- | --- | --- |
| 300 | 10¹⁷ | −0.203 | −808 | −844 | −786 | −824 | −816 | 3.60×10¹⁴ |
| 300 | 3×10¹⁷ | −0.174 | −713 | −749 | −691 | −729 | −721 | 1.08×10¹⁵ |
| 300 | 10¹⁸ | −0.143 | −609 | −645 | −588 | −625 | −617 | 3.60×10¹⁵ |
| 300 | 3×10¹⁸ | −0.115 | −514 | −550 | −493 | −531 | −522 | 1.08×10¹⁶ |
| 300 | 10¹⁹ | −0.083 | −411 | −446 | −390 | −427 | −419 | 3.59×10¹⁶ |
| 300 | 3×10¹⁹ | −0.054 | −316 | −351 | −296 | −332 | −324 | 1.07×10¹⁷ |
| 300 | 10²⁰ | −0.019 | −212 | −246 | −195 | −228 | −220 | 3.46×10¹⁷ |
| 300 | 3×10²⁰ | +0.020 | −120 | −147 | −116 | −133 | −128 | 9.44×10¹⁷ |
| 300 | 10²¹ | +0.091 | −28 | −55 | −68 | −48 | −63 | 2.22×10¹⁸ |
| 600 | 10¹⁷ | −0.444 | −852 | −879 | −860 | −868 | −874 | 2.64×10¹⁴ |
| 600 | 3×10¹⁷ | −0.387 | −757 | −784 | −765 | −773 | −779 | 7.92×10¹⁴ |
| 600 | 10¹⁸ | −0.325 | −654 | −681 | −661 | −669 | −676 | 2.64×10¹⁵ |
| 600 | 3×10¹⁸ | −0.268 | −559 | −586 | −567 | −575 | −581 | 7.92×10¹⁵ |
| 600 | 10¹⁹ | −0.205 | −455 | −482 | −463 | −471 | −477 | 2.63×10¹⁶ |
| 600 | 3×10¹⁹ | −0.147 | −360 | −387 | −369 | −376 | −383 | 7.85×10¹⁶ |
| 600 | 10²⁰ | −0.082 | −256 | −282 | −266 | −271 | −279 | 2.56×10¹⁷ |
| 600 | 3×10²⁰ | −0.015 | −159 | −184 | −175 | −175 | −185 | 7.16×10¹⁷ |
| 600 | 10²¹ | +0.087 | −43 | −67 | −68 | −61 | −83 | 1.85×10¹⁸ |
| 900 | 10¹⁷ | −0.695 | −857 | −888 | −527 | −878 | −891 | 2.10×10¹⁴ |
| 900 | 3×10¹⁷ | −0.610 | −772 | −793 | −741 | −786 | −797 | 6.28×10¹⁴ |
| 900 | 10¹⁸ | −0.517 | −669 | −689 | −678 | −682 | −693 | 2.09×10¹⁵ |
| 900 | 3×10¹⁸ | −0.431 | −574 | −595 | −587 | −588 | −599 | 6.28×10¹⁵ |
| 900 | 10¹⁹ | −0.338 | −471 | −491 | −484 | −484 | −495 | 2.09×10¹⁶ |
| 900 | 3×10¹⁹ | −0.252 | −375 | −396 | −389 | −389 | −400 | 6.23×10¹⁶ |
| 900 | 10²⁰ | −0.155 | −270 | −290 | −285 | −284 | −295 | 2.03×10¹⁷ |
| 900 | 3×10²⁰ | −0.059 | −171 | −191 | −187 | −185 | −198 | 5.74×10¹⁷ |
| 900 | 10²¹ | +0.078 | −48 | −65 | −67 | −61 | −79 | 1.49×10¹⁸ |

With four different tenths of the k-points left out of the fit, the mean S at 300 K and 10¹⁹ electrons per cm³ is −426.8, −427.0, −426.9 and −426.5.

### Ordering F3-4

#### From the bands alone

The Seebeck coefficient S is the mean entropy that a carrier takes with it, over its charge. It depends on how the time between collisions changes with energy, and not on its size, so with few carriers, all of one kind, the bands nearly settle it. Rigid bands are filled to each doping. Two simple models show how much it hangs on the scattering: one time for all carriers, and a rate in proportion to the density of states, as sound waves give. σ/τ is the conductivity for each second of that one time. A mean S is tr(σS)/tr σ, in which each direction counts by its conductivity, so off-diagonal terms can put it outside the three entries shown. The second model's rate can turn the sign of S, which is that model's doing and no prediction. Where heat excites about as many carriers as the doping gives, electrons and holes cancel in S, which then hangs on the gap and on the ratio of their times.

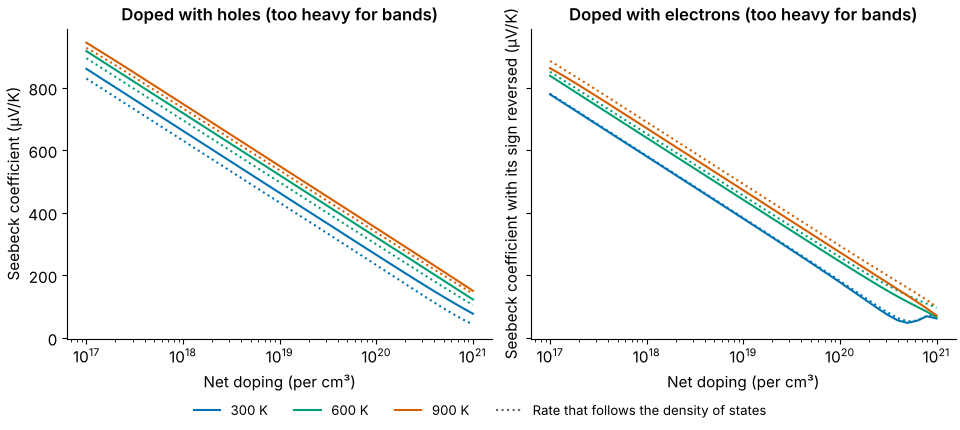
The Seebeck coefficient of ordering F3-4 of AlCrGaAgBr8O (F3) from its bands alone, for grains side by side. Solid lines give every carrier the same time between collisions, and dotted ones a rate of scattering in proportion to the density of states. Where the carriers are too heavy for bands, the values are only formal.

With holes, which are too heavy for band transport, so that these are formal values, BoltzTraP2's sums give the following, with S in μV/K:

| T (K) | Net doping per cm³ | Fermi level into the band (eV) | S xx | S yy | S zz | Mean S | Mean S in the second model | σ/τ (S/(m s)) |
| --- | --- | --- | --- | --- | --- | --- | --- | --- |
| 300 | 10¹⁷ | −0.218 | +907 | +871 | +882 | +861 | +830 | 2.71×10¹⁴ |
| 300 | 3×10¹⁷ | −0.189 | +813 | +776 | +787 | +766 | +735 | 8.13×10¹⁴ |
| 300 | 10¹⁸ | −0.158 | +709 | +673 | +684 | +663 | +631 | 2.71×10¹⁵ |
| 300 | 3×10¹⁸ | −0.130 | +614 | +578 | +589 | +568 | +537 | 8.12×10¹⁵ |
| 300 | 10¹⁹ | −0.098 | +511 | +474 | +485 | +464 | +433 | 2.70×10¹⁶ |
| 300 | 3×10¹⁹ | −0.069 | +416 | +380 | +391 | +370 | +338 | 8.02×10¹⁶ |
| 300 | 10²⁰ | −0.037 | +314 | +277 | +290 | +266 | +233 | 2.59×10¹⁷ |
| 300 | 3×10²⁰ | −0.004 | +223 | +184 | +201 | +173 | +138 | 7.04×10¹⁷ |
| 300 | 10²¹ | +0.043 | +126 | +87 | +112 | +78 | +43 | 1.70×10¹⁸ |
| 600 | 10¹⁷ | −0.482 | +959 | +934 | +937 | +918 | +895 | 1.50×10¹⁴ |
| 600 | 3×10¹⁷ | −0.425 | +864 | +839 | +843 | +823 | +800 | 4.51×10¹⁴ |
| 600 | 10¹⁸ | −0.363 | +760 | +735 | +739 | +719 | +697 | 1.50×10¹⁵ |
| 600 | 3×10¹⁸ | −0.306 | +666 | +640 | +644 | +625 | +602 | 4.50×10¹⁵ |
| 600 | 10¹⁹ | −0.244 | +562 | +537 | +541 | +521 | +498 | 1.50×10¹⁶ |
| 600 | 3×10¹⁹ | −0.187 | +467 | +442 | +446 | +426 | +403 | 4.47×10¹⁶ |
| 600 | 10²⁰ | −0.123 | +363 | +338 | +342 | +322 | +300 | 1.46×10¹⁷ |
| 600 | 3×10²⁰ | −0.062 | +268 | +244 | +247 | +227 | +206 | 4.13×10¹⁷ |
| 600 | 10²¹ | +0.013 | +162 | +141 | +141 | +123 | +106 | 1.13×10¹⁸ |
| 900 | 10¹⁷ | −0.761 | +972 | +955 | +963 | +944 | +928 | 1.03×10¹⁴ |
| 900 | 3×10¹⁷ | −0.676 | +887 | +870 | +868 | +852 | +838 | 3.07×10¹⁴ |
| 900 | 10¹⁸ | −0.582 | +785 | +768 | +764 | +749 | +735 | 1.02×10¹⁵ |
| 900 | 3×10¹⁸ | −0.497 | +690 | +673 | +670 | +654 | +640 | 3.07×10¹⁵ |
| 900 | 10¹⁹ | −0.403 | +586 | +569 | +566 | +550 | +536 | 1.02×10¹⁶ |
| 900 | 3×10¹⁹ | −0.318 | +492 | +475 | +471 | +455 | +442 | 3.05×10¹⁶ |
| 900 | 10²⁰ | −0.223 | +388 | +371 | +367 | +352 | +338 | 1.00×10¹⁷ |
| 900 | 3×10²⁰ | −0.134 | +292 | +276 | +272 | +256 | +244 | 2.88×10¹⁷ |
| 900 | 10²¹ | −0.028 | +186 | +172 | +166 | +151 | +141 | 8.30×10¹⁷ |

With four different tenths of the k-points left out of the fit, the mean S at 300 K and 10¹⁹ holes per cm³ is +463.0, +462.8, +461.4 and +462.7.

With electrons, which are too heavy for band transport, so that these are formal values, BoltzTraP2's sums give the following, with S in μV/K:

| T (K) | Net doping per cm³ | Fermi level into the band (eV) | S xx | S yy | S zz | Mean S | Mean S in the second model | σ/τ (S/(m s)) |
| --- | --- | --- | --- | --- | --- | --- | --- | --- |
| 300 | 10¹⁷ | −0.208 | −802 | −777 | −764 | −779 | −781 | 1.48×10¹⁴ |
| 300 | 3×10¹⁷ | −0.179 | −707 | −682 | −669 | −685 | −687 | 4.45×10¹⁴ |
| 300 | 10¹⁸ | −0.148 | −604 | −578 | −565 | −581 | −583 | 1.48×10¹⁵ |
| 300 | 3×10¹⁸ | −0.120 | −509 | −483 | −470 | −486 | −488 | 4.44×10¹⁵ |
| 300 | 10¹⁹ | −0.088 | −405 | −379 | −366 | −382 | −384 | 1.47×10¹⁶ |
| 300 | 3×10¹⁹ | −0.059 | −311 | −283 | −271 | −286 | −289 | 4.28×10¹⁶ |
| 300 | 10²⁰ | −0.024 | −210 | −174 | −165 | −178 | −183 | 1.30×10¹⁷ |
| 300 | 3×10²⁰ | +0.015 | −135 | −68 | −73 | −77 | −85 | 2.86×10¹⁷ |
| 300 | 10²¹ | +0.099 | −88 | −48 | −78 | −62 | −74 | 5.55×10¹⁷ |
| 600 | 10¹⁷ | −0.446 | −888 | −825 | −838 | −839 | −852 | 8.48×10¹³ |
| 600 | 3×10¹⁷ | −0.389 | −794 | −731 | −744 | −744 | −757 | 2.54×10¹⁴ |
| 600 | 10¹⁸ | −0.327 | −690 | −627 | −640 | −640 | −653 | 8.48×10¹⁴ |
| 600 | 3×10¹⁸ | −0.270 | −595 | −532 | −545 | −546 | −559 | 2.54×10¹⁵ |
| 600 | 10¹⁹ | −0.207 | −492 | −428 | −442 | −442 | −455 | 8.42×10¹⁵ |
| 600 | 3×10¹⁹ | −0.149 | −398 | −334 | −348 | −347 | −361 | 2.49×10¹⁶ |
| 600 | 10²⁰ | −0.083 | −296 | −229 | −246 | −244 | −259 | 7.88×10¹⁶ |
| 600 | 3×10²⁰ | −0.015 | −205 | −136 | −159 | −154 | −171 | 2.05×10¹⁷ |
| 600 | 10²¹ | +0.093 | −91 | −49 | −74 | −67 | −97 | 4.92×10¹⁷ |
| 900 | 10¹⁷ | −0.695 | −897 | −846 | −490 | −863 | −886 | 6.40×10¹³ |
| 900 | 3×10¹⁷ | −0.610 | −810 | −759 | −727 | −774 | −794 | 1.91×10¹⁴ |
| 900 | 10¹⁸ | −0.516 | −707 | −656 | −669 | −671 | −691 | 6.37×10¹⁴ |
| 900 | 3×10¹⁸ | −0.431 | −613 | −561 | −578 | −576 | −596 | 1.91×10¹⁵ |
| 900 | 10¹⁹ | −0.337 | −509 | −458 | −475 | −473 | −493 | 6.35×10¹⁵ |
| 900 | 3×10¹⁹ | −0.251 | −414 | −363 | −381 | −378 | −398 | 1.89×10¹⁶ |
| 900 | 10²⁰ | −0.154 | −310 | −259 | −277 | −274 | −295 | 6.09×10¹⁶ |
| 900 | 3×10²⁰ | −0.057 | −212 | −164 | −184 | −180 | −203 | 1.67×10¹⁷ |
| 900 | 10²¹ | +0.085 | −88 | −58 | −74 | −72 | −100 | 4.30×10¹⁷ |

With four different tenths of the k-points left out of the fit, the mean S at 300 K and 10¹⁹ electrons per cm³ is −381.9, −381.0, −381.0 and −380.5.

### Ordering F3-6

#### From the bands alone

The Seebeck coefficient S is the mean entropy that a carrier takes with it, over its charge. It depends on how the time between collisions changes with energy, and not on its size, so with few carriers, all of one kind, the bands nearly settle it. Rigid bands are filled to each doping. Two simple models show how much it hangs on the scattering: one time for all carriers, and a rate in proportion to the density of states, as sound waves give. σ/τ is the conductivity for each second of that one time. A mean S is tr(σS)/tr σ, in which each direction counts by its conductivity, so off-diagonal terms can put it outside the three entries shown. The second model's rate can turn the sign of S, which is that model's doing and no prediction. Where heat excites about as many carriers as the doping gives, electrons and holes cancel in S, which then hangs on the gap and on the ratio of their times.

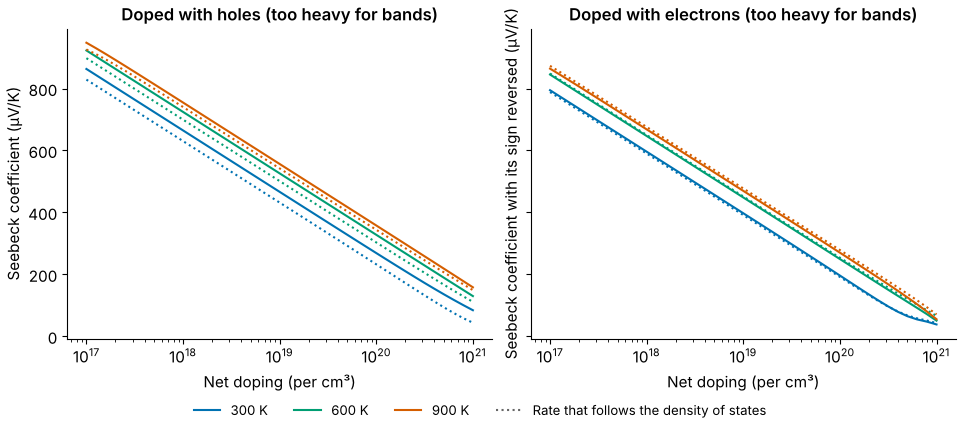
The Seebeck coefficient of ordering F3-6 of AlCrGaAgBr8O (F3) from its bands alone, for grains side by side. Solid lines give every carrier the same time between collisions, and dotted ones a rate of scattering in proportion to the density of states. Where the carriers are too heavy for bands, the values are only formal.

With holes, which are too heavy for band transport, so that these are formal values, BoltzTraP2's sums give the following, with S in μV/K:

| T (K) | Net doping per cm³ | Fermi level into the band (eV) | S xx | S yy | S zz | Mean S | Mean S in the second model | σ/τ (S/(m s)) |
| --- | --- | --- | --- | --- | --- | --- | --- | --- |
| 300 | 10¹⁷ | −0.217 | +913 | +872 | +877 | +863 | +829 | 2.75×10¹⁴ |
| 300 | 3×10¹⁷ | −0.188 | +818 | +777 | +783 | +769 | +734 | 8.25×10¹⁴ |
| 300 | 10¹⁸ | −0.157 | +715 | +674 | +679 | +665 | +630 | 2.75×10¹⁵ |
| 300 | 3×10¹⁸ | −0.129 | +620 | +579 | +584 | +570 | +536 | 8.24×10¹⁵ |
| 300 | 10¹⁹ | −0.098 | +516 | +475 | +481 | +466 | +432 | 2.74×10¹⁶ |
| 300 | 3×10¹⁹ | −0.069 | +422 | +381 | +387 | +372 | +337 | 8.14×10¹⁶ |
| 300 | 10²⁰ | −0.036 | +319 | +278 | +286 | +269 | +232 | 2.62×10¹⁷ |
| 300 | 3×10²⁰ | −0.003 | +227 | +186 | +199 | +177 | +137 | 7.16×10¹⁷ |
| 300 | 10²¹ | +0.043 | +127 | +92 | +114 | +84 | +44 | 1.76×10¹⁸ |
| 600 | 10¹⁷ | −0.482 | +960 | +937 | +938 | +923 | +898 | 1.54×10¹⁴ |
| 600 | 3×10¹⁷ | −0.425 | +866 | +842 | +843 | +828 | +803 | 4.61×10¹⁴ |
| 600 | 10¹⁸ | −0.363 | +762 | +738 | +740 | +725 | +700 | 1.54×10¹⁵ |
| 600 | 3×10¹⁸ | −0.306 | +667 | +644 | +645 | +630 | +605 | 4.61×10¹⁵ |
| 600 | 10¹⁹ | −0.244 | +564 | +540 | +541 | +526 | +501 | 1.53×10¹⁶ |
| 600 | 3×10¹⁹ | −0.187 | +469 | +445 | +446 | +431 | +407 | 4.58×10¹⁶ |
| 600 | 10²⁰ | −0.123 | +365 | +342 | +343 | +328 | +303 | 1.50×10¹⁷ |
| 600 | 3×10²⁰ | −0.063 | +269 | +247 | +248 | +233 | +209 | 4.25×10¹⁷ |
| 600 | 10²¹ | +0.012 | +163 | +145 | +143 | +130 | +111 | 1.18×10¹⁸ |
| 900 | 10¹⁷ | −0.762 | +961 | +949 | +966 | +948 | +926 | 1.07×10¹⁴ |
| 900 | 3×10¹⁷ | −0.676 | +888 | +873 | +872 | +858 | +843 | 3.19×10¹⁴ |
| 900 | 10¹⁸ | −0.583 | +786 | +771 | +768 | +755 | +740 | 1.06×10¹⁵ |
| 900 | 3×10¹⁸ | −0.498 | +692 | +676 | +673 | +660 | +646 | 3.19×10¹⁵ |
| 900 | 10¹⁹ | −0.404 | +588 | +573 | +570 | +556 | +542 | 1.06×10¹⁶ |
| 900 | 3×10¹⁹ | −0.319 | +493 | +478 | +475 | +462 | +448 | 3.17×10¹⁶ |
| 900 | 10²⁰ | −0.224 | +389 | +374 | +371 | +358 | +344 | 1.04×10¹⁷ |
| 900 | 3×10²⁰ | −0.135 | +294 | +279 | +276 | +263 | +250 | 3.01×10¹⁷ |
| 900 | 10²¹ | −0.029 | +188 | +175 | +171 | +158 | +149 | 8.78×10¹⁷ |

With four different tenths of the k-points left out of the fit, the mean S at 300 K and 10¹⁹ holes per cm³ is +465.1, +465.2, +463.5 and +464.5.

With electrons, which are too heavy for band transport, so that these are formal values, BoltzTraP2's sums give the following, with S in μV/K:

| T (K) | Net doping per cm³ | Fermi level into the band (eV) | S xx | S yy | S zz | Mean S | Mean S in the second model | σ/τ (S/(m s)) |
| --- | --- | --- | --- | --- | --- | --- | --- | --- |
| 300 | 10¹⁷ | −0.203 | −815 | −785 | −769 | −795 | −789 | 3.54×10¹⁴ |
| 300 | 3×10¹⁷ | −0.174 | −720 | −690 | −674 | −700 | −694 | 1.06×10¹⁵ |
| 300 | 10¹⁸ | −0.143 | −616 | −587 | −571 | −596 | −590 | 3.54×10¹⁵ |
| 300 | 3×10¹⁸ | −0.115 | −522 | −492 | −476 | −501 | −495 | 1.06×10¹⁶ |
| 300 | 10¹⁹ | −0.083 | −418 | −388 | −372 | −397 | −392 | 3.51×10¹⁶ |
| 300 | 3×10¹⁹ | −0.054 | −323 | −292 | −278 | −302 | −296 | 1.03×10¹⁷ |
| 300 | 10²⁰ | −0.019 | −218 | −186 | −175 | −196 | −192 | 3.23×10¹⁷ |
| 300 | 3×10²⁰ | +0.021 | −127 | −90 | −87 | −101 | −100 | 7.85×10¹⁷ |
| 300 | 10²¹ | +0.098 | −38 | −32 | −70 | −38 | −43 | 1.51×10¹⁸ |
| 600 | 10¹⁷ | −0.442 | −862 | −835 | −844 | −845 | −848 | 2.20×10¹⁴ |
| 600 | 3×10¹⁷ | −0.385 | −767 | −741 | −749 | −751 | −754 | 6.60×10¹⁴ |
| 600 | 10¹⁸ | −0.323 | −663 | −637 | −645 | −647 | −650 | 2.20×10¹⁵ |
| 600 | 3×10¹⁸ | −0.266 | −568 | −542 | −551 | −552 | −555 | 6.59×10¹⁵ |
| 600 | 10¹⁹ | −0.203 | −465 | −438 | −447 | −448 | −452 | 2.19×10¹⁶ |
| 600 | 3×10¹⁹ | −0.145 | −370 | −344 | −353 | −354 | −357 | 6.48×10¹⁶ |
| 600 | 10²⁰ | −0.079 | −265 | −239 | −251 | −250 | −254 | 2.07×10¹⁷ |
| 600 | 3×10²⁰ | −0.012 | −169 | −145 | −162 | −155 | −161 | 5.53×10¹⁷ |
| 600 | 10²¹ | +0.094 | −54 | −42 | −73 | −51 | −66 | 1.28×10¹⁸ |
| 900 | 10¹⁷ | −0.692 | −873 | −854 | −617 | −864 | −873 | 1.64×10¹⁴ |
| 900 | 3×10¹⁷ | −0.607 | −781 | −763 | −748 | −772 | −780 | 4.92×10¹⁴ |
| 900 | 10¹⁸ | −0.513 | −678 | −660 | −673 | −668 | −676 | 1.64×10¹⁵ |
| 900 | 3×10¹⁸ | −0.428 | −583 | −565 | −581 | −573 | −581 | 4.92×10¹⁵ |
| 900 | 10¹⁹ | −0.334 | −480 | −462 | −477 | −470 | −477 | 1.63×10¹⁶ |
| 900 | 3×10¹⁹ | −0.248 | −385 | −367 | −382 | −375 | −383 | 4.86×10¹⁶ |
| 900 | 10²⁰ | −0.151 | −279 | −262 | −279 | −270 | −279 | 1.57×10¹⁷ |
| 900 | 3×10²⁰ | −0.054 | −181 | −165 | −184 | −173 | −183 | 4.31×10¹⁷ |
| 900 | 10²¹ | +0.086 | −58 | −49 | −72 | −55 | −71 | 1.05×10¹⁸ |

With four different tenths of the k-points left out of the fit, the mean S at 300 K and 10¹⁹ electrons per cm³ is −395.9, −396.5, −395.4 and −396.0.

#### Limits

The error bar on a Seebeck coefficient from the bands alone is its largest change when a tenth of the k-points is left out of the fit. That covers the sampling alone, and not the functional or the model. Two of the holes' bands meet within 0.1 eV of the edge. The series rounds such a crossing, which can move the mass by more than its error bar. Spin–orbit coupling is left out of F3-1, F3-4 and F3-6, though heavy elements make up much of a band edge in the run that relaxed the cell, so that side's mass is uncertain. U − J is 2.3 eV on Cr d, as fixed by matching HSE06's moment in this compound. For F3-1: The moments were started parallel, as in the lowest of the calculated orders that fit this cell, and the cell ended with 6.0 μB. That state is kept at every temperature. That parts the two spins' edges by 36 meV for holes and over 1.2 eV for electrons. For F3-4: The moments were started parallel, which needn't be the lowest order, and the cell ended with 12.0 μB. That state is kept at every temperature. That parts the two spins' edges by 41 meV for holes and over 1.2 eV for electrons. For F3-6: The moments were started parallel, which needn't be the lowest order, and the cell ended with 12.0 μB. That state is kept at every temperature. That parts the two spins' edges by 44 meV for holes and over 1.2 eV for electrons. Once heat disorders the moments both spins would count alike, which can double a band's effective density of states and add up to (k/e) ln 2 to the size of its Seebeck coefficient. Any open shell's filling is the one in which the run settled, and wasn't compared with others. No power factor is given. Moments that heat has disordered would scatter the carriers and change their bands, which this calculation leaves out. The holes are so heavy that they may hop, and the Seebeck coefficient of a band then doesn't apply. The electrons are so heavy that they may hop, and the Seebeck coefficient of a band then doesn't apply. The bands are taken as rigid, and as they are at 0 K. Whether the crystal can be doped so far, or survives these temperatures, isn't decided here.
